# Simulated properties of CrGaPRu3O9, polymorph F1

The nominal charges in CrGaPRu3O9 are Cr +3, Ga +3, P +3, Ru +3 and O -2. A structure search gave the polymorphs and their orderings their names. “The learned potential” is the interatomic potential of that search. Our DFT code, like VASP, is a plane-wave DFT code. r²SCAN+EpsX is a hybrid whose share of exact exchange is set by the crystal's calculated ε∞. These logs supplement a report on the compound, whose other calculations supply the inputs that aren't derived here.

F1-1, one ordering of polymorph F1, as relaxed in r²SCAN+rVV10 with no U, in fractional coordinates:
P-1; a 5.761, b 6.977, c 8.782, α 68.7, β 80.2, γ 67.0
Cr 2i 0.758 0.499 0.494
Ga 2i 0.252 0.005 0.492
P 2i 0.497 0.568 0.163
Ru 2i 0.051 0.007 0.176
Ru 2i 0.383 0.011 0.823
Ru 2i 0.850 0.496 0.862
O 2i 0.524 0.521 0.347
O 2i 0.043 0.506 0.355
O 2i 0.604 0.831 0.430
O 2i 0.722 0.163 0.265
O 2i 0.256 0.160 0.238
O 2i 0.095 0.836 0.433
O 2i 0.773 0.517 0.089
O 2i 0.960 0.827 0.078
O 2i 0.588 0.157 0.909
Cr has 6 O at 1.87–2.03 Å; Ga has 6 O at 1.97–2.09 Å; P has 3 O at 1.55–1.68 Å; Ru has 5 or 6 O at 1.91–2.25 Å; P–Ru contacts of 2.27 Å; Ru–Ru contacts of 2.55 Å.
By those neighbours, the Cr polyhedra share edges with one another and form chains; the Ga polyhedra share edges with one another and form chains; no two P share an anion; the Ru polyhedra share corners and edges with one another and form sheets. All the bonds between cations and anions together form a three-dimensional network.

F1-5, an ordering of polymorph F1, as relaxed in r²SCAN+rVV10 with no U, in fractional coordinates:
P1; a 7.107, b 8.775, c 10.641, α 70.7, β 78.1, γ 77.3
Cr 0.876 0.492 0.129
Cr 0.871 0.494 0.629
Cr 0.370 0.494 0.129
Cr 0.630 0.506 0.872
Ga 0.122 0.509 0.872
Ga 0.131 0.506 0.371
Ga 0.378 0.491 0.630
Ga 0.623 0.509 0.372
P 0.037 0.164 0.532
P 0.965 0.836 0.467
P 0.536 0.164 0.032
P 0.463 0.837 0.968
Ru 0.977 0.177 0.029
Ru 0.023 0.823 0.972
Ru 0.814 0.823 0.197
Ru 0.185 0.177 0.803
Ru 0.824 0.862 0.672
Ru 0.177 0.138 0.327
Ru 0.478 0.176 0.530
Ru 0.522 0.824 0.471
Ru 0.314 0.823 0.697
Ru 0.685 0.177 0.303
Ru 0.323 0.862 0.173
Ru 0.677 0.138 0.828
O 0.001 0.348 0.522
O 0.232 0.355 0.276
O 0.113 0.430 0.718
O 0.721 0.265 0.442
O 0.952 0.238 0.208
O 0.372 0.433 0.468
O 0.769 0.644 0.726
O 0.003 0.651 0.476
O 0.280 0.734 0.558
O 0.884 0.570 0.284
O 0.630 0.567 0.535
O 0.048 0.762 0.792
O 0.873 0.089 0.644
O 0.129 0.910 0.355
O 0.933 0.078 0.894
O 0.066 0.923 0.106
O 0.785 0.908 0.372
O 0.216 0.091 0.628
O 0.498 0.347 0.023
O 0.731 0.356 0.775
O 0.612 0.431 0.218
O 0.220 0.266 0.942
O 0.453 0.237 0.709
O 0.869 0.434 0.966
O 0.267 0.645 0.226
O 0.499 0.653 0.978
O 0.782 0.730 0.059
O 0.387 0.570 0.783
O 0.129 0.566 0.035
O 0.547 0.762 0.292
O 0.372 0.089 0.145
O 0.629 0.910 0.857
O 0.434 0.077 0.394
O 0.567 0.922 0.606
O 0.284 0.910 0.872
O 0.715 0.091 0.128
Cr has 6 O at 1.87–2.10 Å; Ga has 6 O at 1.86–2.09 Å; P has 3 O at 1.55–1.68 Å; Ru has 5 or 6 O at 1.90–2.26 Å; P–Ru contacts of 2.26–2.27 Å; Ru–Ru contacts of 2.55 Å.
By those neighbours, the Cr polyhedra share corners and edges with one another and form chains; the Ga polyhedra share corners and edges with one another and form chains; no two P share an anion; the Ru polyhedra share corners and edges with one another and form sheets. All the bonds between cations and anions together form a three-dimensional network.

A calculation below may use another cell or other axes, or relax the structure again.

## Magnetism of CrGaPRu3O9, polymorph F1

These runs look for the magnetic ground state. They fix a Hubbard U, try several fillings of the open shells, and go on to compare spin orders where there are any to compare.

Starting structure, polymorph F1 (state F1-1), as r²SCAN+rVV10 relaxed it
atoms  volume (Å³ an atom)
30     10.082

Our DFT code, linear response in r²SCAN+U, polymorph F1, in a first state, with U in = Cr 4.0 eV, Ru 4.0 eV, cell repeated 2×1×1
Crystal: 60 atoms, lattice volume = 604.907 Å³
Cr (atom 20 and its equivalents): n₀ = 4.2086, χ₀ = -0.1987 eV⁻¹, χ = -0.1148 eV⁻¹, U = 3.679 eV
Ru (atom 24 and its equivalents): n₀ = 6.3911, χ₀ = -0.3084 eV⁻¹, χ = -0.1385 eV⁻¹, U = 3.962 eV
Ru (atom 26 and its equivalents): n₀ = 6.3463, χ₀ = -0.2774 eV⁻¹, χ = -0.1396 eV⁻¹, U = 3.534 eV
Ru (atom 28 and its equivalents): n₀ = 6.5923, χ₀ = -0.2872 eV⁻¹, χ = -0.1352 eV⁻¹, U = 3.912 eV

Our DFT code, linear response in r²SCAN+U, polymorph F1, in the lowest state of the search below, with U in = Cr 3.68 eV, Ru 3.8 eV, cell repeated 2×1×1
Crystal: 60 atoms, lattice volume = 604.907 Å³
Cr (atom 20 and its equivalents): n₀ = 4.2133, χ₀ = -0.1993 eV⁻¹, χ = -0.1151 eV⁻¹, U = 3.664 eV
Ru (atom 24 and its equivalents): n₀ = 6.5372, χ₀ = -0.4389 eV⁻¹, χ = -0.1496 eV⁻¹, U = 4.245 eV
Ru (atom 26 and its equivalents): n₀ = 6.5751, χ₀ = -0.4305 eV⁻¹, χ = -0.1488 eV⁻¹, U = 4.234 eV
Ru (atom 28 and its equivalents): n₀ = 6.5823, χ₀ = -0.2995 eV⁻¹, χ = -0.1376 eV⁻¹, U = 3.919 eV

U by element, polymorph F1. The U used comes from the state before the last search, as the mean over that element's sites, and the last column is how far it moves when recalculated in that search's lowest state
element  U used (eV)  from             change (eV)
Cr       3.68         linear response  -0.02
Ru       3.8          linear response  0.33

Occupation-matrix control in r²SCAN+U, polymorph F1, Cr with 3 electrons: 12 of 12 starts converged (the shell has 10 high-spin fillings), and the lowest 10 are listed
start                  above lowest (eV an ion)  gap (eV)  moments (μB)
↑ xz yz, ↓ xz          0.0000                    1.68      O |m| 0.00 to 0.10 Cr +2.37,+2.37 Ru |m| 0.52 to 0.80
↑ xz yz xy, ↓ none     1.0542                    0.70      Cr +2.37,+2.37 Ru |m| 0.66 to 1.75
↑ xz yz x2-y2, ↓ none  1.0542                    0.70      Cr +2.37,+2.37 Ru |m| 0.66 to 1.75
↑ xz x2-y2 xy, ↓ none  1.0542                    0.70      Cr +2.37,+2.37 Ru |m| 0.66 to 1.75
↑ z2 xz x2-y2, ↓ none  1.0542                    0.70      Cr +2.37,+2.37 Ru |m| 0.66 to 1.75
↑ z2 xz yz, ↓ none     1.0543                    0.70      Cr +2.37,+2.37 Ru |m| 0.66 to 1.75
↑ z2 xz xy, ↓ none     1.0543                    0.70      Cr +2.37,+2.37 Ru |m| 0.66 to 1.75
↑ z2 yz xy, ↓ none     1.0543                    0.70      Cr +2.37,+2.37 Ru |m| 0.66 to 1.75
↑ yz x2-y2 xy, ↓ none  1.0543                    0.70      Cr +2.37,+2.37 Ru |m| 0.66 to 1.75
↑ z2 x2-y2 xy, ↓ none  1.0543                    0.70      Cr +2.37,+2.37 Ru |m| 0.66 to 1.75

Occupation-matrix control in r²SCAN+U, polymorph F1, Ru with 5 electrons: 5 of 5 starts converged (the shell has 1 high-spin filling), and the lowest 5 are listed
start                        above lowest (eV an ion)  gap (eV)  moments (μB)
↑ xz yz xy, ↓ yz xy          0.0000                    1.80      Cr +2.37,+2.37 Ru |m| 0.51 to 0.81
↑ xz yz xy, ↓ xz xy          0.0000                    1.80      Cr +2.37,+2.37 Ru |m| 0.51 to 0.81
↑ z2 xz yz xy, ↓ xy          0.3720                    1.08      O |m| 0.00 to 0.13 Cr +2.37,+2.37 Ru |m| 0.55 to 2.01
↑ z2 xz yz xy, ↓ yz          0.3766                    0.58      O |m| 0.00 to 0.10 Cr +2.37,+2.37 Ru |m| 0.67 to 1.74
↑ z2 xz yz x2-y2 xy, ↓ none  0.6864                    0.46      O |m| 0.01 to 0.24 Cr +2.37,+2.37 Ru |m| 0.69 to 2.80

U-ramping in r²SCAN+U, polymorph F1
share of U  E (eV)        gap (eV)
0           -61442.68028  0.387
0.1         -61440.58349  0.537
0.2         -61438.51295  0.636
0.4         -61434.4407   0.792
0.6         -61430.44909  0.91
0.8         -61426.52893  1.002
1           -61422.6754   1.063

The routes to the ground state at that U, polymorph F1. Each is named for its start, which the run is free to leave. The fillings tried have the nominal charge's count of electrons, or one within an electron of it. Where none of them beat the state that the search began with, an element's lowest filling is that state's
route                          E (eV)        gap (eV)  moments (μB)
lowest of all                  -61423.19625  1.998     Cr +2.37,+2.37 Ru +0.46,+0.46,-0.46,-0.46,-0.60,-0.60
each element's lowest filling  -61422.27274  1.803     Cr +2.37,+2.37 Ru +0.81,+0.81,+0.51,+0.51,+0.65,+0.65
Our code's search              -61423.19625  1.998     Cr +2.37,+2.37 Ru +0.46,+0.46,-0.46,-0.46,-0.60,-0.60
U-ramping                      -61422.6754   1.063     Cr +2.37,+2.37 Ru +0.01,+0.01,+0.01,+0.01,+0.64,+0.64

Unlike fillings after relaxation of the cell and atoms in r²SCAN+U+D4, polymorph F1. The spin orders are calculated on filling 1
state      atoms  volume (Å³ an atom)  space group  E (eV)        gap (eV)  moments (μB)
filling 1  30     10.257               P-1          -61426.49092  1.2       Cr +2.37,+2.37 Ru +0.01,+0.01,+0.01,+0.01,+0.64,+0.64
filling 2  30     10.722               P-1          -61424.8806   1.317     O |m| 0.00 to 0.27 Cr +2.42,+2.42 Ru +1.10,+1.10,+2.89,+2.89,+0.70,+0.70

The same in HSE06+D4, polymorph F1
state      E (eV)        gap (eV)  moments (μB)
filling 1  -61331.75339  1.743     Cr +2.36,+2.36 Ru +0.00,+0.00,+0.01,+0.01,+0.61,+0.61
filling 2  -61327.59472  1.49      O |m| 0.01 to 0.32 Cr +2.41,+2.41 Ru +0.94,+0.94,+2.97,+2.97,+0.67,+0.67

The primitive cell to which the supercells and wavevectors below refer, and its spins, polymorph F1
a =   5.7958  -0.0145  -0.0036  (Å; length 5.796)
b =   2.7476   6.4342  -0.0207  (Å; length 6.996)
c =   1.5113   2.7441   8.2337  (Å; length 8.810)
element  fractional position   moment (μB)
Cr       0.7585 0.4985 0.4944  +2.38
Cr       0.2418 0.5022 0.5050  +2.38
Ru       0.8521 0.5007 0.8588  +0.64
Ru       0.1482 0.5000 0.1406  +0.64
The search's lowest state had opposed moments. At least one of them, on Ru, is too small in this relaxed state to count among these spins, so every order below may lie above a state that keeps it.

Collinear spin orders in r²SCAN+U, polymorph F1: the lowest 14 of 46, each against parallel spins in its own supercell (rows of the matrix on the primitive cell)
supercell    spins     above parallel (meV a primitive cell)  gap (eV)
200/010/001  udduduud  -187.221                               1.50
101/011/002  udduduud  -186.802                               1.52
101/010/002  udduduud  -186.394                               1.49
110/020/001  udduduud  -186.334                               1.52
100/010/001  uudd      -175.433                               1.42
100/020/001  uudddduu  -175.185                               1.47
100/011/002  uudddduu  -175.026                               1.47
100/010/002  uudddduu  -174.109                               1.46
100/020/001  ududdudu  -113.758                               1.40
100/010/001  udud      -113.615                               1.42
100/010/002  ududdudu  -113.559                               1.37
100/011/002  ududdudu  -113.397                               1.38
110/020/001  udududdu  -102.422                               1.48
100/010/001  uduu      -102.336                               1.35

The order that is called the lowest from here on, polymorph F1
udduduud in 200/010/001

Heisenberg fit, E = −Σ J s·s′ over pairs of unit spins within 7.0 Å, polymorph F1: 46 orders, rms energy 109.294 meV, rms miss of an order that is left out 0.458 meV
pair   distance (Å)  pairs a cell  J (meV)  error (meV)
Cr–Cr  2.83–2.83     1             -1.145   0.051
Cr–Cr  2.97–2.97     1             -6.103   0.040
Cr–Cr  5.80–5.80     2             -0.076   0.031
Cr–Cr  6.39–6.39     1             0.020    0.040
Cr–Cr  6.50–6.50     1             0.018    0.040
Cr–Cr  7.00–7.00     2             0.034    0.030
Cr–Ru  3.35–3.35     2             -19.189  0.024
Cr–Ru  3.52–3.52     2             -24.303  0.024
Cr–Ru  5.09–5.09     2             -0.353   0.024
Cr–Ru  5.53–5.53     2             -0.043   0.024
Cr–Ru  5.67–5.67     2             0.101    0.024
Cr–Ru  6.17–6.17     2             -0.100   0.023
Cr–Ru  6.36–6.36     2             -0.011   0.023
Cr–Ru  6.42–6.42     2             0.039    0.023
Cr–Ru  6.48–6.48     2             -0.018   0.023
Ru–Ru  3.25–3.25     1             0.141    0.040
Ru–Ru  4.40–4.40     1             -0.091   0.041
Ru–Ru  5.80–5.80     2             -0.054   0.032
Ru–Ru  6.16–6.16     1             0.083    0.042
Ru–Ru  6.27–6.27     1             -0.215   0.052
Ru–Ru  7.00–7.00     2             -0.005   0.031

Our DFT code, HSE06, polymorph F1, the lowest order, run in supercell 200/010/001
Crystal: 60 atoms, lattice volume = 615.424 Å³
Magnetization: 0.0000 μB (268.0000 up, 268.0000 down)
Absolute magnetization: 16.6279 μB (∫|ρ↑−ρ↓|, with the PAW one-centre terms)
E sigma→0 (E₀):  -122647.452374 eV

Our DFT code, HSE06, polymorph F1, a rival (uudd in 100/010/001), run in supercell 200/010/001
Crystal: 60 atoms, lattice volume = 615.424 Å³
Magnetization: 8.0000 μB (272.0000 up, 264.0000 down)
Absolute magnetization: 16.6312 μB (∫|ρ↑−ρ↓|, with the PAW one-centre terms)
E sigma→0 (E₀):  -122647.404930 eV

That rival above the lowest order, polymorph F1. It is the closest among the orders that fit one supercell with the lowest, kept their moments before the hybrid and differ from it in the fitted pairs' alignments. The hybrid's difference is rounded to a hundredth of a meV
functional  meV a primitive cell
r²SCAN+U    11.788
HSE06       23.720
other orders that lie below that rival in r²SCAN+U and weren't run in HSE06: 3, the nearest within 0.419 meV of the lowest

Classical Monte Carlo on the fitted couplings, without anisotropy, polymorph F1. The order parameter m is the root of the spins' share in their strongest wavevector, and the other columns are the largest cell's. χ is from the net moment's mean square with nothing subtracted, so in a cell with a net moment it grows with the cell
T (K)  m, 576 spins  m, 1536 spins  m, 3840 spins  C (k_B a spin)  χ (μB/T a spin)  net moment / saturation  wavevector
4      0.578         0.587          0.772          0.99            0.00541          0.003                    0.5 0 0
5      0.577         0.552          0.621          0.92            0.00583          0.004                    0.5 0 0
6.56   0.480         0.373          0.455          1.01            0.00538          0.004                    0.5 0.1 0
8.7    0.468         0.321          0.284          0.86            0.00474          0.004                    0.5 0 0
10.8   0.410         0.334          0.277          1.00            0.00577          0.005                    0.5 0.2 0.125
14.3   0.366         0.280          0.228          1.00            0.00538          0.006                    0.5 0.2 0
19     0.332         0.236          0.172          1.14            0.00527          0.007                    0.5 0.1 0

Peaks in that Monte Carlo, polymorph F1
spins  peak of m's variance (K)  maximum of smoothed C (K)  its height (k_B a spin)
576    8.81                      4                          1.16
1536   7.45                      7.04                       1.13
3840   7.65                      8.11                       1.15
peak of m's variance for 8 sets of couplings drawn from the fit's errors, each cooled through half as many temperatures, 576 spins (K): 6.09, 4.74, 4.64, 12.83, 6.18, 6.92, 10.05, 12.54
their standard deviation (K): 3.34
m at the lowest temperature (2 K), from the smallest cell to the largest: 0.685, 0.791, 0.892
the largest cell's strongest wavevector at the 12 temperatures below the peak: 0.5 0 0 at 7; 0.5 0.1 0 at 5
its highest m there: 0.892

The lowest order after its own relaxation in r²SCAN+U+D4, polymorph F1. A supercell has its own k-mesh, so this energy doesn't compare with the primitive cell's
state         atoms  volume (Å³ an atom)  space group  E (eV)         gap (eV)  moments (μB)
lowest order  60     10.245               P-1          -122853.35112  1.484     Cr +2.37,-2.37,-2.37,+2.37 Ru |m| 0.00 to 0.60



Our DFT code, the lowest of the runs with spin–orbit coupling, polymorph F1. Fully relativistic potentials give this energy a zero of its own.
r²SCAN+U gives a shell that isn't half full too little orbital moment, in an f shell by several times, so its orbital and total moments here are unreliable
Magnetization: |M| = 0.0000 μB,  M = (+0.0000, +0.0000, -0.0000) μB
E sigma→0 (E₀):  -122752.510725 eV
--- Hubbard shell moments (per corrected site; Tr N in electrons; μ in μ_B) ---
  shell 0 (Cr): Tr N=4.2145  μ_S=(-0.5493, +1.8961, +2.0929)  μ_L=(+0.0047, -0.0156, -0.0219)  μ=(-0.5447, +1.8805, +2.0710)
  shell 1 (Cr): Tr N=4.2145  μ_S=(+0.5493, -1.8961, -2.0929)  μ_L=(-0.0047, +0.0156, +0.0219)  μ=(+0.5447, -1.8805, -2.0710)
  shell 2 (Ru): Tr N=6.5205  μ_S=(-0.0011, +0.0013, -0.0038)  μ_L=(+0.0000, -0.0001, +0.0013)  μ=(-0.0011, +0.0012, -0.0025)
  shell 3 (Ru): Tr N=6.5205  μ_S=(+0.0011, -0.0013, +0.0038)  μ_L=(-0.0000, +0.0001, -0.0013)  μ=(+0.0011, -0.0012, +0.0025)
  shell 4 (Ru): Tr N=6.5796  μ_S=(+0.0029, -0.0066, -0.0085)  μ_L=(+0.0010, -0.0020, -0.0011)  μ=(+0.0038, -0.0086, -0.0097)
  (the other shells' lines are left out)

Our DFT code, high-frequency dielectric tensor by linear response in HSE06, polymorph F1, and the hybrid's share of exact exchange
  7.029   -0.208   -0.195
 -0.208    5.787    0.321
 -0.195    0.321    5.985
3 / trace = 3 / 18.801 = 0.16
Our DFT code warned that the k-mesh looks too coarse for this response.

On the structure relaxed in r2SCAN+EpsX+D4, polymorph F1 (60 atoms, P-1, 9.943 Å³ an atom). The gaps are between the points of a coarse k-mesh, and so are upper limits
method and order                E (eV)         gap (eV)  net moment (μB)  moments (μB)
r2SCAN+EpsX+D4, lowest order    -122867.7592   2.051     0.0              Cr +2.31,-2.31,-2.31,+2.31 Ru |m| 0.00 to 0.55
r2SCAN+EpsX+D4, parallel spins  -122867.11986  1.989     16.0             O |m| 0.00 to 0.11 Cr +2.33,+2.33,+2.33,+2.33 Ru |m| 0.01 to 0.60
HSE06+D4, lowest order          -122664.17942  1.877     0.0              Cr +2.31,-2.31,-2.31,+2.31 Ru |m| 0.00 to 0.54

The lowest order's own cell after that relaxation, and its moments over 0.3 μB, polymorph F1
a =   2.7180   6.3948  -0.0073  (Å; length 6.948)
b =   1.5057   2.7395   8.1438  (Å; length 8.723)
c =   8.7254  -6.4135   0.0160  (Å; length 10.829)
element  fractional position   moment (μB)
Cr       0.8777 0.4941 0.3796  +2.31
Cr       0.6232 0.5053 0.1205  -2.31
Ru       0.9241 0.8588 0.4255  -0.55
Ru       0.5768 0.1406 0.0747  +0.55
Cr       0.3777 0.4941 0.8796  -2.31
Cr       0.1232 0.5053 0.6205  +2.31
Ru       0.4240 0.8588 0.9255  +0.55
Ru       0.0768 0.1406 0.5747  -0.55

### Limits

An order is the lowest only among the collinear ones that were tried, and on the one state of the open shells that they started from. Any temperature is for classical spins with fitted couplings. For an open f shell that isn't half filled, those leave out the shell's large anisotropy, and the temperature is no prediction.

## Charges and bonding of CrGaPRu3O9 in polymorph F1

Values are weighted means over 2 orderings of this polymorph, ordering F1-1 (P-1) (68%) and ordering F1-5 (P1) (28%), which together stand for 96% of its weight at 300 K. Each one's share includes the orderings that it stands for, which have no DFT of their own. Their spin orders differ, so the means and the spread mix the effect of that with the effect of the atoms' order.

Bader's analysis divides space at the surfaces across which the electron density has no gradient, so that each nucleus has a basin. The basins were found in the density of all electrons, rebuilt from the projector-augmented waves, with the weights of Yu and Trinkle in critic2. The smooth valence density was then added up in them, since a grid can't resolve the cusps at the nuclei.

### Ordering F1-1 (P-1)

The cell has 30 atoms, and these vectors in Å, which fix the axes x, y and z and all fractional coordinates: a₁ = (5.7612, -0.0086, -0.0036); a₂ = (2.7376, 6.4172, 0.0263); a₃ = (1.5052, 2.7970, 8.1870). The density is that of r²SCAN+rVV10 in VASP at 600 eV, on a 3×3×2 mesh of k-points, and is tabulated on a grid of 100×120×150 points. A Hubbard U − J of 2.3 eV on the d shell of Cr and 1.2 eV on the d shell of Ru is added, as calculated in VASP for this composition (for Cr chosen within the range tried to match HSE06's moment; for Ru chosen within the range tried to match half of HSE06's gap), and the structure is kept as it was relaxed, without a U and with the relaxation's own spins. The spins are in the lowest collinear order that was found for a cell of 30 atoms, with opposed sublattices.

```
       N       E                     dE             d eps       ncg     rms          rms(c)
DAV:   1     0.719164422873E+04    0.71916E+04   -0.13852E+05  6832   0.244E+03
DAV:   2     0.957922442867E+03   -0.62337E+04   -0.59982E+04  7664   0.124E+03
DAV:   3    -0.341063596254E+03   -0.12990E+04   -0.12192E+04 11612   0.560E+02
DAV:   4    -0.504929747588E+03   -0.16387E+03   -0.15479E+03 13048   0.237E+02
DAV:   5    -0.521726572968E+03   -0.16797E+02   -0.15379E+02 12112   0.569E+01
DAV:   6    -0.525222377769E+03   -0.34958E+01   -0.32093E+01 13096   0.252E+01    0.543E+01
DAV:   7    -0.393705162530E+03    0.13152E+03   -0.35651E+01 11096   0.430E+01    0.436E+01
DAV:   8    -0.373852574648E+03    0.19853E+02   -0.22560E+01 12432   0.289E+01    0.329E+01
DAV:   9    -0.361658759694E+03    0.12194E+02   -0.53835E+01 11848   0.511E+01    0.207E+01
DAV:  10    -0.363010285392E+03   -0.13515E+01   -0.59085E+00 11912   0.178E+01    0.191E+01
DAV:  11    -0.363800159928E+03   -0.78987E+00   -0.23150E+00 12488   0.102E+01    0.137E+01
DAV:  12    -0.364696474656E+03   -0.89631E+00   -0.29550E+00 12496   0.115E+01    0.906E+00
DAV:  13    -0.364906168726E+03   -0.20969E+00   -0.10203E+00 12056   0.147E+01    0.389E+00
DAV:  14    -0.364949243776E+03   -0.43075E-01   -0.27635E-01 12488   0.289E+00    0.260E+00
DAV:  15    -0.364923027411E+03    0.26216E-01   -0.62136E-02 12064   0.313E+00    0.205E+00
DAV:  16    -0.364916267085E+03    0.67603E-02   -0.52547E-02 12216   0.152E+00    0.158E+00
DAV:  17    -0.364912289212E+03    0.39779E-02   -0.24735E-02 12400   0.217E+00    0.120E+00
DAV:  18    -0.364911816713E+03    0.47250E-03   -0.18166E-02 12380   0.113E+00    0.991E-01
DAV:  19    -0.364909796864E+03    0.20198E-02   -0.90316E-03 12200   0.138E+00    0.634E-01
DAV:  20    -0.364910368275E+03   -0.57141E-03   -0.52466E-03 12184   0.397E-01    0.572E-01
DAV:  21    -0.364909223136E+03    0.11451E-02   -0.20406E-03 12624   0.390E-01    0.496E-01
DAV:  22    -0.364908940320E+03    0.28282E-03   -0.36261E-03 12296   0.521E-01    0.331E-01
DAV:  23    -0.364908676489E+03    0.26383E-03   -0.21189E-03 12144   0.758E-01    0.365E-01
DAV:  24    -0.364908863964E+03   -0.18747E-03   -0.48396E-04 11752   0.159E-01    0.497E-01
DAV:  25    -0.364908725501E+03    0.13846E-03   -0.12259E-04  9304   0.174E-01    0.415E-01
DAV:  26    -0.364908552154E+03    0.17335E-03   -0.28411E-04 11280   0.116E-01    0.296E-01
DAV:  27    -0.364908549419E+03    0.27353E-05   -0.33900E-05  6712   0.425E-02
   1 F= -.36490855E+03 E0= -.36490855E+03  d E =-.293200E-14  mag=     3.9998
```

This is critic2's table, with the atoms in order of atomic number. Volumes are in bohr³, each of 0.14818 Å³. The last column has the valence electrons in each basin, and the columns cp, ncp and mult, which label the sites, aren't used. Nor are Pop and Lap, the sums of the whole density and its Laplacian, which the cusps spoil.

```
* Integrated atomic properties
# Integrable properties 1 to 4
# Id   cp   ncp   Name  Z   mult     Volume            Pop             Lap          electrons
  1    1    1      O    8   --   7.32572771E+01  9.45978322E+00 -2.23128666E-01  7.45696405E+00
  2    2    2      O    8   --   6.98220075E+01  9.09754970E+00  1.87895776E-01  7.10243043E+00
  3    3    3      O    8   --   7.20731427E+01  9.17724693E+00  7.25228472E-02  7.19772482E+00
  4    4    4      O    8   --   6.87042149E+01  8.99069672E+00  2.91544203E-01  6.99894591E+00
  5    5    5      O    8   --   7.10593627E+01  9.08325983E+00 -2.97094911E-01  7.09336725E+00
  6    6    6      O    8   --   7.39403868E+01  9.21686519E+00 -5.78738725E-01  7.22143372E+00
  7    7    2      O    8   --   6.98219318E+01  9.09757408E+00  1.87878593E-01  7.10242413E+00
  8    8    1      O    8   --   7.32572545E+01  9.45978601E+00 -2.23136606E-01  7.45696317E+00
  9    9    4      O    8   --   6.87042292E+01  8.99069046E+00  2.91536488E-01  6.99894655E+00
  10   10   3      O    8   --   7.20731412E+01  9.17724602E+00  7.25192332E-02  7.19772497E+00
  11   11   6      O    8   --   7.39404034E+01  9.21686091E+00 -5.78728931E-01  7.22143524E+00
  12   12   5      O    8   --   7.10593617E+01  9.08325570E+00 -2.97138392E-01  7.09336734E+00
  13   13   7      O    8   --   7.29887119E+01  9.37186705E+00  3.29884992E+00  7.37093825E+00
  14   14   7      O    8   --   7.29886706E+01  9.37187336E+00  3.29885264E+00  7.37093614E+00
  15   15   8      O    8   --   6.02603236E+01  8.96478976E+00  3.52685650E-01  6.96076956E+00
  16   16   8      O    8   --   6.02603143E+01  8.96477728E+00  3.52645924E-01  6.96076839E+00
  17   17   9      O    8   --   6.66248123E+01  9.30447113E+00  3.15241100E-01  7.30448960E+00
  18   18   9      O    8   --   6.66247958E+01  9.30447701E+00  3.15239211E-01  7.30448866E+00
  19   19   10     P    15  --   4.62059717E+01  1.22940021E+01  5.48544043E-01  2.46812978E+00
  20   20   10     P    15  --   4.62059946E+01  1.22940031E+01  5.48542615E-01  2.46813143E+00
  21   21   11     Cr   24  --   4.94901006E+01  2.31796934E+01  6.34623817E-01  1.20659717E+01
  22   22   11     Cr   24  --   4.94900762E+01  2.31796856E+01  6.34612910E-01  1.20659732E+01
  23   23   12     Ga   31  --   5.00505804E+01  2.81425455E+01  1.63900969E-01  1.10641588E+01
  24   24   12     Ga   31  --   5.00505977E+01  2.81425452E+01  1.63898870E-01  1.10641601E+01
  25   25   13     Ru   44  --   7.97202097E+01  4.15970796E+01 -2.18988514E+00  1.45183700E+01
  26   26   13     Ru   44  --   7.97202252E+01  4.15970746E+01 -2.18986238E+00  1.45183722E+01
  27   27   14     Ru   44  --   8.33952933E+01  4.10018658E+01  1.78226557E+00  1.45624788E+01
  28   28   14     Ru   44  --   8.33952182E+01  4.10018432E+01  1.78219071E+00  1.45624808E+01
  29   29   15     Ru   44  --   8.29387801E+01  4.12849111E+01 -4.35913696E+00  1.46138300E+01
  30   30   15     Ru   44  --   8.29388045E+01  4.12849238E+01 -4.35914038E+00  1.46138246E+01
------------------------------------------------------------------------------------------------
  Sum                            2.04106219E+03  5.40333243E+02  2.32347475E-12  2.68000000E+02
```

critic2 took 7.2 s, reading the grids included, with 16 threads (AMD EPYC).

The basins hold 268.000 of the cell's 268 valence electrons, and fill 302.45 of its 302.45 Å³. An atom's charge is the valence count that the calculation gives it, less the electrons N in its basin. Its radius is that of a sphere of the basin's volume.

The moments are sums of VASP's spin density in soft-edged spheres round the atoms, as large as can be without overlapping (radii Cr 0.85 Å, Ru 0.87 Å). They miss the spin between the spheres, so they can lie below VASP's projected moments.

| Site | Atoms | Fractional position | Valence | N | Charge (e) | Volume (Å³) | Radius (Å) | Moment in a sphere (μB) |
| --- | --- | --- | --- | --- | --- | --- | --- | --- |
| Cr | 2 | 0.758 0.499 0.494 | 14 | 12.066 | +1.934 | 7.33 | 1.21 | +2.34, +2.34 |
| Ga | 2 | 0.252 0.005 0.492 | 13 | 11.064 | +1.936 | 7.42 | 1.21 | 0.00, 0.00 |
| P | 2 | 0.497 0.568 0.163 | 5 | 2.468 | +2.532 | 6.85 | 1.18 | +0.01, +0.01 |
| Ru1 | 2 | 0.051 0.007 0.176 | 16 | 14.518 | +1.482 | 11.81 | 1.41 | -0.01, -0.01 |
| Ru2 | 2 | 0.383 0.011 0.823 | 16 | 14.562 | +1.438 | 12.36 | 1.43 | +0.01, +0.01 |
| Ru3 | 2 | 0.850 0.496 0.862 | 16 | 14.614 | +1.386 | 12.29 | 1.43 | -0.55, -0.55 |
| O1 | 2 | 0.524 0.521 0.347 | 6 | 7.457 | -1.457 | 10.86 | 1.37 | +0.01, +0.01 |
| O2 | 2 | 0.043 0.506 0.355 | 6 | 7.102 | -1.102 | 10.35 | 1.35 | -0.07, -0.07 |
| O3 | 2 | 0.604 0.831 0.430 | 6 | 7.198 | -1.198 | 10.68 | 1.37 | -0.01, -0.01 |
| O4 | 2 | 0.722 0.163 0.265 | 6 | 6.999 | -0.999 | 10.18 | 1.34 | 0.00, 0.00 |
| O5 | 2 | 0.256 0.160 0.238 | 6 | 7.093 | -1.093 | 10.53 | 1.36 | 0.00, 0.00 |
| O6 | 2 | 0.095 0.836 0.433 | 6 | 7.221 | -1.221 | 10.96 | 1.38 | -0.01, -0.01 |
| O7 | 2 | 0.773 0.517 0.089 | 6 | 7.371 | -1.371 | 10.82 | 1.37 | -0.03, -0.03 |
| O8 | 2 | 0.960 0.827 0.078 | 6 | 6.961 | -0.961 | 8.93 | 1.29 | -0.01, -0.01 |
| O9 | 2 | 0.588 0.157 0.909 | 6 | 7.304 | -1.304 | 9.87 | 1.33 | 0.00, 0.00 |

For an error bar the charges were found again in r²SCAN+U with lighter settings: 500 eV, a 2×2×1 mesh, a grid of 80×96×128 points and no rVV10.

```
* Integrated atomic properties
# Integrable properties 1 to 4
# Id   cp   ncp   Name  Z   mult     Volume            Pop             Lap          electrons
  1    1    1      O    8   --   7.34798030E+01  9.47764272E+00 -1.88157361E+00  7.45773240E+00
  2    2    2      O    8   --   6.99516350E+01  9.05362058E+00  2.75616681E-01  7.10057378E+00
  3    3    3      O    8   --   7.19043993E+01  9.21190070E+00 -1.33398407E-01  7.19616098E+00
  4    4    4      O    8   --   6.86621535E+01  8.97587017E+00  1.24033267E+00  6.99797666E+00
  5    5    5      O    8   --   7.09790689E+01  9.04677068E+00  1.24335875E+00  7.09396722E+00
  6    6    6      O    8   --   7.37664854E+01  9.18376209E+00 -1.57296738E-01  7.21956395E+00
  7    7    2      O    8   --   6.99516350E+01  9.05362058E+00  2.75616681E-01  7.10057378E+00
  8    8    1      O    8   --   7.34798030E+01  9.47764272E+00 -1.88157361E+00  7.45773240E+00
  9    9    4      O    8   --   6.86621535E+01  8.97587017E+00  1.24033267E+00  6.99797666E+00
  10   10   3      O    8   --   7.19043993E+01  9.21190070E+00 -1.33398407E-01  7.19616098E+00
  11   11   6      O    8   --   7.37664854E+01  9.18376209E+00 -1.57296738E-01  7.21956395E+00
  12   12   5      O    8   --   7.09790689E+01  9.04677068E+00  1.24335875E+00  7.09396722E+00
  13   13   7      O    8   --   7.30787727E+01  9.35792539E+00  5.35971187E+00  7.37586039E+00
  14   14   7      O    8   --   7.30787727E+01  9.35792539E+00  5.35971187E+00  7.37586039E+00
  15   15   8      O    8   --   6.02733007E+01  8.96973246E+00  3.08293947E-01  6.96309158E+00
  16   16   8      O    8   --   6.02733007E+01  8.96973246E+00  3.08293947E-01  6.96309158E+00
  17   17   9      O    8   --   6.66026331E+01  9.32037974E+00 -1.18048281E+00  7.30567968E+00
  18   18   9      O    8   --   6.66026331E+01  9.32037974E+00 -1.18048281E+00  7.30567968E+00
  19   19   10     P    15  --   4.61916369E+01  1.23224829E+01  3.70705158E+00  2.47652256E+00
  20   20   10     P    15  --   4.61916369E+01  1.23224829E+01  3.70705158E+00  2.47652256E+00
  21   21   11     Cr   24  --   4.94694702E+01  2.16916547E+01 -9.58106416E-01  1.20690065E+01
  22   22   11     Cr   24  --   4.94694702E+01  2.16916547E+01 -9.58106416E-01  1.20690065E+01
  23   23   12     Ga   31  --   5.03477067E+01  2.80039845E+01 -7.22397395E-02  1.10693273E+01
  24   24   12     Ga   31  --   5.03477067E+01  2.80039845E+01 -7.22397395E-02  1.10693273E+01
  25   25   13     Ru   44  --   7.96706250E+01  4.09372549E+01 -3.11035921E-01  1.45128584E+01
  26   26   13     Ru   44  --   7.96706250E+01  4.09372549E+01 -3.11035921E-01  1.45128584E+01
  27   27   14     Ru   44  --   8.33378181E+01  4.10450237E+01 -4.33827843E-01  1.45565850E+01
  28   28   14     Ru   44  --   8.33378181E+01  4.10450237E+01 -4.33827843E-01  1.45565850E+01
  29   29   15     Ru   44  --   8.28155885E+01  4.12955619E+01 -7.00640402E+00  1.46050908E+01
  30   30   15     Ru   44  --   8.28155885E+01  4.12955619E+01 -7.00640402E+00  1.46050908E+01
------------------------------------------------------------------------------------------------
  Sum                            2.04106219E+03  5.35787134E+02 -6.67021993E-13  2.67999994E+02
```

critic2 took 3.4 s, reading the grids included, with 16 threads (AMD EPYC).

Then they were found with those settings in the hybrid HSE06, with no U.

```
       N       E                     dE             d eps       ncg     rms          rms(c)
DAV:   1    -0.278109130682E+03   -0.27811E+03   -0.44054E+00  4076   0.166E+01    0.229E+00
DAV:   2    -0.278197248052E+03   -0.88117E-01   -0.70236E-01  4320   0.757E+00    0.247E+00
DAV:   3    -0.278194666230E+03    0.25818E-02   -0.13139E-01  4700   0.235E+00    0.231E+00
DAV:   4    -0.278192657675E+03    0.20086E-02   -0.29319E-02  4168   0.954E-01    0.191E+00
DAV:   5    -0.278191888665E+03    0.76901E-03   -0.93434E-03  3280   0.660E-01    0.152E+00
DAV:   6    -0.278191534806E+03    0.35386E-03   -0.27584E-03  2156   0.478E-01    0.117E+00
DAV:   7    -0.278191335794E+03    0.19901E-03   -0.13297E-03  1756   0.462E-01    0.900E-01
DAV:   8    -0.278191263994E+03    0.71801E-04   -0.98616E-04  1632   0.443E-01    0.681E-01
DAV:   9    -0.278191267442E+03   -0.34482E-05   -0.87903E-04  1564   0.441E-01    0.516E-01
DAV:  10    -0.278191310548E+03   -0.43106E-04   -0.81845E-04  1528   0.422E-01    0.393E-01
DAV:  11    -0.278191371462E+03   -0.60914E-04   -0.74493E-04  1516   0.410E-01    0.301E-01
DAV:  12    -0.278191435476E+03   -0.64014E-04   -0.66027E-04  1492   0.382E-01    0.232E-01
DAV:  13    -0.278191495980E+03   -0.60503E-04   -0.57802E-04  1456   0.364E-01    0.180E-01
DAV:  14    -0.278191550046E+03   -0.54066E-04   -0.49678E-04  1432   0.331E-01
   1 F= -.27819155E+03 E0= -.27819155E+03  d E =-.449701E-20  mag=     4.0000
```

```
* Integrated atomic properties
# Integrable properties 1 to 4
# Id   cp   ncp   Name  Z   mult     Volume            Pop             Lap          electrons
  1    1    1      O    8   --   7.33913183E+01  9.47707145E+00 -1.86379520E+00  7.45724350E+00
  2    2    2      O    8   --   6.98592426E+01  9.05699716E+00  2.97248930E-01  7.10388645E+00
  3    3    3      O    8   --   7.20473343E+01  9.22105748E+00 -1.14332436E-01  7.20520800E+00
  4    4    4      O    8   --   6.88050373E+01  8.98645223E+00  1.17668497E+00  7.00842259E+00
  5    5    5      O    8   --   7.11399770E+01  9.06350772E+00  1.13744213E+00  7.11045750E+00
  6    6    6      O    8   --   7.39042824E+01  9.19336284E+00 -1.52541606E-01  7.22902050E+00
  7    7    2      O    8   --   6.98592177E+01  9.05699677E+00  2.97252041E-01  7.10388445E+00
  8    8    1      O    8   --   7.33913022E+01  9.47707211E+00 -1.86379144E+00  7.45724313E+00
  9    9    4      O    8   --   6.88050618E+01  8.98645306E+00  1.17669799E+00  7.00842418E+00
  10   10   3      O    8   --   7.20473420E+01  9.22105799E+00 -1.14332463E-01  7.20520873E+00
  11   11   6      O    8   --   7.39042864E+01  9.19336292E+00 -1.52540826E-01  7.22902040E+00
  12   12   5      O    8   --   7.11399724E+01  9.06350702E+00  1.13743759E+00  7.11045721E+00
  13   13   7      O    8   --   7.31513732E+01  9.36388275E+00  5.33819685E+00  7.38179582E+00
  14   14   7      O    8   --   7.31513474E+01  9.36388134E+00  5.33820635E+00  7.38179488E+00
  15   15   8      O    8   --   6.03272085E+01  8.98288355E+00  3.55509283E-01  6.97608618E+00
  16   16   8      O    8   --   6.03272024E+01  8.98288379E+00  3.55495124E-01  6.97608673E+00
  17   17   9      O    8   --   6.66974146E+01  9.32927610E+00 -1.14579403E+00  7.31445272E+00
  18   18   9      O    8   --   6.66973982E+01  9.32927601E+00 -1.14579926E+00  7.31445258E+00
  19   19   10     P    15  --   4.56789590E+01  1.23045249E+01  3.76387742E+00  2.45868342E+00
  20   20   10     P    15  --   4.56790036E+01  1.23045291E+01  3.76387487E+00  2.45868637E+00
  21   21   11     Cr   24  --   4.97861375E+01  2.16985410E+01 -9.56409997E-01  1.20758105E+01
  22   22   11     Cr   24  --   4.97861530E+01  2.16985442E+01 -9.56410017E-01  1.20758104E+01
  23   23   12     Ga   31  --   4.97294397E+01  2.79749882E+01 -7.86743055E-02  1.10410893E+01
  24   24   12     Ga   31  --   4.97295009E+01  2.79749938E+01 -7.86736159E-02  1.10410920E+01
  25   25   13     Ru   44  --   7.96503267E+01  4.09218572E+01 -1.34968167E-01  1.44974545E+01
  26   26   13     Ru   44  --   7.96503574E+01  4.09218511E+01 -1.35002542E-01  1.44974579E+01
  27   27   14     Ru   44  --   8.32746376E+01  4.10288967E+01 -5.33245987E-01  1.45404379E+01
  28   28   14     Ru   44  --   8.32746837E+01  4.10289016E+01 -5.33282896E-01  1.45404421E+01
  29   29   15     Ru   44  --   8.30883406E+01  4.12904181E+01 -7.08916329E+00  1.45999421E+01
  30   30   15     Ru   44  --   8.30883352E+01  4.12904203E+01 -7.08916548E+00  1.45999424E+01
------------------------------------------------------------------------------------------------
  Sum                            2.04106219E+03  5.35787448E+02  6.41264819E-13  2.67999995E+02
```

The error bar is the root of the sum of the squares of the two changes in each element's mean. It covers the settings and the choice between these two functionals, and not the choice of how to divide space.

| Element | First run (e) | Lighter settings (e) | HSE06 (e) | ± |
| --- | --- | --- | --- | --- |
| Cr | +1.934 | +1.931 | +1.924 | 0.007 |
| Ga | +1.936 | +1.931 | +1.959 | 0.029 |
| P | +2.532 | +2.523 | +2.541 | 0.020 |
| Ru | +1.435 | +1.442 | +1.454 | 0.014 |
| O | -1.190 | -1.190 | -1.199 | 0.008 |

Hirshfeld's rule divides space otherwise. It shares the density at each point among the atoms in proportion to their free, neutral densities, and usually gives smaller charges. Here it was applied to the smooth valence density of the first run.

```
* Integrated atomic properties
# Integrable properties 1 to 4
# Id   cp   ncp   Name  Z   mult     Volume            Pop             Lap          electrons
  1    1    1      O    8   --   4.67476865E+01  8.27459535E+00 -2.62694047E+00  6.26527974E+00
  2    2    2      O    8   --   4.83791999E+01  8.34280613E+00 -1.95843471E+00  6.35008299E+00
  3    3    3      O    8   --   4.82038877E+01  8.29642783E+00 -2.26258697E+00  6.31448326E+00
  4    4    4      O    8   --   4.90895113E+01  8.26184558E+00 -2.02598417E+00  6.26801569E+00
  5    5    5      O    8   --   4.86716361E+01  8.27954212E+00 -2.18197722E+00  6.28860693E+00
  6    6    6      O    8   --   4.86920651E+01  8.31964953E+00 -2.28991855E+00  6.32153320E+00
  7    7    2      O    8   --   4.83791999E+01  8.34283069E+00 -1.95845079E+00  6.35007510E+00
  8    8    1      O    8   --   4.67476865E+01  8.27459905E+00 -2.62694259E+00  6.26527883E+00
  9    9    4      O    8   --   4.90895113E+01  8.26183960E+00 -2.02597897E+00  6.26801713E+00
  10   10   3      O    8   --   4.82038877E+01  8.29642710E+00 -2.26258596E+00  6.31448328E+00
  11   11   6      O    8   --   4.86920651E+01  8.31964477E+00 -2.28991577E+00  6.32153477E+00
  12   12   5      O    8   --   4.86716361E+01  8.27953841E+00 -2.18197420E+00  6.28860758E+00
  13   13   7      O    8   --   4.78739143E+01  8.24702228E+00 -2.55908208E+00  6.23853917E+00
  14   14   7      O    8   --   4.78739143E+01  8.24702953E+00 -2.55908607E+00  6.23853706E+00
  15   15   8      O    8   --   4.46990339E+01  8.24839992E+00 -1.99787414E+00  6.24430436E+00
  16   16   8      O    8   --   4.46990339E+01  8.24838796E+00 -1.99786485E+00  6.24430579E+00
  17   17   9      O    8   --   4.46734159E+01  8.22812450E+00 -2.61246894E+00  6.22359486E+00
  18   18   9      O    8   --   4.46734159E+01  8.22813121E+00 -2.61247374E+00  6.22359304E+00
  19   19   10     P    15  --   8.81986285E+01  1.45017528E+01  4.87913126E+00  4.70901802E+00
  20   20   10     P    15  --   8.81986285E+01  1.45017529E+01  4.87913239E+00  4.70901880E+00
  21   21   11     Cr   24  --   9.00886760E+01  2.45474627E+01  3.55966581E+00  1.34226756E+01
  22   22   11     Cr   24  --   9.00886760E+01  2.45474557E+01  3.55967104E+00  1.34226786E+01
  23   23   12     Ga   31  --   9.27502137E+01  2.96485902E+01  3.84440143E+00  1.25829756E+01
  24   24   12     Ga   31  --   9.27502137E+01  2.96485891E+01  3.84440134E+00  1.25829765E+01
  25   25   13     Ru   44  --   1.04752447E+02  4.26730356E+01  2.93797622E+00  1.55926925E+01
  26   26   13     Ru   44  --   1.04752447E+02  4.26730306E+01  2.93797498E+00  1.55926942E+01
  27   27   14     Ru   44  --   1.07703964E+02  4.20358436E+01  2.86843957E+00  1.55946770E+01
  28   28   14     Ru   44  --   1.07703964E+02  4.20358244E+01  2.86845511E+00  1.55946818E+01
  29   29   15     Ru   44  --   1.10006817E+02  4.22615265E+01  2.42564963E+00  1.55835219E+01
  30   30   15     Ru   44  --   1.10006817E+02  4.22615378E+01  2.42564142E+00  1.55835164E+01
------------------------------------------------------------------------------------------------
  Sum                            2.04106219E+03  5.40333243E+02  2.15115481E-10  2.68000000E+02
```

critic2 took 15.8 s, reading the grids included, with 16 threads (AMD EPYC).

| Element | Valence | Mean N | Hirshfeld charge (e) | Bader charge (e) |
| --- | --- | --- | --- | --- |
| Cr | 14 | 13.423 | +0.577 | +1.934 |
| Ga | 13 | 12.583 | +0.417 | +1.936 |
| P | 5 | 4.709 | +0.291 | +2.532 |
| Ru | 16 | 15.590 | +0.410 | +1.435 |
| O | 6 | 6.279 | -0.279 | -1.190 |

The nominal charges are oxidation states that were assumed with the composition, and not calculated, so they need not be this structure's. Against them the mean Bader charges are Cr +1.93 for +3 (64%), Ga +1.94 for +3 (65%), P +2.53 for +3 (84%), Ru +1.44 for +3 (48%) and O -1.19 for -2 (59%).

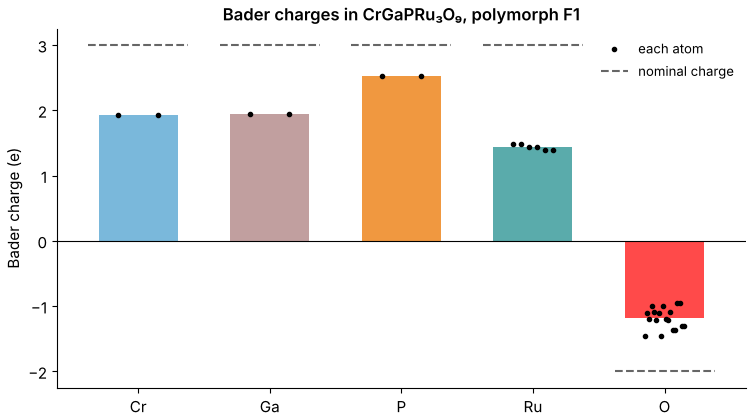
Ordering F1-1 (P-1). The Bader charge of each atom (dots) and each element's mean (bars), with the assumed nominal charges (dashed).

Neighbours are pairs with no third atom in the sphere that they span, and within 1.2 times either atom's nearest distance, with each distance scaled by the two covalent radii. A contact with under a fifth of the density of the densest one between the same elements is left out, as is one whose line dips twice. Along each pair's straight line the density of all electrons was interpolated, and its least value found. That lies close to the bond critical point of an unbent bond. It is low where closed shells touch, and higher where electrons are shared. Its place divides the distance into two radii.

| Pair | Distance (Å) | In the cell | Least density (e/Å³) | First radius (Å) | Second radius (Å) |
| --- | --- | --- | --- | --- | --- |
| P–O1 | 1.547 | 2 | 1.441 | 0.62 | 0.93 |
| P–O7 | 1.567 | 2 | 1.406 | 0.63 | 0.94 |
| P–O9 | 1.678 | 2 | 1.119 | 0.67 | 1.01 |
| P–Ru3 | 2.269 | 2 | 0.782 | 1.16 | 1.11 |
| Ru3–O2 | 1.909 | 2 | 0.951 | 0.99 | 0.92 |
| Ru2–O4 | 1.963 | 2 | 0.879 | 1.02 | 0.94 |
| Ru1–O4 | 1.975 | 2 | 0.839 | 1.03 | 0.95 |
| Ru3–O8 | 1.991 | 2 | 0.793 | 1.02 | 0.98 |
| Ru3–O7 | 2.010 | 2 | 0.710 | 1.03 | 0.98 |
| Ru1–O8 | 2.011 | 2 | 0.772 | 1.05 | 0.97 |
| Ru2–O5 | 2.048 | 2 | 0.695 | 1.04 | 1.00 |
| Ru2–O8 | 2.079 | 2 | 0.623 | 1.06 | 1.02 |
| Ru2–O3 | 2.098 | 2 | 0.610 | 1.07 | 1.03 |
| Ru3–O5 | 2.100 | 2 | 0.609 | 1.07 | 1.03 |
| Ru1–O9 | 2.103 | 2 | 0.579 | 1.07 | 1.03 |
| Ru1–O8 | 2.104 | 2 | 0.582 | 1.07 | 1.03 |
| Ru1–O5 | 2.109 | 2 | 0.598 | 1.08 | 1.03 |
| Ru1–O6 | 2.138 | 2 | 0.546 | 1.07 | 1.07 |
| Ru2–O9 | 2.190 | 2 | 0.461 | 1.09 | 1.09 |
| Ru2–O9 | 2.214 | 2 | 0.423 | 1.11 | 1.11 |
| Ru3–O7 | 2.251 | 2 | 0.375 | 1.15 | 1.10 |
| Cr–O2 | 1.871 | 2 | 0.806 | 0.92 | 0.95 |
| Cr–O2 | 1.876 | 2 | 0.773 | 0.92 | 0.96 |
| Cr–O1 | 1.951 | 2 | 0.591 | 0.96 | 1.00 |
| Cr–O1 | 1.967 | 2 | 0.579 | 0.94 | 1.02 |
| Cr–O3 | 2.021 | 2 | 0.533 | 0.97 | 1.05 |
| Cr–O6 | 2.034 | 2 | 0.516 | 0.98 | 1.06 |
| Ga–O6 | 1.971 | 2 | 0.632 | 0.95 | 1.02 |
| Ga–O3 | 1.997 | 2 | 0.598 | 0.96 | 1.04 |
| Ga–O6 | 2.005 | 2 | 0.584 | 0.96 | 1.04 |
| Ga–O3 | 2.015 | 2 | 0.571 | 0.97 | 1.05 |
| Ga–O4 | 2.026 | 2 | 0.561 | 0.97 | 1.05 |
| Ga–O5 | 2.091 | 2 | 0.477 | 1.00 | 1.09 |
| Ru1–Ru2 | 2.554 | 2 | 0.475 | 1.28 | 1.28 |

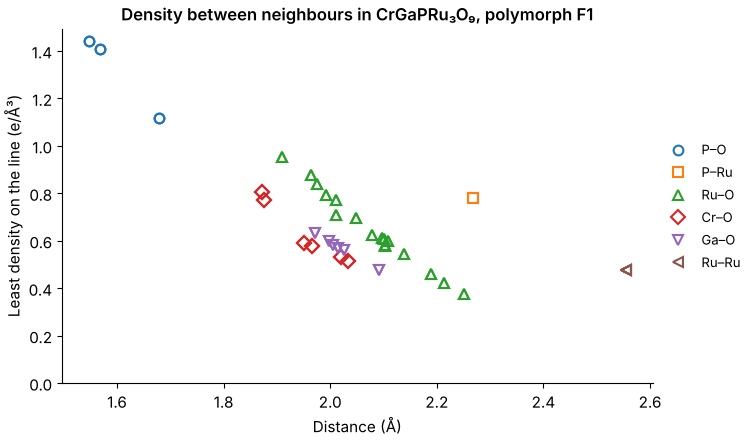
Ordering F1-1 (P-1). The least electron density on the straight line between each pair of neighbours, against their distance.

This is the density in e/Å³ along the densest contact of each pair of elements, against the share of the way from the first atom to the second.

| Share | P–O, 1.55 Å | P–Ru, 2.27 Å | Ru–O, 1.91 Å | Cr–O, 1.87 Å | Ga–O, 1.97 Å | Ru–Ru, 2.55 Å |
| --- | --- | --- | --- | --- | --- | --- |
| 0.15 | 42.1 | 11 | 42.1 | 17.3 | 46.4 | 13.5 |
| 0.20 | 16.4 | 2.88 | 13 | 12 | 20.1 | 7.81 |
| 0.25 | 6.18 | 1.39 | 8.15 | 7.43 | 7.88 | 4.15 |
| 0.30 | 2.68 | 1.13 | 5.16 | 4.03 | 3.21 | 2.04 |
| 0.35 | 1.64 | 1.02 | 3.01 | 2.13 | 1.49 | 1.07 |
| 0.40 | 1.44 | 0.92 | 1.78 | 1.24 | 0.862 | 0.669 |
| 0.45 | 1.52 | 0.831 | 1.18 | 0.875 | 0.654 | 0.513 |
| 0.50 | 1.73 | 0.783 | 0.964 | 0.811 | 0.644 | 0.475 |
| 0.55 | 2.05 | 0.822 | 0.993 | 0.938 | 0.762 | 0.516 |
| 0.60 | 2.5 | 1.03 | 1.22 | 1.24 | 1.02 | 0.674 |
| 0.65 | 3.11 | 1.59 | 1.66 | 1.75 | 1.46 | 1.08 |
| 0.70 | 3.92 | 2.85 | 2.37 | 2.53 | 2.15 | 2.04 |
| 0.75 | 4.94 | 5.26 | 3.42 | 3.68 | 3.23 | 4.13 |
| 0.80 | 6.14 | 8.85 | 4.86 | 5.21 | 4.75 | 7.76 |
| 0.85 | 8.65 | 19 | 6.67 | 7.15 | 6.66 | 13.4 |

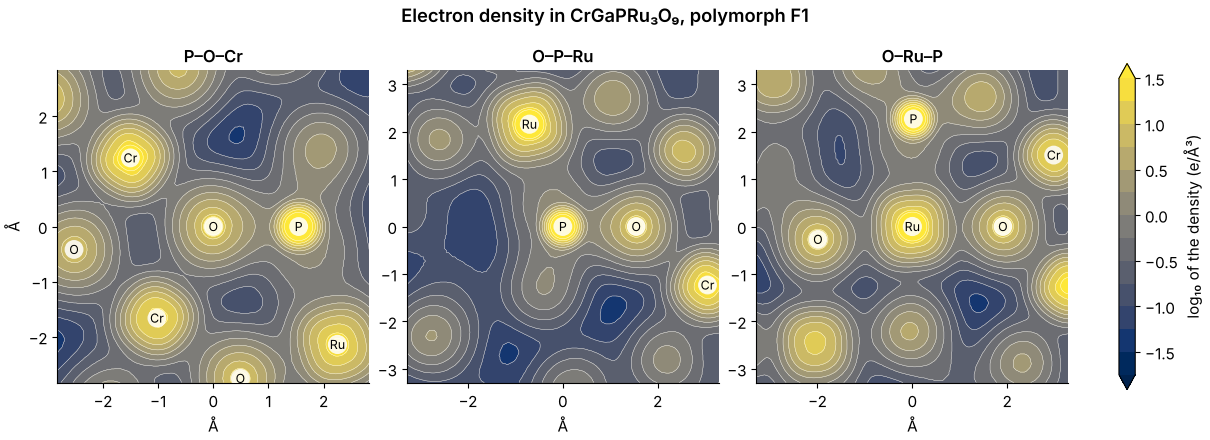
Ordering F1-1 (P-1). The density of all electrons in planes through P–O–Cr, O–P–Ru and O–Ru–P, with contours a quarter of a decade apart. Atoms within 0.35 Å of a plane are labelled.

The electron localisation function, ELF, is near 1 where electrons pair, 0.5 in a uniform gas, and near 0 between closed shells. It was found from the smooth valence orbitals, as the mean of the two spins', on a grid of 36×42×54 points, so it is only qualitative near a nucleus, and means nothing inside the cores. These are its values along the same lines.

| Share | P–O | P–Ru | Ru–O | Cr–O | Ga–O | Ru–Ru |
| --- | --- | --- | --- | --- | --- | --- |
| 0.25 | 0.29 | 0.91 | 0.65 | 0.66 | 0.06 | 0.64 |
| 0.30 | 0.52 | 0.94 | 0.58 | 0.57 | 0.13 | 0.48 |
| 0.35 | 0.69 | 0.93 | 0.44 | 0.40 | 0.17 | 0.32 |
| 0.40 | 0.78 | 0.88 | 0.28 | 0.21 | 0.16 | 0.26 |
| 0.45 | 0.83 | 0.74 | 0.18 | 0.13 | 0.17 | 0.28 |
| 0.50 | 0.85 | 0.50 | 0.19 | 0.22 | 0.30 | 0.32 |
| 0.55 | 0.86 | 0.28 | 0.35 | 0.47 | 0.55 | 0.29 |
| 0.60 | 0.85 | 0.19 | 0.60 | 0.73 | 0.75 | 0.26 |
| 0.65 | 0.83 | 0.25 | 0.79 | 0.84 | 0.84 | 0.33 |
| 0.70 | 0.79 | 0.38 | 0.84 | 0.86 | 0.85 | 0.48 |
| 0.75 | 0.70 | 0.52 | 0.81 | 0.83 | 0.83 | 0.64 |

| Pair | Mean ELF where the density is least |
| --- | --- |
| P–O | 0.79 |
| P–Ru | 0.45 |
| Ru–O | 0.17 |
| Cr–O | 0.14 |
| Ga–O | 0.22 |
| Ru–Ru | 0.32 |

Its maxima above 0.6 that lie over 0.45 Å from every nucleus mark bonding pairs, lone pairs, or the closed outer shell of an anion or a cation. One this close to a heavy atom can lie inside its core. In a void with almost no density the function is unreliable. Those over 0.5 Å beyond the nearest atom's covalent radius aren't listed. This is the highest beside each site.

| Nearest site | ELF | Fractional position | Distance (Å) | Next nearest | Its distance (Å) |
| --- | --- | --- | --- | --- | --- |
| P | 0.95 | 0.417 0.524 0.130 | 0.79 | Ru3 | 1.58 |
| O4 | 0.90 | 0.667 0.262 0.241 | 0.61 | P | 1.87 |
| O9 | 0.88 | 0.417 0.881 0.019 | 0.59 | Ru2 | 1.63 |
| O6 | 0.87 | 0.861 0.262 0.537 | 0.60 | Cr | 1.44 |
| O7 | 0.87 | 0.833 0.429 0.130 | 0.58 | P | 1.83 |
| O8 | 0.87 | 0.028 0.143 0.000 | 0.64 | Ru1 | 1.49 |
| O3 | 0.87 | 0.361 0.262 0.556 | 0.57 | Cr | 1.46 |
| O5 | 0.87 | 0.750 0.857 0.685 | 0.64 | Ga | 1.50 |
| O1 | 0.87 | 0.611 0.524 0.370 | 0.58 | Cr | 1.41 |
| O2 | 0.86 | 0.111 0.524 0.389 | 0.60 | Cr | 1.30 |
| Ru2 | 0.82 | 0.472 0.976 0.870 | 0.63 | O9 | 1.79 |
| Ru1 | 0.81 | 0.861 0.024 0.778 | 0.62 | O5 | 1.72 |
| Ru3 | 0.80 | 0.056 0.548 0.167 | 0.58 | O2 | 1.57 |
| Cr | 0.78 | 0.194 0.452 0.519 | 0.49 | O2 | 1.61 |

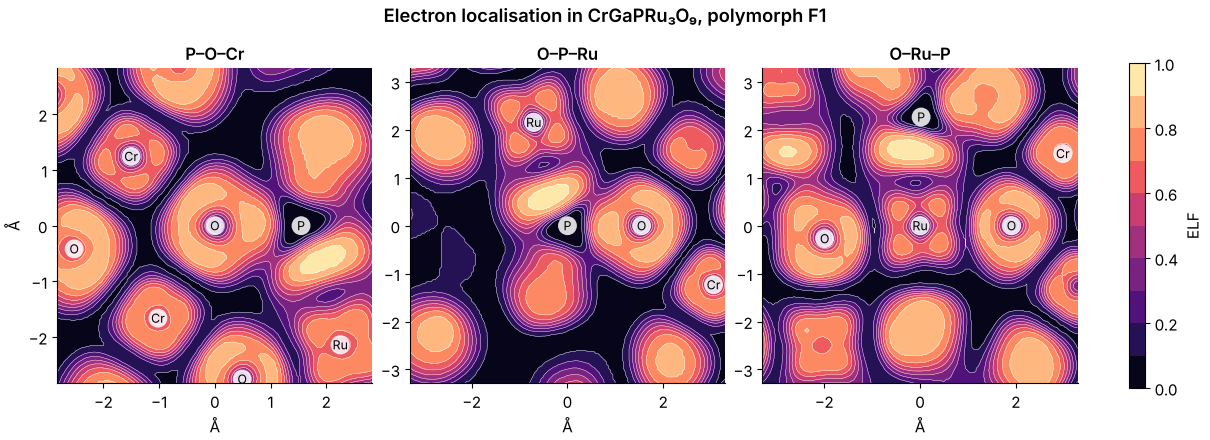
Ordering F1-1 (P-1). The electron localisation function of the valence electrons in planes through P–O–Cr, O–P–Ru and O–Ru–P. Atoms within 0.35 Å of a plane are labelled, and values inside their cores mean nothing. Any specks or ragged edges where the density is low are numerical noise.

VASP averages an electron's electrostatic energy in the smooth density over a small sphere round each nucleus. Between atoms of one element, a lower energy tends to bind the core electrons more tightly. It isn't a core level, which also feels exchange and correlation, and the true shape of the atom's own shells inside its sphere. So calculated core levels can split by more or less. These are VASP's values in eV, with the atoms in order of atomic number.

```
 average (electrostatic) potential at core
       1-117.0812       2-116.0893       3-116.0559       4-116.3786       5-116.6501
       6-115.9923       7-116.0895       8-117.0812       9-116.3785      10-116.0559
      11-115.9922      12-116.6501      13-117.0161      14-117.0161      15-117.6088
      16-117.6087      17-117.5598      18-117.5598      19-131.7003      20-131.7002
      21 -95.3514      22 -95.3514      23-112.2957      24-112.2957      25 -96.1718
      26 -96.1718      27 -96.1104      28 -96.1104      29 -96.1389      30 -96.1389
```

| Site | Energy at the core (eV) | Below the element's mean (eV) | Madelung potential of the Bader charges (V) | Of the nominal charges (V) |
| --- | --- | --- | --- | --- |
| Cr | -95.351 | 0.00 | -24.13 | -39.57 |
| Ga | -112.296 | 0.00 | -22.28 | -37.15 |
| P | -131.700 | 0.00 | -27.45 | -34.21 |
| Ru1 | -96.172 | +0.03 | -17.07 | -32.23 |
| Ru2 | -96.110 | -0.03 | -16.87 | -32.09 |
| Ru3 | -96.139 | 0.00 | -14.26 | -29.66 |
| O1 | -117.081 | +0.37 | +19.60 | +24.50 |
| O2 | -116.089 | -0.63 | +13.70 | +23.22 |
| O3 | -116.056 | -0.66 | +14.17 | +22.22 |
| O4 | -116.379 | -0.34 | +12.45 | +23.65 |
| O5 | -116.650 | -0.06 | +11.95 | +23.42 |
| O6 | -115.992 | -0.72 | +14.43 | +22.22 |
| O7 | -117.016 | +0.30 | +17.64 | +26.10 |
| O8 | -117.609 | +0.89 | +11.79 | +26.90 |
| O9 | -117.560 | +0.85 | +16.59 | +26.73 |

The Madelung potentials are Ewald sums over point charges at the other nuclei. A higher one binds electrons more tightly, but it leaves out the atom's own charge and the shapes of its neighbours, so it need not follow small shifts. Their energy, E = ½ Σ qV, is -12.98 eV per atom with the Bader charges and -35.09 with the nominal ones.

### Ordering F1-5 (P1)

The cell has 60 atoms, and these vectors in Å, which fix the axes x, y and z and all fractional coordinates: a₁ = (7.1072, 0.0214, -0.0240); a₂ = (1.8960, 8.5679, -0.0021); a₃ = (2.2170, 3.1115, 9.9316). The density is that of r²SCAN+rVV10 in VASP at 600 eV, on a 3×2×2 mesh of k-points, and is tabulated on a grid of 120×150×180 points. A Hubbard U − J of 2.3 eV on the d shell of Cr and 1.2 eV on the d shell of Ru is added, as calculated in VASP for this composition (for Cr chosen within the range tried to match HSE06's moment; for Ru chosen within the range tried to match half of HSE06's gap), and the structure is kept as it was relaxed, without a U and with the relaxation's own spins. The spins are parallel, as in the relaxation, which need not be the lowest order.

```
       N       E                     dE             d eps       ncg     rms          rms(c)
DAV:   1     0.145241114290E+05    0.14524E+05   -0.27269E+05 11048   0.241E+03
DAV:   2     0.194228573245E+04   -0.12582E+05   -0.12107E+05 11208   0.124E+03
DAV:   3    -0.600724703926E+03   -0.25430E+04   -0.23563E+04 18464   0.531E+02
DAV:   4    -0.969364977372E+03   -0.36864E+03   -0.34277E+03 21064   0.289E+02
DAV:   5    -0.102987877563E+04   -0.60514E+02   -0.55642E+02 21248   0.877E+01
DAV:   6    -0.104432556018E+04   -0.14447E+02   -0.13320E+02 21160   0.535E+01    0.746E+01
DAV:   7    -0.785767109106E+03    0.25856E+03   -0.89522E+01 18488   0.441E+01    0.619E+01
DAV:   8    -0.742216694856E+03    0.43550E+02   -0.68467E+01 19504   0.362E+01    0.451E+01
DAV:   9    -0.722119760099E+03    0.20097E+02   -0.93305E+01 19720   0.444E+01    0.294E+01
DAV:  10    -0.724931234836E+03   -0.28115E+01   -0.15801E+01 20896   0.176E+01    0.278E+01
DAV:  11    -0.726381727467E+03   -0.14505E+01   -0.41899E+00 20432   0.963E+00    0.216E+01
DAV:  12    -0.728425255012E+03   -0.20435E+01   -0.79466E+00 20192   0.139E+01    0.131E+01
DAV:  13    -0.729173771108E+03   -0.74852E+00   -0.22458E+00 19800   0.121E+01    0.740E+00
DAV:  14    -0.729369988604E+03   -0.19622E+00   -0.16899E+00 20360   0.112E+01    0.394E+00
DAV:  15    -0.729255784672E+03    0.11420E+00   -0.32028E-01 19456   0.412E+00    0.267E+00
DAV:  16    -0.729188779155E+03    0.67006E-01   -0.25243E-01 19624   0.296E+00    0.193E+00
DAV:  17    -0.729192831123E+03   -0.40520E-02   -0.50848E-02 20392   0.116E+00    0.184E+00
DAV:  18    -0.729190986259E+03    0.18449E-02   -0.13295E-02 20568   0.822E-01    0.178E+00
DAV:  19    -0.729188015982E+03    0.29703E-02   -0.11305E-02 20416   0.627E-01    0.150E+00
DAV:  20    -0.729185792305E+03    0.22237E-02   -0.53379E-02 19560   0.145E+00    0.557E-01
DAV:  21    -0.729183686024E+03    0.21063E-02   -0.11526E-02 18896   0.808E-01    0.551E-01
DAV:  22    -0.729183171752E+03    0.51427E-03   -0.45135E-03 20960   0.312E-01    0.589E-01
DAV:  23    -0.729183168702E+03    0.30504E-05   -0.13808E-03 20512   0.168E-01    0.619E-01
DAV:  24    -0.729183336287E+03   -0.16759E-03   -0.51897E-04 15896   0.109E-01    0.744E-01
DAV:  25    -0.729182592408E+03    0.74388E-03   -0.22932E-03 17840   0.245E-01    0.461E-01
DAV:  26    -0.729182341290E+03    0.25112E-03   -0.68434E-04 19352   0.138E-01    0.395E-01
DAV:  27    -0.729182336618E+03    0.46721E-05   -0.25076E-04 16192   0.647E-02    0.425E-01
DAV:  28    -0.729182285795E+03    0.50823E-04   -0.73969E-05 10232   0.522E-02    0.414E-01
DAV:  29    -0.729182197861E+03    0.87935E-04   -0.48763E-05 10112   0.425E-02    0.371E-01
DAV:  30    -0.729181685949E+03    0.51191E-03   -0.14220E-04 11784   0.680E-02    0.134E-01
DAV:  31    -0.729181634528E+03    0.51421E-04   -0.94779E-05 12088   0.598E-02    0.122E-01
DAV:  32    -0.729181637780E+03   -0.32517E-05   -0.27210E-05  8904   0.410E-02
   1 F= -.72918164E+03 E0= -.72918164E+03  d E =-.167047E-39  mag=    15.9966
```

This is critic2's table, with the atoms in order of atomic number. Volumes are in bohr³, each of 0.14818 Å³. The last column has the valence electrons in each basin, and the columns cp, ncp and mult, which label the sites, aren't used. Nor are Pop and Lap, the sums of the whole density and its Laplacian, which the cusps spoil.

```
* Integrated atomic properties
# Integrable properties 1 to 4
# Id   cp   ncp   Name  Z   mult     Volume            Pop             Lap          electrons
  1    1    1      O    8   --   7.36729253E+01  9.51906949E+00 -2.04417760E-01  7.46251964E+00
  2    2    2      O    8   --   7.10222487E+01  9.17002657E+00  1.08321800E-01  7.15346606E+00
  3    3    3      O    8   --   7.21287164E+01  9.17867872E+00 -1.15335168E+00  7.19805084E+00
  4    4    4      O    8   --   6.90395954E+01  8.97900738E+00 -1.30996553E-01  7.00193248E+00
  5    5    5      O    8   --   7.09395941E+01  9.07308502E+00 -1.95767569E+00  7.09274576E+00
  6    6    6      O    8   --   7.43745701E+01  9.22893181E+00  2.39648185E-01  7.23253433E+00
  7    7    7      O    8   --   7.01619997E+01  9.10649937E+00  2.61474156E+00  7.12358588E+00
  8    8    8      O    8   --   7.35084631E+01  9.45102217E+00  2.64684052E-01  7.45817617E+00
  9    9    9      O    8   --   6.90585453E+01  8.97990188E+00 -1.57374118E-02  7.00068680E+00
  10   10   10     O    8   --   7.20283459E+01  9.20491701E+00 -7.10455475E-01  7.20422160E+00
  11   11   11     O    8   --   7.38898756E+01  9.22049064E+00 -1.46516310E+00  7.22224594E+00
  12   12   12     O    8   --   7.10228149E+01  9.08791095E+00 -1.82241529E+00  7.09282241E+00
  13   13   13     O    8   --   7.32579134E+01  9.38158865E+00  4.48032074E-01  7.37343291E+00
  14   14   14     O    8   --   7.29507076E+01  9.36657145E+00  2.96725266E-01  7.37586138E+00
  15   15   15     O    8   --   6.05973957E+01  8.98203061E+00 -3.89294936E-01  6.96591175E+00
  16   16   16     O    8   --   6.05659189E+01  8.96538721E+00 -3.19594423E-01  6.96447704E+00
  17   17   17     O    8   --   6.68160491E+01  9.32536833E+00  5.20083851E-01  7.30694749E+00
  18   18   18     O    8   --   6.66723362E+01  9.32175924E+00  6.19193882E-01  7.30544346E+00
  19   19   19     O    8   --   7.32375493E+01  9.51869553E+00 -2.07400762E-01  7.45815713E+00
  20   20   20     O    8   --   7.02029133E+01  9.10637478E+00  9.24898972E-01  7.12506365E+00
  21   21   21     O    8   --   7.17952949E+01  9.17461069E+00 -2.76567028E+00  7.19085514E+00
  22   22   22     O    8   --   6.89299743E+01  8.98640812E+00 -1.50908715E-02  7.00057370E+00
  23   23   23     O    8   --   7.09556208E+01  9.07007431E+00 -1.32566674E+00  7.09296018E+00
  24   24   24     O    8   --   7.33171336E+01  9.23022252E+00 -2.17371268E+00  7.21158867E+00
  25   25   25     O    8   --   7.10143377E+01  9.15705763E+00  7.75969160E-01  7.15075013E+00
  26   26   26     O    8   --   7.32060555E+01  9.58959285E+00 -4.69054718E-01  7.45925076E+00
  27   27   27     O    8   --   6.80672756E+01  8.97232338E+00  3.04529282E-01  6.98363339E+00
  28   28   28     O    8   --   7.20907664E+01  9.18091143E+00 -3.29681901E-01  7.19689063E+00
  29   29   29     O    8   --   7.34430702E+01  9.19491231E+00 -3.67255874E-01  7.21055216E+00
  30   30   30     O    8   --   7.10382904E+01  9.07369784E+00 -1.69317527E+00  7.09206305E+00
  31   31   31     O    8   --   7.29391842E+01  9.37153715E+00  3.95487244E-01  7.37353555E+00
  32   32   32     O    8   --   7.34589703E+01  9.35954219E+00  4.06197409E-01  7.37348790E+00
  33   33   33     O    8   --   6.05731359E+01  8.97115252E+00 -3.22462869E-01  6.96552004E+00
  34   34   34     O    8   --   6.06203830E+01  8.97564463E+00 -1.17615917E+00  6.96561455E+00
  35   35   35     O    8   --   6.66454129E+01  9.31482457E+00  6.94615478E-01  7.30797023E+00
  36   36   36     O    8   --   6.66966297E+01  9.31588841E+00  6.11288844E-01  7.30810826E+00
  37   37   37     P    15  --   4.57492326E+01  1.22151197E+01 -3.52743319E-02  2.45986714E+00
  38   38   38     P    15  --   4.58608408E+01  1.24586766E+01 -5.20066424E-01  2.45987288E+00
  39   39   39     P    15  --   4.56632260E+01  1.22968541E+01 -2.51075543E-02  2.45390135E+00
  40   40   40     P    15  --   4.57409455E+01  1.22120661E+01  2.22459513E-01  2.45575478E+00
  41   41   41     Cr   24  --   5.27637757E+01  2.32817895E+01  2.68114708E+00  1.21033517E+01
  42   42   42     Cr   24  --   4.94050582E+01  2.16037792E+01 -1.64378852E+00  1.20688575E+01
  43   43   43     Cr   24  --   4.93727789E+01  2.16577269E+01 -3.04044643E-01  1.20658445E+01
  44   44   44     Cr   24  --   4.92851447E+01  2.18470167E+01 -3.05708108E-01  1.20683662E+01
  45   45   45     Ga   31  --   4.99867085E+01  2.86901713E+01  1.70716589E+00  1.10651652E+01
  46   46   46     Ga   31  --   4.50022763E+01  2.99782136E+01 -5.55822278E-02  1.09672753E+01
  47   47   47     Ga   31  --   4.99274813E+01  2.78972076E+01  7.97181534E-02  1.10634095E+01
  48   48   48     Ga   31  --   4.98994020E+01  3.01592312E+01  4.42044462E+00  1.10641674E+01
  49   49   49     Ru   44  --   7.93794457E+01  4.10910520E+01  1.63520462E+00  1.45111151E+01
  50   50   50     Ru   44  --   7.96669589E+01  4.10716465E+01  1.76779021E+00  1.45170145E+01
  51   51   51     Ru   44  --   8.33382251E+01  4.09572779E+01 -3.19081921E-01  1.45619438E+01
  52   52   52     Ru   44  --   8.31113573E+01  4.09885561E+01 -4.81332340E-01  1.45588180E+01
  53   53   53     Ru   44  --   8.30969744E+01  4.43967942E+01 -3.04914111E-01  1.46028167E+01
  54   54   54     Ru   44  --   8.27913599E+01  4.19081687E+01 -1.02199111E-01  1.46016318E+01
  55   55   55     Ru   44  --   7.95649324E+01  4.09112541E+01  1.39923683E+00  1.45148388E+01
  56   56   56     Ru   44  --   7.94021322E+01  4.10009171E+01  1.56694383E+00  1.45127146E+01
  57   57   57     Ru   44  --   8.31769905E+01  4.09866724E+01 -2.80577945E-01  1.45582257E+01
  58   58   58     Ru   44  --   8.32325198E+01  4.09908869E+01 -5.21209379E-01  1.45582618E+01
  59   59   59     Ru   44  --   8.27296671E+01  4.19501532E+01 -3.98079109E-01  1.46034225E+01
  60   60   60     Ru   44  --   8.28541910E+01  4.20186982E+01 -3.93128619E-01  1.46017298E+01
------------------------------------------------------------------------------------------------
  Sum                            4.08094164E+03  1.08367565E+03 -9.31499322E-12  5.36000004E+02
```

critic2 took 12.2 s, reading the grids included, with 16 threads (AMD EPYC).

The basins hold 536.000 of the cell's 536 valence electrons, and fill 604.73 of its 604.73 Å³. An atom's charge is the valence count that the calculation gives it, less the electrons N in its basin. Its radius is that of a sphere of the basin's volume.

The moments are sums of VASP's spin density in soft-edged spheres round the atoms, as large as can be without overlapping (radii Cr 0.85 Å, Ru 0.86 Å). They miss the spin between the spheres, so they can lie below VASP's projected moments.

| Site | Atoms | Fractional position | Valence | N | Charge (e) | Volume (Å³) | Radius (Å) | Moment in a sphere (μB) |
| --- | --- | --- | --- | --- | --- | --- | --- | --- |
| Cr1 | 1 | 0.876 0.492 0.129 | 14 | 12.103 | +1.897 | 7.82 | 1.23 | +2.39 |
| Cr2 | 1 | 0.871 0.494 0.629 | 14 | 12.069 | +1.931 | 7.32 | 1.20 | +2.35 |
| Cr3 | 1 | 0.370 0.494 0.129 | 14 | 12.066 | +1.934 | 7.32 | 1.20 | +2.36 |
| Cr4 | 1 | 0.630 0.506 0.872 | 14 | 12.068 | +1.932 | 7.30 | 1.20 | +2.35 |
| Ga1 | 1 | 0.122 0.509 0.872 | 13 | 11.065 | +1.935 | 7.41 | 1.21 | 0.00 |
| Ga2 | 1 | 0.131 0.506 0.371 | 13 | 10.967 | +2.033 | 6.67 | 1.17 | 0.00 |
| Ga3 | 1 | 0.378 0.491 0.630 | 13 | 11.063 | +1.937 | 7.40 | 1.21 | 0.00 |
| Ga4 | 1 | 0.623 0.509 0.372 | 13 | 11.064 | +1.936 | 7.39 | 1.21 | 0.00 |
| P1 | 1 | 0.037 0.164 0.532 | 5 | 2.460 | +2.540 | 6.78 | 1.17 | 0.00 |
| P2 | 1 | 0.965 0.836 0.467 | 5 | 2.460 | +2.540 | 6.80 | 1.18 | 0.00 |
| P3 | 1 | 0.536 0.164 0.032 | 5 | 2.454 | +2.546 | 6.77 | 1.17 | 0.00 |
| P4 | 1 | 0.463 0.837 0.968 | 5 | 2.456 | +2.544 | 6.78 | 1.17 | 0.00 |
| Ru1 | 1 | 0.977 0.177 0.029 | 16 | 14.511 | +1.489 | 11.76 | 1.41 | +0.02 |
| Ru2 | 1 | 0.023 0.823 0.972 | 16 | 14.517 | +1.483 | 11.81 | 1.41 | +0.03 |
| Ru3 | 1 | 0.814 0.823 0.197 | 16 | 14.562 | +1.438 | 12.35 | 1.43 | +0.01 |
| Ru4 | 1 | 0.185 0.177 0.803 | 16 | 14.559 | +1.441 | 12.32 | 1.43 | +0.01 |
| Ru5 | 1 | 0.824 0.862 0.672 | 16 | 14.603 | +1.397 | 12.31 | 1.43 | +0.60 |
| Ru6 | 1 | 0.177 0.138 0.327 | 16 | 14.602 | +1.398 | 12.27 | 1.43 | +0.59 |
| Ru7 | 1 | 0.478 0.176 0.530 | 16 | 14.515 | +1.485 | 11.79 | 1.41 | +0.01 |
| Ru8 | 1 | 0.522 0.824 0.471 | 16 | 14.513 | +1.487 | 11.77 | 1.41 | +0.01 |
| Ru9 | 1 | 0.314 0.823 0.697 | 16 | 14.558 | +1.442 | 12.33 | 1.43 | +0.01 |
| Ru10 | 1 | 0.685 0.177 0.303 | 16 | 14.558 | +1.442 | 12.33 | 1.43 | +0.02 |
| Ru11 | 1 | 0.323 0.862 0.173 | 16 | 14.603 | +1.397 | 12.26 | 1.43 | +0.59 |
| Ru12 | 1 | 0.677 0.138 0.828 | 16 | 14.602 | +1.398 | 12.28 | 1.43 | +0.60 |
| O1 | 1 | 0.001 0.348 0.522 | 6 | 7.463 | -1.463 | 10.92 | 1.38 | 0.00 |
| O2 | 1 | 0.232 0.355 0.276 | 6 | 7.154 | -1.154 | 10.52 | 1.36 | +0.08 |
| O3 | 1 | 0.113 0.430 0.718 | 6 | 7.198 | -1.198 | 10.69 | 1.37 | -0.01 |
| O4 | 1 | 0.721 0.265 0.442 | 6 | 7.002 | -1.002 | 10.23 | 1.35 | 0.00 |
| O5 | 1 | 0.952 0.238 0.208 | 6 | 7.093 | -1.093 | 10.51 | 1.36 | 0.00 |
| O6 | 1 | 0.372 0.433 0.468 | 6 | 7.232 | -1.232 | 11.02 | 1.38 | +0.01 |
| O7 | 1 | 0.769 0.644 0.726 | 6 | 7.124 | -1.124 | 10.40 | 1.35 | +0.09 |
| O8 | 1 | 0.003 0.651 0.476 | 6 | 7.458 | -1.458 | 10.89 | 1.38 | 0.00 |
| O9 | 1 | 0.280 0.734 0.558 | 6 | 7.001 | -1.001 | 10.23 | 1.35 | 0.00 |
| O10 | 1 | 0.884 0.570 0.284 | 6 | 7.204 | -1.204 | 10.67 | 1.37 | 0.00 |
| O11 | 1 | 0.630 0.567 0.535 | 6 | 7.222 | -1.222 | 10.95 | 1.38 | 0.00 |
| O12 | 1 | 0.048 0.762 0.792 | 6 | 7.093 | -1.093 | 10.52 | 1.36 | +0.01 |
| O13 | 1 | 0.873 0.089 0.644 | 6 | 7.373 | -1.373 | 10.86 | 1.37 | +0.04 |
| O14 | 1 | 0.129 0.910 0.355 | 6 | 7.376 | -1.376 | 10.81 | 1.37 | +0.03 |
| O15 | 1 | 0.933 0.078 0.894 | 6 | 6.966 | -0.966 | 8.98 | 1.29 | +0.01 |
| O16 | 1 | 0.066 0.923 0.106 | 6 | 6.965 | -0.965 | 8.97 | 1.29 | +0.01 |
| O17 | 1 | 0.785 0.908 0.372 | 6 | 7.307 | -1.307 | 9.90 | 1.33 | 0.00 |
| O18 | 1 | 0.216 0.091 0.628 | 6 | 7.305 | -1.305 | 9.88 | 1.33 | 0.00 |
| O19 | 1 | 0.498 0.347 0.023 | 6 | 7.458 | -1.458 | 10.85 | 1.37 | +0.01 |
| O20 | 1 | 0.731 0.356 0.775 | 6 | 7.125 | -1.125 | 10.40 | 1.35 | +0.09 |
| O21 | 1 | 0.612 0.431 0.218 | 6 | 7.191 | -1.191 | 10.64 | 1.36 | -0.01 |
| O22 | 1 | 0.220 0.266 0.942 | 6 | 7.001 | -1.001 | 10.21 | 1.35 | 0.00 |
| O23 | 1 | 0.453 0.237 0.709 | 6 | 7.093 | -1.093 | 10.51 | 1.36 | +0.01 |
| O24 | 1 | 0.869 0.434 0.966 | 6 | 7.212 | -1.212 | 10.86 | 1.37 | -0.01 |
| O25 | 1 | 0.267 0.645 0.226 | 6 | 7.151 | -1.151 | 10.52 | 1.36 | +0.07 |
| O26 | 1 | 0.499 0.653 0.978 | 6 | 7.459 | -1.459 | 10.85 | 1.37 | +0.01 |
| O27 | 1 | 0.782 0.730 0.059 | 6 | 6.984 | -0.984 | 10.09 | 1.34 | -0.02 |
| O28 | 1 | 0.387 0.570 0.783 | 6 | 7.197 | -1.197 | 10.68 | 1.37 | -0.01 |
| O29 | 1 | 0.129 0.566 0.035 | 6 | 7.211 | -1.211 | 10.88 | 1.37 | -0.01 |
| O30 | 1 | 0.547 0.762 0.292 | 6 | 7.092 | -1.092 | 10.53 | 1.36 | +0.01 |
| O31 | 1 | 0.372 0.089 0.145 | 6 | 7.373 | -1.373 | 10.81 | 1.37 | +0.04 |
| O32 | 1 | 0.629 0.910 0.857 | 6 | 7.373 | -1.373 | 10.89 | 1.37 | +0.04 |
| O33 | 1 | 0.434 0.077 0.394 | 6 | 6.965 | -0.965 | 8.98 | 1.29 | +0.01 |
| O34 | 1 | 0.567 0.922 0.606 | 6 | 6.966 | -0.966 | 8.98 | 1.29 | +0.01 |
| O35 | 1 | 0.284 0.910 0.872 | 6 | 7.308 | -1.308 | 9.88 | 1.33 | 0.00 |
| O36 | 1 | 0.715 0.091 0.128 | 6 | 7.308 | -1.308 | 9.88 | 1.33 | 0.00 |

For an error bar the charges were found again in r²SCAN+U with lighter settings: 500 eV, a 2×1×1 mesh, a grid of 100×128×150 points and no rVV10.

```
* Integrated atomic properties
# Integrable properties 1 to 4
# Id   cp   ncp   Name  Z   mult     Volume            Pop             Lap          electrons
  1    1    1      O    8   --   7.37244048E+01  9.46095825E+00 -1.88805925E+00  7.46046826E+00
  2    2    2      O    8   --   7.10354308E+01  9.12096711E+00 -5.53613337E-01  7.15094891E+00
  3    3    3      O    8   --   7.20520833E+01  9.18980320E+00  1.39791941E+00  7.19768953E+00
  4    4    4      O    8   --   6.90305235E+01  9.02693134E+00  5.27073755E-02  7.00118995E+00
  5    5    5      O    8   --   7.09554605E+01  9.06995471E+00  2.05965154E+00  7.09525336E+00
  6    6    6      O    8   --   7.42885959E+01  9.21720949E+00 -1.78917071E-01  7.23144492E+00
  7    7    7      O    8   --   7.01712315E+01  9.12005787E+00 -5.81026629E-04  7.11960232E+00
  8    8    8      O    8   --   7.35369694E+01  9.42140012E+00 -2.05943183E+00  7.45513923E+00
  9    9    9      O    8   --   6.90450644E+01  9.06875891E+00  2.87858667E-01  6.99987862E+00
  10   10   10     O    8   --   7.19540833E+01  9.17132534E+00 -1.00264448E+00  7.20386201E+00
  11   11   11     O    8   --   7.38201279E+01  9.23735077E+00  2.40636099E+00  7.22147683E+00
  12   12   12     O    8   --   7.10270137E+01  9.08867002E+00  2.67316679E+00  7.09516054E+00
  13   13   13     O    8   --   7.32277389E+01  9.34387064E+00  8.85124674E-01  7.37172200E+00
  14   14   14     O    8   --   7.29297373E+01  9.36676391E+00  6.07322944E-01  7.37413935E+00
  15   15   15     O    8   --   6.06504898E+01  8.98472725E+00  4.32339382E-01  6.96864333E+00
  16   16   16     O    8   --   6.06183248E+01  8.97384139E+00  4.32571168E-01  6.96703639E+00
  17   17   17     O    8   --   6.68476915E+01  9.29291689E+00 -1.37464730E+00  7.30897911E+00
  18   18   18     O    8   --   6.67089409E+01  9.28360776E+00 -1.36533661E+00  7.30751291E+00
  19   19   19     O    8   --   7.33138197E+01  9.43435907E+00 -1.91519614E+00  7.45618532E+00
  20   20   20     O    8   --   7.02246508E+01  9.11486766E+00 -2.38957345E-01  7.12194515E+00
  21   21   21     O    8   --   7.17422777E+01  9.19823824E+00  1.04600460E+00  7.19119334E+00
  22   22   22     O    8   --   6.89149530E+01  9.02875840E+00 -6.28460349E-02  6.99959674E+00
  23   23   23     O    8   --   7.09623552E+01  9.06038429E+00  1.68341378E+00  7.09515765E+00
  24   24   24     O    8   --   7.32798939E+01  9.21679085E+00  1.05759012E+00  7.21136476E+00
  25   25   25     O    8   --   7.10419336E+01  9.12265454E+00  1.18791637E-01  7.14892786E+00
  26   26   26     O    8   --   7.32773229E+01  9.44788962E+00 -1.71533814E+00  7.45745633E+00
  27   27   27     O    8   --   6.80651341E+01  8.97352302E+00  9.08431847E-01  6.98304853E+00
  28   28   28     O    8   --   7.20149458E+01  9.16622133E+00 -1.54240864E-01  7.19668939E+00
  29   29   29     O    8   --   7.34059313E+01  9.19701327E+00  2.98415996E+00  7.21037955E+00
  30   30   30     O    8   --   7.10406259E+01  9.06977277E+00  2.24551073E+00  7.09427765E+00
  31   31   31     O    8   --   7.29166038E+01  9.36596617E+00  4.07803954E-01  7.37248229E+00
  32   32   32     O    8   --   7.34304990E+01  9.35159034E+00  2.53640007E-01  7.37177296E+00
  33   33   33     O    8   --   6.06241045E+01  8.96737466E+00  4.41586646E-01  6.96789990E+00
  34   34   34     O    8   --   6.06713045E+01  9.00396612E+00  2.50404668E-01  6.96822243E+00
  35   35   35     O    8   --   6.66854235E+01  9.27985686E+00 -1.56895923E+00  7.31020675E+00
  36   36   36     O    8   --   6.67276667E+01  9.28361940E+00 -1.56743123E+00  7.30996767E+00
  37   37   37     P    15  --   4.57768408E+01  1.22996732E+01  1.83944658E+00  2.46658445E+00
  38   38   38     P    15  --   4.59329335E+01  1.23698386E+01  1.73374498E+00  2.46875041E+00
  39   39   39     P    15  --   4.56862891E+01  1.23013297E+01  1.67725670E+00  2.46023089E+00
  40   40   40     P    15  --   4.57739847E+01  1.23728532E+01  1.71601983E+00  2.46260780E+00
  41   41   41     Cr   24  --   5.27927954E+01  2.12451997E+01 -6.93371659E-01  1.21042507E+01
  42   42   42     Cr   24  --   4.94102233E+01  2.15533204E+01 -7.00694765E-01  1.20726009E+01
  43   43   43     Cr   24  --   4.93765317E+01  2.16357785E+01 -5.18883234E-01  1.20691330E+01
  44   44   44     Cr   24  --   4.92915346E+01  2.23775113E+01 -7.04373382E-01  1.20714852E+01
  45   45   45     Ga   31  --   5.01438205E+01  3.04687477E+01 -4.39186836E+00  1.10689020E+01
  46   46   46     Ga   31  --   4.51161053E+01  2.90463593E+01  4.98237818E-01  1.09707548E+01
  47   47   47     Ga   31  --   5.00859762E+01  2.82321064E+01  2.52643754E-01  1.10670707E+01
  48   48   48     Ga   31  --   5.00463178E+01  2.92897000E+01 -3.71482411E+00  1.10676640E+01
  49   49   49     Ru   44  --   7.92940549E+01  4.08799749E+01 -2.10872422E+00  1.45059286E+01
  50   50   50     Ru   44  --   7.95876358E+01  4.09707349E+01 -2.61194247E+00  1.45125824E+01
  51   51   51     Ru   44  --   8.32463624E+01  4.08583421E+01  9.96278548E-01  1.45568236E+01
  52   52   52     Ru   44  --   8.30096909E+01  4.08145741E+01  1.39325284E+00  1.45524706E+01
  53   53   53     Ru   44  --   8.30767803E+01  4.09920201E+01 -2.48373030E-01  1.46008137E+01
  54   54   54     Ru   44  --   8.27725053E+01  4.10609308E+01 -2.45571861E-01  1.46001225E+01
  55   55   55     Ru   44  --   7.94840060E+01  4.08738798E+01 -1.57532274E+00  1.45100762E+01
  56   56   56     Ru   44  --   7.93168371E+01  4.09111634E+01 -2.19138427E+00  1.45075483E+01
  57   57   57     Ru   44  --   8.30764906E+01  4.08236013E+01  1.46607238E+00  1.45522000E+01
  58   58   58     Ru   44  --   8.31331271E+01  4.08115747E+01  1.42496896E+00  1.45519247E+01
  59   59   59     Ru   44  --   8.27088163E+01  4.10380157E+01 -1.03601353E-01  1.46024089E+01
  60   60   60     Ru   44  --   8.28386203E+01  4.10585159E+01 -1.75147979E-01  1.46001432E+01
------------------------------------------------------------------------------------------------
  Sum                            4.08094164E+03  1.07500771E+03  4.86144458E-12  5.35999999E+02
```

critic2 took 6.3 s, reading the grids included, with 16 threads (AMD EPYC).

Then they were found with those settings in the hybrid HSE06, with no U.

```
       N       E                     dE             d eps       ncg     rms          rms(c)
DAV:   1    -0.555802217989E+03   -0.55580E+03   -0.85951E+00  4016   0.171E+01    0.297E+00
DAV:   2    -0.555993985044E+03   -0.19177E+00   -0.15842E+00  4264   0.836E+00    0.320E+00
DAV:   3    -0.555991405235E+03    0.25798E-02   -0.28877E-01  4704   0.281E+00    0.309E+00
DAV:   4    -0.555986996259E+03    0.44090E-02   -0.60456E-02  4160   0.101E+00    0.256E+00
DAV:   5    -0.555985363976E+03    0.16323E-02   -0.20503E-02  3632   0.704E-01    0.205E+00
DAV:   6    -0.555984625304E+03    0.73867E-03   -0.51032E-03  2088   0.465E-01    0.157E+00
DAV:   7    -0.555984175261E+03    0.45004E-03   -0.25995E-03  1816   0.456E-01    0.119E+00
DAV:   8    -0.555983984580E+03    0.19068E-03   -0.18749E-03  1616   0.442E-01    0.900E-01
DAV:   9    -0.555983965156E+03    0.19424E-04   -0.17033E-03  1600   0.445E-01    0.683E-01
DAV:  10    -0.555984051153E+03   -0.85997E-04   -0.17714E-03  1592   0.425E-01    0.534E-01
DAV:  11    -0.555984164208E+03   -0.11305E-03   -0.14332E-03  1552   0.412E-01    0.409E-01
DAV:  12    -0.555984284943E+03   -0.12074E-03   -0.12767E-03  1552   0.383E-01    0.315E-01
DAV:  13    -0.555984399365E+03   -0.11442E-03   -0.11148E-03  1504   0.369E-01    0.245E-01
DAV:  14    -0.555984503773E+03   -0.10441E-03   -0.96812E-04  1504   0.332E-01
   1 F= -.55598450E+03 E0= -.55598450E+03  d E =-.960681E-19  mag=    16.0000
```

```
* Integrated atomic properties
# Integrable properties 1 to 4
# Id   cp   ncp   Name  Z   mult     Volume            Pop             Lap          electrons
  1    1    1      O    8   --   7.37353820E+01  9.46255587E+00 -1.87298008E+00  7.46219274E+00
  2    2    2      O    8   --   7.10160263E+01  9.12738860E+00 -5.43672128E-01  7.15724583E+00
  3    3    3      O    8   --   7.22011664E+01  9.19926994E+00  1.73740908E+00  7.20696970E+00
  4    4    4      O    8   --   6.91781403E+01  9.03739914E+00 -1.33816811E-03  7.01150943E+00
  5    5    5      O    8   --   7.09611937E+01  9.08325216E+00  2.02419910E+00  7.10826119E+00
  6    6    6      O    8   --   7.45643509E+01  9.23036186E+00 -3.23544349E-01  7.24442345E+00
  7    7    7      O    8   --   7.00641311E+01  9.12279962E+00  4.03329732E-03  7.12230283E+00
  8    8    8      O    8   --   7.35577198E+01  9.42260747E+00 -1.99408938E+00  7.45649374E+00
  9    9    9      O    8   --   6.91982760E+01  9.07957738E+00  2.33116691E-01  7.01057763E+00
  10   10   10     O    8   --   7.20654541E+01  9.17923082E+00 -1.03988893E+00  7.21155927E+00
  11   11   11     O    8   --   7.39611424E+01  9.24710083E+00  2.18029428E+00  7.23107707E+00
  12   12   12     O    8   --   7.12024945E+01  9.10544170E+00  2.60543009E+00  7.11168046E+00
  13   13   13     O    8   --   7.33026521E+01  9.35004846E+00  8.63837714E-01  7.37791688E+00
  14   14   14     O    8   --   7.30082942E+01  9.37325531E+00  5.76199603E-01  7.38063058E+00
  15   15   15     O    8   --   6.07228970E+01  8.99849249E+00  3.83294119E-01  6.98218239E+00
  16   16   16     O    8   --   6.06845752E+01  8.98734755E+00  3.78379065E-01  6.98030169E+00
  17   17   17     O    8   --   6.69376845E+01  9.30183131E+00 -1.30002580E+00  7.31774305E+00
  18   18   18     O    8   --   6.68001456E+01  9.29267477E+00 -1.28851077E+00  7.31641304E+00
  19   19   19     O    8   --   7.32234923E+01  9.43343597E+00 -1.90105504E+00  7.45531351E+00
  20   20   20     O    8   --   7.01181528E+01  9.11764691E+00 -2.07709373E-01  7.12466914E+00
  21   21   21     O    8   --   7.17393567E+01  9.20308870E+00  1.26743195E+00  7.19586167E+00
  22   22   22     O    8   --   6.90662720E+01  9.03926705E+00 -1.25596216E-01  7.00992583E+00
  23   23   23     O    8   --   7.11328505E+01  9.07726534E+00  1.63812461E+00  7.11174631E+00
  24   24   24     O    8   --   7.32742055E+01  9.22194501E+00  1.05786406E+00  7.21632995E+00
  25   25   25     O    8   --   7.10774605E+01  9.12963905E+00  1.28847753E-01  7.15580669E+00
  26   26   26     O    8   --   7.31776259E+01  9.44680903E+00 -1.71899342E+00  7.45644123E+00
  27   27   27     O    8   --   6.80777747E+01  8.97971687E+00  8.55354189E-01  6.98912493E+00
  28   28   28     O    8   --   7.21665395E+01  9.17557451E+00 -5.87285577E-02  7.20586745E+00
  29   29   29     O    8   --   7.33852019E+01  9.20210017E+00  2.71242510E+00  7.21523209E+00
  30   30   30     O    8   --   7.12096112E+01  9.08655154E+00  2.19942095E+00  7.11078424E+00
  31   31   31     O    8   --   7.29916611E+01  9.37212443E+00  3.98213346E-01  7.37861659E+00
  32   32   32     O    8   --   7.35173623E+01  9.35788019E+00  2.28852867E-01  7.37807150E+00
  33   33   33     O    8   --   6.06927340E+01  8.98102973E+00  3.92752444E-01  6.98132127E+00
  34   34   34     O    8   --   6.07430125E+01  9.01754731E+00  2.12016477E-01  6.98162994E+00
  35   35   35     O    8   --   6.67755514E+01  9.28861579E+00 -1.47970039E+00  7.31880840E+00
  36   36   36     O    8   --   6.68240354E+01  9.29261177E+00 -1.47695594E+00  7.31877540E+00
  37   37   37     P    15  --   4.52599891E+01  1.22817292E+01  1.82565339E+00  2.44877678E+00
  38   38   38     P    15  --   4.53984114E+01  1.23509604E+01  1.73064812E+00  2.45007047E+00
  39   39   39     P    15  --   4.51680171E+01  1.22832286E+01  1.69165820E+00  2.44230461E+00
  40   40   40     P    15  --   4.52544968E+01  1.23547517E+01  1.71464956E+00  2.44466181E+00
  41   41   41     Cr   24  --   5.30449061E+01  2.12470192E+01 -6.59376538E-01  1.21060282E+01
  42   42   42     Cr   24  --   4.97197937E+01  2.15601629E+01 -6.82407096E-01  1.20793236E+01
  43   43   43     Cr   24  --   4.96879518E+01  2.16422310E+01 -5.16270391E-01  1.20754092E+01
  44   44   44     Cr   24  --   4.96015613E+01  2.23843964E+01 -6.97769973E-01  1.20780107E+01
  45   45   45     Ga   31  --   4.95217101E+01  3.04393182E+01 -4.45015865E+00  1.10404180E+01
  46   46   46     Ga   31  --   4.47776760E+01  2.90312271E+01  5.26048580E-01  1.09561891E+01
  47   47   47     Ga   31  --   4.94662272E+01  2.82034401E+01  2.96869812E-01  1.10392910E+01
  48   48   48     Ga   31  --   4.94177962E+01  2.92605490E+01 -3.70429283E+00  1.10393828E+01
  49   49   49     Ru   44  --   7.92816008E+01  4.08651373E+01 -2.04673387E+00  1.44910463E+01
  50   50   50     Ru   44  --   7.95595873E+01  4.09547570E+01 -2.55103235E+00  1.44966155E+01
  51   51   51     Ru   44  --   8.31873162E+01  4.08425076E+01  9.81288119E-01  1.45409550E+01
  52   52   52     Ru   44  --   8.29476308E+01  4.07993619E+01  1.35380567E+00  1.45372937E+01
  53   53   53     Ru   44  --   8.33358667E+01  4.09854175E+01 -2.42978052E-01  1.45945226E+01
  54   54   54     Ru   44  --   8.30400391E+01  4.10549812E+01 -2.38102208E-01  1.45943235E+01
  55   55   55     Ru   44  --   7.94631678E+01  4.08591458E+01 -1.52151480E+00  1.44953301E+01
  56   56   56     Ru   44  --   7.92969390E+01  4.08962405E+01 -2.12111738E+00  1.44925682E+01
  57   57   57     Ru   44  --   8.30106605E+01  4.08079410E+01  1.42681802E+00  1.45366314E+01
  58   58   58     Ru   44  --   8.30674840E+01  4.07957029E+01  1.37597695E+00  1.45360735E+01
  59   59   59     Ru   44  --   8.29723987E+01  4.10320121E+01 -8.11694003E-02  1.45964415E+01
  60   60   60     Ru   44  --   8.31057846E+01  4.10525089E+01 -1.55201119E-01  1.45945245E+01
------------------------------------------------------------------------------------------------
  Sum                            4.08094164E+03  1.07500821E+03 -2.84217094E-12  5.35999999E+02
```

The error bar is the root of the sum of the squares of the two changes in each element's mean. It covers the settings and the choice between these two functionals, and not the choice of how to divide space.

| Element | First run (e) | Lighter settings (e) | HSE06 (e) | ± |
| --- | --- | --- | --- | --- |
| Cr | +1.923 | +1.921 | +1.915 | 0.006 |
| Ga | +1.960 | +1.956 | +1.981 | 0.025 |
| P | +2.543 | +2.535 | +2.554 | 0.019 |
| Ru | +1.441 | +1.446 | +1.458 | 0.013 |
| O | -1.194 | -1.194 | -1.203 | 0.008 |

Hirshfeld's rule divides space otherwise. It shares the density at each point among the atoms in proportion to their free, neutral densities, and usually gives smaller charges. Here it was applied to the smooth valence density of the first run.

```
* Integrated atomic properties
# Integrable properties 1 to 4
# Id   cp   ncp   Name  Z   mult     Volume            Pop             Lap          electrons
  1    1    1      O    8   --   4.65088003E+01  8.30679121E+00 -2.69368517E+00  6.24089595E+00
  2    2    2      O    8   --   4.81521863E+01  8.35708744E+00 -2.06985955E+00  6.33861848E+00
  3    3    3      O    8   --   4.82334119E+01  8.29830510E+00 -2.26274217E+00  6.31526462E+00
  4    4    4      O    8   --   4.91612532E+01  8.24700249E+00 -2.02250779E+00  6.26774637E+00
  5    5    5      O    8   --   4.89846133E+01  8.28788508E+00 -2.14231109E+00  6.30834031E+00
  6    6    6      O    8   --   4.84336260E+01  8.30458431E+00 -2.34510774E+00  6.30303028E+00
  7    7    7      O    8   --   4.83409291E+01  8.34362080E+00 -1.98893891E+00  6.36312106E+00
  8    8    8      O    8   --   4.63890622E+01  8.24012071E+00 -2.69288748E+00  6.23763932E+00
  9    9    9      O    8   --   4.92034149E+01  8.24963204E+00 -2.02238360E+00  6.26822136E+00
  10   10   10     O    8   --   4.81429874E+01  8.32457680E+00 -2.26524745E+00  6.32161734E+00
  11   11   11     O    8   --   4.86671036E+01  8.32303959E+00 -2.28983468E+00  6.32218932E+00
  12   12   12     O    8   --   4.86506750E+01  8.28296305E+00 -2.18538365E+00  6.28672628E+00
  13   13   13     O    8   --   4.80156726E+01  8.25494764E+00 -2.55979775E+00  6.23960158E+00
  14   14   14     O    8   --   4.78310722E+01  8.23740523E+00 -2.56170143E+00  6.23935432E+00
  15   15   15     O    8   --   4.47315113E+01  8.26049762E+00 -2.00250782E+00  6.24425130E+00
  16   16   16     O    8   --   4.47344237E+01  8.24489254E+00 -2.00025558E+00  6.24382567E+00
  17   17   17     O    8   --   4.47123086E+01  8.24623235E+00 -2.61633485E+00  6.22299856E+00
  18   18   18     O    8   --   4.46841454E+01  8.24507152E+00 -2.61165720E+00  6.22397696E+00
  19   19   19     O    8   --   4.66763652E+01  8.33160155E+00 -2.63686104E+00  6.26484872E+00
  20   20   20     O    8   --   4.83397180E+01  8.34249120E+00 -1.99111713E+00  6.36356975E+00
  21   21   21     O    8   --   4.84762157E+01  8.32018512E+00 -2.20802504E+00  6.33655678E+00
  22   22   22     O    8   --   4.91123974E+01  8.25513745E+00 -2.02254278E+00  6.26706146E+00
  23   23   23     O    8   --   4.86049845E+01  8.26562768E+00 -2.18456224E+00  6.28726294E+00
  24   24   24     O    8   --   4.88625627E+01  8.36413239E+00 -2.23063701E+00  6.34580194E+00
  25   25   25     O    8   --   4.80750914E+01  8.34449833E+00 -2.06719262E+00  6.33600824E+00
  26   26   26     O    8   --   4.66722922E+01  8.40136975E+00 -2.64440719E+00  6.26479556E+00
  27   27   27     O    8   --   4.91936216E+01  8.27208386E+00 -1.94766115E+00  6.28372477E+00
  28   28   28     O    8   --   4.81988447E+01  8.29979682E+00 -2.26406712E+00  6.31332305E+00
  29   29   29     O    8   --   4.89013972E+01  8.32723796E+00 -2.23238497E+00  6.34282806E+00
  30   30   30     O    8   --   4.86713244E+01  8.26994489E+00 -2.18234025E+00  6.28710732E+00
  31   31   31     O    8   --   4.78255159E+01  8.24392506E+00 -2.56128233E+00  6.23868851E+00
  32   32   32     O    8   --   4.80954758E+01  8.23202759E+00 -2.56154764E+00  6.23871872E+00
  33   33   33     O    8   --   4.47339187E+01  8.24999685E+00 -2.00156952E+00  6.24425478E+00
  34   34   34     O    8   --   4.47359863E+01  8.25388325E+00 -2.00301214E+00  6.24372390E+00
  35   35   35     O    8   --   4.46192139E+01  8.23392968E+00 -2.61758707E+00  6.22223652E+00
  36   36   36     O    8   --   4.46538792E+01  8.23606762E+00 -2.61654791E+00  6.22354161E+00
  37   37   37     P    15  --   8.82261638E+01  1.44299518E+01  4.88070592E+00  4.70687818E+00
  38   38   38     P    15  --   8.83322639E+01  1.46702315E+01  4.87629684E+00  4.70385428E+00
  39   39   39     P    15  --   8.81739349E+01  1.45185084E+01  4.88163669E+00  4.70853876E+00
  40   40   40     P    15  --   8.82749529E+01  1.44328433E+01  4.87557990E+00  4.70968565E+00
  41   41   41     Cr   24  --   9.13523021E+01  2.46248909E+01  3.53322692E+00  1.34351356E+01
  42   42   42     Cr   24  --   9.00805487E+01  2.29704858E+01  3.60583316E+00  1.34231385E+01
  43   43   43     Cr   24  --   9.01019036E+01  2.30249154E+01  3.61178275E+00  1.34208841E+01
  44   44   44     Cr   24  --   8.99571384E+01  2.32165354E+01  3.59744806E+00  1.34271295E+01
  45   45   45     Ga   31  --   9.26328294E+01  3.01986210E+01  3.83753127E+00  1.25880012E+01
  46   46   46     Ga   31  --   9.05900161E+01  3.15625260E+01  3.94629699E+00  1.25684325E+01
  47   47   47     Ga   31  --   9.25654627E+01  2.94054738E+01  3.85442546E+00  1.25842667E+01
  48   48   48     Ga   31  --   9.26534952E+01  3.16705084E+01  3.82650540E+00  1.25894671E+01
  49   49   49     Ru   44  --   1.04659639E+02  4.21727507E+01  2.94297718E+00  1.55921185E+01
  50   50   50     Ru   44  --   1.04794721E+02  4.21478353E+01  2.93517883E+00  1.55925544E+01
  51   51   51     Ru   44  --   1.07750894E+02  4.19924803E+01  2.86723130E+00  1.55959410E+01
  52   52   52     Ru   44  --   1.07628996E+02  4.20260963E+01  2.87165670E+00  1.55946857E+01
  53   53   53     Ru   44  --   1.10290217E+02  4.53741309E+01  2.43243199E+00  1.55731320E+01
  54   54   54     Ru   44  --   1.09994392E+02  4.28877851E+01  2.43590371E+00  1.55738925E+01
  55   55   55     Ru   44  --   1.04732555E+02  4.19900302E+01  2.94317855E+00  1.55918187E+01
  56   56   56     Ru   44  --   1.04636763E+02  4.20812217E+01  2.94310494E+00  1.55915086E+01
  57   57   57     Ru   44  --   1.07703194E+02  4.20237331E+01  2.86903756E+00  1.55936135E+01
  58   58   58     Ru   44  --   1.07851727E+02  4.20280548E+01  2.86709199E+00  1.55945023E+01
  59   59   59     Ru   44  --   1.09823415E+02  4.29288283E+01  2.43733075E+00  1.55747306E+01
  60   60   60     Ru   44  --   1.10108111E+02  4.29986162E+01  2.43409621E+00  1.55746221E+01
------------------------------------------------------------------------------------------------
  Sum                            4.08094164E+03  1.08367565E+03  2.73310707E-10  5.36000004E+02
```

critic2 took 23.1 s, reading the grids included, with 16 threads (AMD EPYC).

| Element | Valence | Mean N | Hirshfeld charge (e) | Bader charge (e) |
| --- | --- | --- | --- | --- |
| Cr | 14 | 13.427 | +0.573 | +1.923 |
| Ga | 13 | 12.583 | +0.417 | +1.960 |
| P | 5 | 4.707 | +0.293 | +2.543 |
| Ru | 16 | 15.587 | +0.413 | +1.441 |
| O | 6 | 6.280 | -0.280 | -1.194 |

The nominal charges are oxidation states that were assumed with the composition, and not calculated, so they need not be this structure's. Against them the mean Bader charges are Cr +1.92 for +3 (64%), Ga +1.96 for +3 (65%), P +2.54 for +3 (85%), Ru +1.44 for +3 (48%) and O -1.19 for -2 (60%).

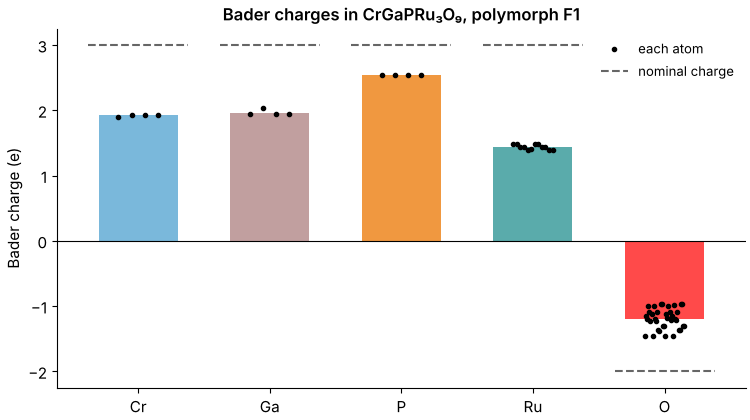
Ordering F1-5 (P1). The Bader charge of each atom (dots) and each element's mean (bars), with the assumed nominal charges (dashed).

Neighbours are pairs with no third atom in the sphere that they span, and within 1.2 times either atom's nearest distance, with each distance scaled by the two covalent radii. A contact with under a fifth of the density of the densest one between the same elements is left out, as is one whose line dips twice. Along each pair's straight line the density of all electrons was interpolated, and its least value found. That lies close to the bond critical point of an unbent bond. It is low where closed shells touch, and higher where electrons are shared. Its place divides the distance into two radii.

| Pair | Distance (Å) | In the cell | Least density (e/Å³) | First radius (Å) | Second radius (Å) |
| --- | --- | --- | --- | --- | --- |
| P4–O26 | 1.546 | 1 | 1.445 | 0.62 | 0.93 |
| P3–O19 | 1.547 | 1 | 1.442 | 0.62 | 0.93 |
| P1–O1 | 1.550 | 1 | 1.429 | 0.62 | 0.93 |
| P2–O8 | 1.556 | 1 | 1.411 | 0.62 | 0.93 |
| P2–O14 | 1.564 | 1 | 1.416 | 0.63 | 0.94 |
| P3–O31 | 1.566 | 1 | 1.410 | 0.63 | 0.94 |
| P4–O32 | 1.567 | 1 | 1.406 | 0.63 | 0.94 |
| P1–O13 | 1.568 | 1 | 1.406 | 0.63 | 0.94 |
| P4–O35 | 1.676 | 1 | 1.125 | 0.67 | 1.01 |
| P3–O36 | 1.677 | 1 | 1.122 | 0.67 | 1.01 |
| P2–O17 | 1.678 | 1 | 1.121 | 0.67 | 1.01 |
| P1–O18 | 1.680 | 1 | 1.116 | 0.67 | 1.01 |
| P1–Ru6 | 2.262 | 1 | 0.792 | 1.15 | 1.11 |
| P4–Ru11 | 2.262 | 1 | 0.793 | 1.15 | 1.11 |
| P3–Ru12 | 2.267 | 1 | 0.787 | 1.16 | 1.11 |
| P2–Ru5 | 2.268 | 1 | 0.785 | 1.16 | 1.11 |
| Ru6–O2 | 1.903 | 1 | 0.977 | 0.99 | 0.91 |
| Ru11–O25 | 1.906 | 1 | 0.970 | 0.99 | 0.91 |
| Ru5–O7 | 1.908 | 1 | 0.966 | 0.99 | 0.92 |
| Ru12–O20 | 1.909 | 1 | 0.960 | 0.99 | 0.92 |
| Ru9–O9 | 1.963 | 1 | 0.881 | 1.02 | 0.94 |
| Ru4–O22 | 1.964 | 1 | 0.878 | 1.02 | 0.94 |
| Ru10–O4 | 1.964 | 1 | 0.878 | 1.02 | 0.94 |
| Ru1–O22 | 1.974 | 1 | 0.843 | 1.03 | 0.95 |
| Ru3–O27 | 1.975 | 1 | 0.853 | 1.03 | 0.95 |
| Ru7–O4 | 1.975 | 1 | 0.839 | 1.03 | 0.95 |
| Ru8–O9 | 1.975 | 1 | 0.841 | 1.03 | 0.95 |
| Ru2–O27 | 1.978 | 1 | 0.834 | 1.03 | 0.95 |
| Ru12–O15 | 1.992 | 1 | 0.795 | 1.02 | 0.98 |
| Ru5–O34 | 1.993 | 1 | 0.793 | 1.02 | 0.98 |
| Ru11–O16 | 1.995 | 1 | 0.789 | 1.02 | 0.98 |
| Ru6–O33 | 1.997 | 1 | 0.785 | 1.02 | 0.98 |
| Ru11–O31 | 2.009 | 1 | 0.715 | 1.02 | 0.98 |
| Ru2–O16 | 2.010 | 1 | 0.774 | 1.05 | 0.96 |
| Ru8–O34 | 2.010 | 1 | 0.773 | 1.05 | 0.96 |
| Ru1–O15 | 2.011 | 1 | 0.772 | 1.05 | 0.97 |
| Ru12–O32 | 2.012 | 1 | 0.708 | 1.03 | 0.99 |
| Ru6–O14 | 2.014 | 1 | 0.704 | 1.03 | 0.99 |
| Ru7–O33 | 2.014 | 1 | 0.765 | 1.05 | 0.97 |
| Ru5–O13 | 2.015 | 1 | 0.704 | 1.03 | 0.99 |
| Ru3–O30 | 2.047 | 1 | 0.696 | 1.04 | 1.00 |
| Ru4–O23 | 2.048 | 1 | 0.693 | 1.04 | 1.00 |
| Ru9–O12 | 2.048 | 1 | 0.694 | 1.04 | 1.00 |
| Ru10–O5 | 2.051 | 1 | 0.690 | 1.05 | 1.00 |
| Ru10–O33 | 2.076 | 1 | 0.629 | 1.06 | 1.02 |
| Ru4–O15 | 2.077 | 1 | 0.626 | 1.06 | 1.02 |
| Ru9–O34 | 2.079 | 1 | 0.622 | 1.06 | 1.02 |
| Ru3–O16 | 2.082 | 1 | 0.619 | 1.06 | 1.02 |
| Ru4–O3 | 2.096 | 1 | 0.613 | 1.07 | 1.03 |
| Ru3–O10 | 2.097 | 1 | 0.617 | 1.07 | 1.03 |
| Ru9–O28 | 2.097 | 1 | 0.612 | 1.07 | 1.03 |
| Ru12–O23 | 2.097 | 1 | 0.616 | 1.07 | 1.03 |
| Ru6–O5 | 2.100 | 1 | 0.612 | 1.07 | 1.03 |
| Ru7–O18 | 2.100 | 1 | 0.582 | 1.07 | 1.03 |
| Ru8–O33 | 2.100 | 1 | 0.586 | 1.07 | 1.03 |
| Ru11–O30 | 2.101 | 1 | 0.610 | 1.07 | 1.03 |
| Ru1–O36 | 2.102 | 1 | 0.580 | 1.07 | 1.03 |
| Ru7–O34 | 2.102 | 1 | 0.583 | 1.07 | 1.03 |
| Ru10–O21 | 2.102 | 1 | 0.606 | 1.07 | 1.03 |
| Ru1–O16 | 2.103 | 1 | 0.581 | 1.07 | 1.03 |
| Ru2–O35 | 2.103 | 1 | 0.578 | 1.07 | 1.03 |
| Ru5–O12 | 2.104 | 1 | 0.605 | 1.07 | 1.03 |
| Ru8–O17 | 2.104 | 1 | 0.576 | 1.07 | 1.03 |
| Ru1–O5 | 2.106 | 1 | 0.603 | 1.07 | 1.03 |
| Ru2–O15 | 2.107 | 1 | 0.576 | 1.07 | 1.03 |
| Ru8–O30 | 2.107 | 1 | 0.600 | 1.07 | 1.03 |
| Ru7–O23 | 2.109 | 1 | 0.598 | 1.08 | 1.03 |
| Ru2–O12 | 2.111 | 1 | 0.595 | 1.08 | 1.03 |
| Ru7–O6 | 2.135 | 1 | 0.551 | 1.07 | 1.07 |
| Ru8–O11 | 2.136 | 1 | 0.549 | 1.07 | 1.07 |
| Ru1–O24 | 2.139 | 1 | 0.548 | 1.07 | 1.07 |
| Ru2–O29 | 2.139 | 1 | 0.548 | 1.07 | 1.07 |
| Ru3–O17 | 2.182 | 1 | 0.467 | 1.09 | 1.09 |
| Ru4–O18 | 2.189 | 1 | 0.461 | 1.09 | 1.09 |
| Ru9–O35 | 2.189 | 1 | 0.461 | 1.09 | 1.09 |
| Ru10–O36 | 2.190 | 1 | 0.460 | 1.09 | 1.09 |
| Ru4–O35 | 2.210 | 1 | 0.426 | 1.10 | 1.10 |
| Ru3–O36 | 2.215 | 1 | 0.423 | 1.11 | 1.11 |
| Ru9–O18 | 2.216 | 1 | 0.422 | 1.11 | 1.11 |
| Ru10–O17 | 2.222 | 1 | 0.414 | 1.11 | 1.11 |
| Ru11–O14 | 2.245 | 1 | 0.380 | 1.14 | 1.10 |
| Ru6–O31 | 2.249 | 1 | 0.377 | 1.15 | 1.10 |
| Ru12–O13 | 2.256 | 1 | 0.370 | 1.15 | 1.11 |
| Ru5–O32 | 2.263 | 1 | 0.364 | 1.15 | 1.11 |
| Cr2–O7 | 1.871 | 1 | 0.807 | 0.92 | 0.95 |
| Cr4–O20 | 1.873 | 1 | 0.803 | 0.92 | 0.96 |
| Cr2–O20 | 1.875 | 1 | 0.774 | 0.92 | 0.96 |
| Cr4–O7 | 1.876 | 1 | 0.769 | 0.92 | 0.96 |
| Cr3–O2 | 1.881 | 1 | 0.766 | 0.92 | 0.96 |
| Cr3–O25 | 1.881 | 1 | 0.787 | 0.92 | 0.96 |
| Cr3–O19 | 1.948 | 1 | 0.594 | 0.95 | 0.99 |
| Cr4–O26 | 1.950 | 1 | 0.590 | 0.96 | 0.99 |
| Cr2–O1 | 1.952 | 1 | 0.588 | 0.96 | 1.00 |
| Cr4–O19 | 1.964 | 1 | 0.580 | 0.94 | 1.02 |
| Cr3–O26 | 1.965 | 1 | 0.579 | 0.94 | 1.02 |
| Cr2–O8 | 1.970 | 1 | 0.572 | 0.95 | 1.02 |
| Cr1–O27 | 1.977 | 1 | 0.626 | 0.95 | 1.03 |
| Cr1–O24 | 1.982 | 1 | 0.611 | 0.95 | 1.03 |
| Cr1–O10 | 1.994 | 1 | 0.594 | 0.96 | 1.04 |
| Cr1–O29 | 2.002 | 1 | 0.579 | 0.96 | 1.04 |
| Cr1–O21 | 2.016 | 1 | 0.555 | 0.97 | 1.05 |
| Cr3–O21 | 2.018 | 1 | 0.536 | 0.97 | 1.05 |
| Cr2–O3 | 2.020 | 1 | 0.532 | 0.97 | 1.05 |
| Cr4–O28 | 2.024 | 1 | 0.525 | 0.97 | 1.05 |
| Cr4–O24 | 2.025 | 1 | 0.526 | 0.97 | 1.05 |
| Cr2–O11 | 2.032 | 1 | 0.516 | 0.98 | 1.06 |
| Cr3–O29 | 2.033 | 1 | 0.515 | 0.98 | 1.06 |
| Cr1–O5 | 2.099 | 1 | 0.442 | 1.01 | 1.09 |
| Ga2–O25 | 1.861 | 1 | 0.784 | 0.89 | 0.97 |
| Ga2–O2 | 1.867 | 1 | 0.791 | 0.90 | 0.97 |
| Ga2–O8 | 1.924 | 1 | 0.647 | 0.92 | 1.00 |
| Ga2–O1 | 1.959 | 1 | 0.609 | 0.94 | 1.02 |
| Ga3–O6 | 1.960 | 1 | 0.649 | 0.94 | 1.02 |
| Ga4–O11 | 1.974 | 1 | 0.627 | 0.95 | 1.03 |
| Ga1–O29 | 1.976 | 1 | 0.625 | 0.95 | 1.03 |
| Ga3–O28 | 1.991 | 1 | 0.607 | 0.96 | 1.04 |
| Ga1–O3 | 1.995 | 1 | 0.600 | 0.96 | 1.04 |
| Ga4–O10 | 1.998 | 1 | 0.594 | 0.96 | 1.04 |
| Ga4–O21 | 1.999 | 1 | 0.594 | 0.96 | 1.04 |
| Ga4–O6 | 2.001 | 1 | 0.590 | 0.96 | 1.04 |
| Ga1–O24 | 2.003 | 1 | 0.587 | 0.96 | 1.04 |
| Ga3–O11 | 2.004 | 1 | 0.586 | 0.96 | 1.04 |
| Ga1–O28 | 2.020 | 1 | 0.565 | 0.97 | 1.05 |
| Ga3–O3 | 2.022 | 1 | 0.563 | 0.97 | 1.05 |
| Ga1–O22 | 2.025 | 1 | 0.562 | 0.97 | 1.05 |
| Ga4–O4 | 2.027 | 1 | 0.560 | 0.97 | 1.05 |
| Ga3–O9 | 2.032 | 1 | 0.553 | 0.98 | 1.06 |
| Ga2–O10 | 2.042 | 1 | 0.520 | 0.98 | 1.06 |
| Ga2–O6 | 2.048 | 1 | 0.513 | 0.98 | 1.06 |
| Ga1–O12 | 2.084 | 1 | 0.485 | 1.00 | 1.08 |
| Ga3–O23 | 2.089 | 1 | 0.478 | 1.00 | 1.09 |
| Ga4–O30 | 2.093 | 1 | 0.474 | 1.00 | 1.09 |
| Ru2–Ru3 | 2.550 | 1 | 0.479 | 1.27 | 1.27 |
| Ru1–Ru4 | 2.551 | 1 | 0.478 | 1.28 | 1.28 |
| Ru8–Ru9 | 2.551 | 1 | 0.478 | 1.28 | 1.28 |
| Ru10–Ru7 | 2.551 | 1 | 0.478 | 1.28 | 1.28 |

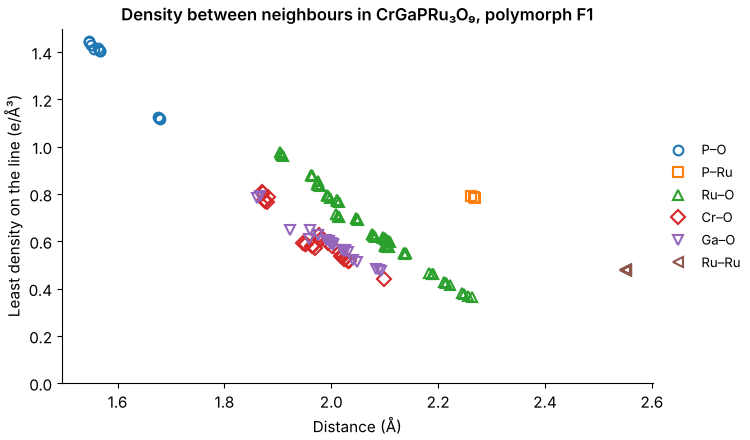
Ordering F1-5 (P1). The least electron density on the straight line between each pair of neighbours, against their distance.

This is the density in e/Å³ along the densest contact of each pair of elements, against the share of the way from the first atom to the second.

| Share | P–O, 1.55 Å | P–Ru, 2.26 Å | Ru–O, 1.90 Å | Cr–O, 1.87 Å | Ga–O, 1.87 Å | Ru–Ru, 2.55 Å |
| --- | --- | --- | --- | --- | --- | --- |
| 0.15 | 42.2 | 11.1 | 42.7 | 17.2 | 51.9 | 13.6 |
| 0.20 | 16.4 | 2.92 | 13.2 | 12 | 24.4 | 7.84 |
| 0.25 | 6.19 | 1.4 | 8.22 | 7.42 | 10.1 | 4.18 |
| 0.30 | 2.69 | 1.14 | 5.22 | 4.02 | 4.22 | 2.06 |
| 0.35 | 1.65 | 1.03 | 3.07 | 2.13 | 1.96 | 1.09 |
| 0.40 | 1.45 | 0.928 | 1.82 | 1.24 | 1.11 | 0.676 |
| 0.45 | 1.52 | 0.839 | 1.21 | 0.876 | 0.828 | 0.518 |
| 0.50 | 1.73 | 0.793 | 0.991 | 0.811 | 0.802 | 0.479 |
| 0.55 | 2.06 | 0.835 | 1.02 | 0.939 | 0.939 | 0.52 |
| 0.60 | 2.5 | 1.05 | 1.24 | 1.24 | 1.24 | 0.68 |
| 0.65 | 3.11 | 1.61 | 1.68 | 1.75 | 1.74 | 1.09 |
| 0.70 | 3.92 | 2.89 | 2.38 | 2.53 | 2.51 | 2.06 |
| 0.75 | 4.94 | 5.33 | 3.43 | 3.67 | 3.64 | 4.16 |
| 0.80 | 6.14 | 8.91 | 4.85 | 5.19 | 5.15 | 7.8 |
| 0.85 | 8.65 | 19.2 | 6.64 | 7.12 | 7.06 | 13.5 |

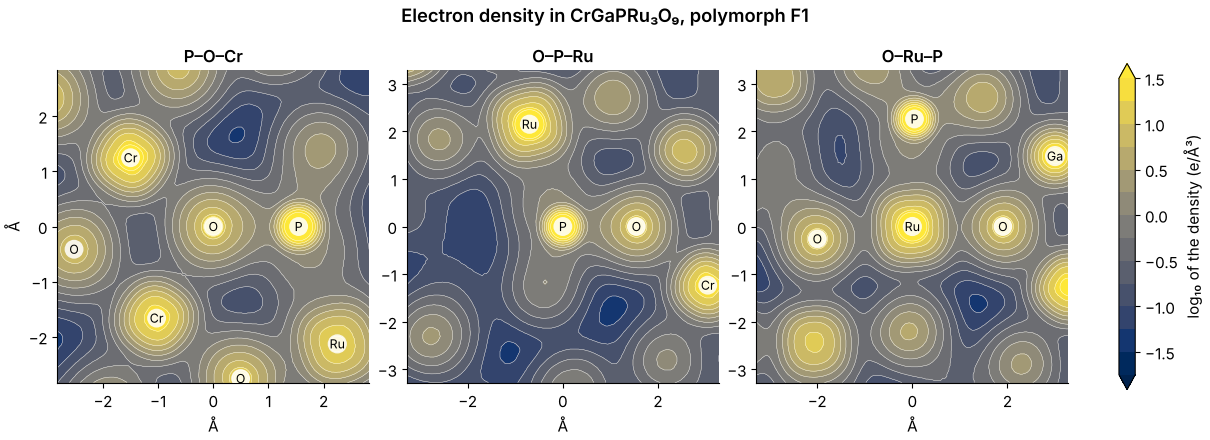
Ordering F1-5 (P1). The density of all electrons in planes through P–O–Cr, O–P–Ru and O–Ru–P, with contours a quarter of a decade apart. Atoms within 0.35 Å of a plane are labelled.

The electron localisation function, ELF, is near 1 where electrons pair, 0.5 in a uniform gas, and near 0 between closed shells. It was found from the smooth valence orbitals, as the mean of the two spins', on a grid of 48×54×64 points, so it is only qualitative near a nucleus, and means nothing inside the cores. These are its values along the same lines.

| Share | P–O | P–Ru | Ru–O | Cr–O | Ga–O | Ru–Ru |
| --- | --- | --- | --- | --- | --- | --- |
| 0.25 | 0.29 | 0.92 | 0.64 | 0.66 | 0.05 | 0.65 |
| 0.30 | 0.52 | 0.94 | 0.58 | 0.57 | 0.11 | 0.49 |
| 0.35 | 0.69 | 0.93 | 0.45 | 0.40 | 0.16 | 0.33 |
| 0.40 | 0.78 | 0.88 | 0.29 | 0.21 | 0.18 | 0.26 |
| 0.45 | 0.83 | 0.74 | 0.19 | 0.13 | 0.19 | 0.29 |
| 0.50 | 0.85 | 0.49 | 0.21 | 0.23 | 0.30 | 0.32 |
| 0.55 | 0.86 | 0.28 | 0.37 | 0.49 | 0.54 | 0.29 |
| 0.60 | 0.85 | 0.20 | 0.61 | 0.73 | 0.75 | 0.27 |
| 0.65 | 0.83 | 0.25 | 0.79 | 0.84 | 0.84 | 0.33 |
| 0.70 | 0.79 | 0.39 | 0.84 | 0.86 | 0.85 | 0.49 |
| 0.75 | 0.70 | 0.53 | 0.80 | 0.83 | 0.82 | 0.64 |

| Pair | Mean ELF where the density is least |
| --- | --- |
| P–O | 0.79 |
| P–Ru | 0.44 |
| Ru–O | 0.17 |
| Cr–O | 0.14 |
| Ga–O | 0.21 |
| Ru–Ru | 0.32 |

Its maxima above 0.6 that lie over 0.45 Å from every nucleus mark bonding pairs, lone pairs, or the closed outer shell of an anion or a cation. One this close to a heavy atom can lie inside its core. In a void with almost no density the function is unreliable. Those over 0.5 Å beyond the nearest atom's covalent radius aren't listed. This is the highest beside each site.

| Nearest site | ELF | Fractional position | Distance (Å) | Next nearest | Its distance (Å) |
| --- | --- | --- | --- | --- | --- |
| P2 | 0.95 | 0.958 0.852 0.531 | 0.73 | Ru5 | 1.62 |
| P3 | 0.95 | 0.542 0.148 0.969 | 0.72 | Ru12 | 1.63 |
| P4 | 0.95 | 0.458 0.852 0.031 | 0.72 | Ru11 | 1.63 |
| P1 | 0.95 | 0.042 0.130 0.469 | 0.81 | Ru6 | 1.60 |
| O22 | 0.90 | 0.292 0.241 0.969 | 0.60 | P3 | 1.89 |
| O4 | 0.90 | 0.792 0.222 0.469 | 0.62 | P1 | 1.90 |
| O9 | 0.90 | 0.208 0.759 0.531 | 0.60 | P2 | 1.89 |
| O27 | 0.90 | 0.708 0.759 0.031 | 0.62 | P4 | 1.90 |
| O5 | 0.88 | 0.938 0.315 0.188 | 0.63 | Cr1 | 1.48 |
| O17 | 0.88 | 0.771 0.981 0.359 | 0.60 | Ru10 | 1.64 |
| O18 | 0.88 | 0.229 0.019 0.641 | 0.60 | Ru9 | 1.64 |
| O36 | 0.88 | 0.729 0.019 0.141 | 0.60 | Ru3 | 1.64 |
| O35 | 0.88 | 0.271 0.981 0.859 | 0.59 | Ru4 | 1.64 |
| O28 | 0.87 | 0.458 0.556 0.812 | 0.62 | Cr4 | 1.41 |
| O3 | 0.87 | 0.042 0.444 0.688 | 0.62 | Cr2 | 1.40 |
| O21 | 0.87 | 0.542 0.444 0.188 | 0.62 | Cr3 | 1.40 |
| O30 | 0.87 | 0.562 0.685 0.312 | 0.63 | Ga4 | 1.47 |
| O16 | 0.87 | 0.042 0.000 0.078 | 0.64 | Ru1 | 1.46 |
| O12 | 0.87 | 0.062 0.685 0.812 | 0.62 | Ga1 | 1.47 |
| O33 | 0.87 | 0.458 0.000 0.422 | 0.64 | Ru8 | 1.46 |
| O11 | 0.87 | 0.708 0.537 0.562 | 0.64 | Cr2 | 1.39 |
| O32 | 0.87 | 0.708 0.870 0.859 | 0.60 | P4 | 1.91 |
| O15 | 0.87 | 0.958 0.000 0.922 | 0.65 | Ru2 | 1.46 |
| O14 | 0.87 | 0.208 0.870 0.359 | 0.60 | P2 | 1.89 |
| O23 | 0.87 | 0.438 0.315 0.688 | 0.63 | Ga3 | 1.46 |
| O31 | 0.87 | 0.292 0.130 0.141 | 0.60 | P3 | 1.90 |
| O13 | 0.87 | 0.792 0.130 0.641 | 0.61 | P1 | 1.91 |
| O29 | 0.87 | 0.062 0.537 0.078 | 0.62 | Cr1 | 1.42 |
| O34 | 0.87 | 0.542 0.000 0.578 | 0.65 | Ru7 | 1.45 |
| O24 | 0.87 | 0.792 0.463 0.938 | 0.65 | Cr4 | 1.38 |
| O8 | 0.87 | 0.979 0.611 0.531 | 0.59 | Cr2 | 1.43 |
| O10 | 0.87 | 0.896 0.556 0.234 | 0.57 | Cr1 | 1.45 |
| O1 | 0.87 | 0.938 0.370 0.562 | 0.61 | Cr2 | 1.43 |
| O19 | 0.87 | 0.521 0.389 0.969 | 0.58 | Cr4 | 1.43 |
| O26 | 0.87 | 0.562 0.630 0.938 | 0.61 | Cr4 | 1.42 |
| O6 | 0.86 | 0.292 0.444 0.453 | 0.60 | Ga2 | 1.47 |
| O25 | 0.86 | 0.292 0.611 0.188 | 0.56 | Cr3 | 1.34 |
| O20 | 0.86 | 0.688 0.389 0.812 | 0.57 | Cr4 | 1.33 |
| O7 | 0.86 | 0.812 0.611 0.688 | 0.58 | Cr2 | 1.32 |
| O2 | 0.86 | 0.271 0.370 0.219 | 0.60 | Cr3 | 1.40 |
| Ru3 | 0.82 | 0.750 0.870 0.219 | 0.60 | O30 | 1.80 |
| Ru9 | 0.82 | 0.250 0.870 0.719 | 0.61 | O12 | 1.80 |
| Ru4 | 0.82 | 0.250 0.130 0.781 | 0.61 | O23 | 1.79 |
| Ru10 | 0.82 | 0.750 0.130 0.281 | 0.61 | O5 | 1.80 |
| Ru7 | 0.82 | 0.542 0.148 0.562 | 0.59 | O4 | 1.83 |
| Ru1 | 0.82 | 0.042 0.148 0.062 | 0.60 | O22 | 1.83 |
| Ru8 | 0.82 | 0.458 0.852 0.438 | 0.60 | O9 | 1.83 |
| Ru2 | 0.82 | 0.958 0.852 0.938 | 0.60 | O27 | 1.84 |
| Ru5 | 0.80 | 0.833 0.815 0.719 | 0.53 | O7 | 1.63 |
| Ru11 | 0.80 | 0.333 0.815 0.219 | 0.53 | O25 | 1.63 |
| Ru6 | 0.80 | 0.167 0.185 0.281 | 0.53 | O2 | 1.63 |
| Ru12 | 0.80 | 0.667 0.185 0.781 | 0.54 | O20 | 1.63 |
| Cr1 | 0.79 | 0.854 0.444 0.125 | 0.49 | O24 | 1.71 |
| Cr3 | 0.78 | 0.438 0.481 0.109 | 0.49 | O19 | 1.66 |
| Cr2 | 0.78 | 0.938 0.481 0.609 | 0.48 | O1 | 1.66 |
| Cr4 | 0.78 | 0.625 0.519 0.828 | 0.45 | O7 | 1.64 |

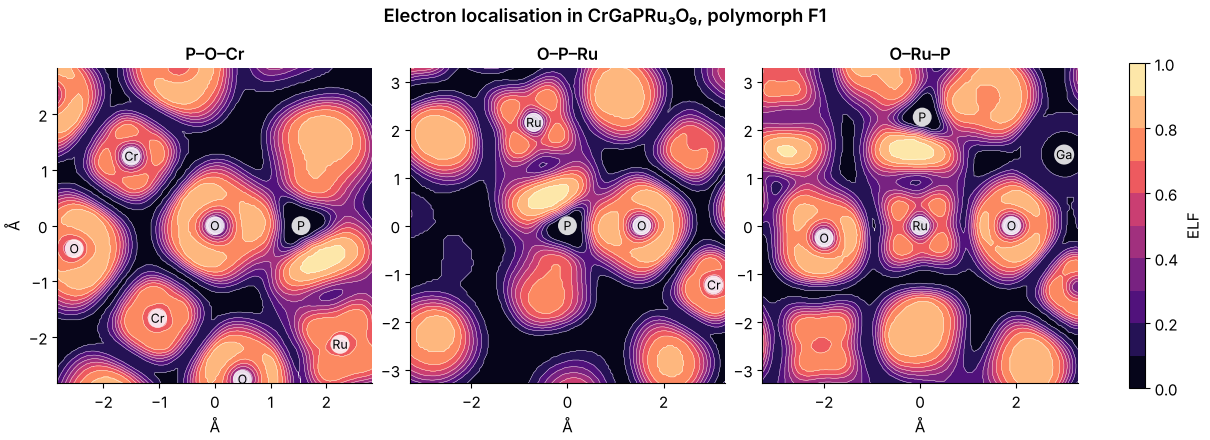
Ordering F1-5 (P1). The electron localisation function of the valence electrons in planes through P–O–Cr, O–P–Ru and O–Ru–P. Atoms within 0.35 Å of a plane are labelled, and values inside their cores mean nothing. Any specks or ragged edges where the density is low are numerical noise.

VASP averages an electron's electrostatic energy in the smooth density over a small sphere round each nucleus. Between atoms of one element, a lower energy tends to bind the core electrons more tightly. It isn't a core level, which also feels exchange and correlation, and the true shape of the atom's own shells inside its sphere. So calculated core levels can split by more or less. These are VASP's values in eV, with the atoms in order of atomic number.

```
 average (electrostatic) potential at core
       1-117.0974       2-115.8103       3-116.0076       4-116.3769       5-116.6133
       6-115.9423       7-115.8386       8-117.1640       9-116.3918      10-115.9110
      11-115.9394      12-116.6993      13-117.0230      14-117.0421      15-117.6412
      16-117.6426      17-117.6137      18-117.5764      19-117.0316      20-115.8257
      21-115.9836      22-116.3820      23-116.6909      24-115.9020      25-115.8704
      26-117.0269      27-116.4905      28-116.0247      29-115.9464      30-116.6860
      31-117.0298      32-117.0396      33-117.6264      34-117.6561      35-117.6236
      36-117.5861      37-131.7211      38-131.7907      39-131.7103      40-131.7083
      41 -95.3537      42 -95.1916      43 -95.2017      44 -95.1659      45-112.2599
      46-112.2169      47-112.2548      48-112.2363      49 -96.1993      50 -96.2203
      51 -96.1383      52 -96.1242      53 -96.2370      54 -96.1938      55 -96.1904
      56 -96.2017      57 -96.1400      58 -96.1282      59 -96.2118      60 -96.2126
```

| Site | Energy at the core (eV) | Below the element's mean (eV) | Madelung potential of the Bader charges (V) | Of the nominal charges (V) |
| --- | --- | --- | --- | --- |
| Cr1 | -95.354 | +0.13 | -22.11 | -37.32 |
| Cr2 | -95.192 | -0.04 | -24.20 | -39.63 |
| Cr3 | -95.202 | -0.03 | -24.29 | -39.49 |
| Cr4 | -95.166 | -0.06 | -24.28 | -39.62 |
| Ga1 | -112.260 | +0.02 | -22.33 | -37.20 |
| Ga2 | -112.217 | -0.03 | -25.13 | -39.79 |
| Ga3 | -112.255 | +0.01 | -22.36 | -37.24 |
| Ga4 | -112.236 | -0.01 | -22.37 | -37.23 |
| P1 | -131.721 | -0.01 | -27.47 | -34.21 |
| P2 | -131.791 | +0.06 | -27.41 | -34.16 |
| P3 | -131.710 | -0.02 | -27.53 | -34.15 |
| P4 | -131.708 | -0.02 | -27.49 | -34.08 |
| Ru1 | -96.199 | +0.02 | -17.14 | -32.22 |
| Ru2 | -96.220 | +0.04 | -17.02 | -32.14 |
| Ru3 | -96.138 | -0.04 | -16.81 | -32.01 |
| Ru4 | -96.124 | -0.06 | -16.90 | -32.11 |
| Ru5 | -96.237 | +0.05 | -14.28 | -29.54 |
| Ru6 | -96.194 | +0.01 | -14.41 | -29.63 |
| Ru7 | -96.190 | +0.01 | -17.11 | -32.23 |
| Ru8 | -96.202 | +0.02 | -17.11 | -32.24 |
| Ru9 | -96.140 | -0.04 | -16.89 | -32.08 |
| Ru10 | -96.128 | -0.05 | -16.89 | -32.01 |
| Ru11 | -96.212 | +0.03 | -14.35 | -29.59 |
| Ru12 | -96.213 | +0.03 | -14.31 | -29.58 |
| O1 | -117.097 | +0.41 | +19.72 | +24.33 |
| O2 | -115.810 | -0.88 | +14.25 | +23.33 |
| O3 | -116.008 | -0.68 | +14.11 | +22.14 |
| O4 | -116.377 | -0.31 | +12.47 | +23.64 |
| O5 | -116.613 | -0.07 | +11.87 | +23.41 |
| O6 | -115.942 | -0.75 | +14.59 | +22.15 |
| O7 | -115.839 | -0.85 | +13.82 | +23.24 |
| O8 | -117.164 | +0.48 | +19.73 | +24.36 |
| O9 | -116.392 | -0.30 | +12.48 | +23.60 |
| O10 | -115.911 | -0.78 | +14.20 | +22.09 |
| O11 | -115.939 | -0.75 | +14.38 | +22.17 |
| O12 | -116.699 | +0.01 | +11.98 | +23.42 |
| O13 | -117.023 | +0.34 | +17.74 | +26.10 |
| O14 | -117.042 | +0.35 | +17.79 | +26.13 |
| O15 | -117.641 | +0.95 | +11.89 | +26.94 |
| O16 | -117.643 | +0.96 | +11.84 | +26.90 |
| O17 | -117.614 | +0.93 | +16.68 | +26.73 |
| O18 | -117.576 | +0.89 | +16.62 | +26.66 |
| O19 | -117.032 | +0.34 | +19.58 | +24.52 |
| O20 | -115.826 | -0.86 | +13.84 | +23.25 |
| O21 | -115.984 | -0.70 | +13.97 | +22.22 |
| O22 | -116.382 | -0.31 | +12.44 | +23.61 |
| O23 | -116.691 | 0.00 | +12.00 | +23.46 |
| O24 | -115.902 | -0.79 | +14.19 | +22.16 |
| O25 | -115.870 | -0.82 | +14.26 | +23.33 |
| O26 | -117.027 | +0.34 | +19.59 | +24.53 |
| O27 | -116.490 | -0.20 | +12.29 | +23.64 |
| O28 | -116.025 | -0.66 | +14.08 | +22.17 |
| O29 | -115.946 | -0.74 | +14.18 | +22.16 |
| O30 | -116.686 | 0.00 | +11.96 | +23.43 |
| O31 | -117.030 | +0.34 | +17.77 | +26.20 |
| O32 | -117.040 | +0.35 | +17.80 | +26.17 |
| O33 | -117.626 | +0.94 | +11.85 | +26.90 |
| O34 | -117.656 | +0.97 | +11.90 | +26.95 |
| O35 | -117.624 | +0.94 | +16.73 | +26.82 |
| O36 | -117.586 | +0.90 | +16.73 | +26.82 |

The Madelung potentials are Ewald sums over point charges at the other nuclei. A higher one binds electrons more tightly, but it leaves out the atom's own charge and the shapes of its neighbours, so it need not follow small shifts. Their energy, E = ½ Σ qV, is -13.09 eV per atom with the Bader charges and -35.08 with the nominal ones.

### Means over the orderings

The weights are scaled to add to one: 0.706 and 0.294. The spread is the weighted standard deviation.

| Element | Bader charge (e) | Spread between orderings (e) | Volume (Å³) |
| --- | --- | --- | --- |
| Cr | +1.931 | 0.005 | 7.36 |
| Ga | +1.943 | 0.011 | 7.36 |
| P | +2.535 | 0.005 | 6.83 |
| Ru | +1.437 | 0.003 | 12.15 |
| O | -1.191 | 0.002 | 10.36 |

| Pair | Distance (Å) | Least density (e/Å³) | Orderings that have it |
| --- | --- | --- | --- |
| P–O | 1.598 | 1.322 | F1-1 (P-1) and F1-5 (P1) |
| P–Ru | 2.268 | 0.784 | F1-1 (P-1) and F1-5 (P1) |
| Ru–O | 2.076 | 0.650 | F1-1 (P-1) and F1-5 (P1) |
| Cr–O | 1.958 | 0.628 | F1-1 (P-1) and F1-5 (P1) |
| Ga–O | 2.012 | 0.576 | F1-1 (P-1) and F1-5 (P1) |
| Ru–Ru | 2.553 | 0.476 | F1-1 (P-1) and F1-5 (P1) |

## Thermal expansion and heat capacity of polymorph F1

The phonons here are calculated in the learned interatomic potential that was used for the structure search.

A harmonic crystal doesn't expand. A real one does because its frequencies change with strain, so that straining it can lower the phonons' free energy at the cost of some elastic energy. Two routes are taken. The first expands to first order about the static structure, which gives every direction. The second finds the least of the free energy over several volumes, which also gives the bulk modulus against temperature, but it keeps the static shape of the cell at each volume. Neither includes the change of frequency that the phonons' own amplitudes bring.

Polymorph F1 is an ensemble of orderings. The values are for ordering F1-1 (P-1, 30 atoms) and ordering F1-5 (P1, 60 atoms), which stand for 68% and 28% of its weight at 300 K, each for itself and for any uncalculated orderings that are assigned to it. Its values are their averages with those weights, scaled to add up to one, at every temperature, and a spread is their weighted standard deviation. Each is a periodic ordering, so disorder within a crystal isn't included.

### Ordering F1-1

The ordering (P-1, 30 atoms) was taken from DFT and relaxed again in the learned potential, since phonons need a structure at rest in the forces that are used. Its volume went from 10.082 to 9.976 Å³ per atom, a change of −1.0%, and the furthest that an atom moved within the cell was 0.026 Å. The conventional cell is then a = 5.731, b = 6.973 and c = 8.727 Å, with α = 69.0°, β = 80.1° and γ = 66.9°.

The force constants come from moving each of the 30 atoms of the primitive cell by ±0.02 Å along three axes, in a supercell of 3570 atoms whose shortest repeat is 35.1 Å. On a mesh of 10×8×6 wave vectors, which avoids Γ, the frequencies reach 31.67 THz and average 13.39 THz. The lowest is 0.48 THz, so none is imaginary.

The mesh's modes are spread as follows, per atom of the crystal. Each mode is divided among the elements by their shares of its kinetic energy.

| Frequency (THz) | All | O | P | Cr | Ga | Ru |
| --- | --- | --- | --- | --- | --- | --- |
| 0.00 to 1.06 | 0.0017 | 0.0004 | 0.0001 | 0.0001 | 0.0002 | 0.0008 |
| 1.06 to 2.11 | 0.0108 | 0.0025 | 0.0005 | 0.0009 | 0.0014 | 0.0055 |
| 2.11 to 3.17 | 0.0346 | 0.0077 | 0.0014 | 0.0023 | 0.0054 | 0.0178 |
| 3.17 to 4.22 | 0.0728 | 0.0140 | 0.0031 | 0.0052 | 0.0147 | 0.0357 |
| 4.22 to 5.28 | 0.1543 | 0.0225 | 0.0058 | 0.0100 | 0.0501 | 0.0660 |
| 5.28 to 6.34 | 0.2003 | 0.0277 | 0.0049 | 0.0168 | 0.0421 | 0.1087 |
| 6.34 to 7.39 | 0.1990 | 0.0315 | 0.0053 | 0.0271 | 0.0181 | 0.1170 |
| 7.39 to 8.45 | 0.1908 | 0.0505 | 0.0136 | 0.0314 | 0.0178 | 0.0776 |
| 8.45 to 9.50 | 0.1260 | 0.0486 | 0.0060 | 0.0100 | 0.0164 | 0.0450 |
| 9.50 to 10.56 | 0.1778 | 0.0817 | 0.0166 | 0.0184 | 0.0199 | 0.0410 |
| 10.56 to 11.61 | 0.1218 | 0.0577 | 0.0269 | 0.0200 | 0.0033 | 0.0140 |
| 11.61 to 12.67 | 0.0965 | 0.0698 | 0.0146 | 0.0047 | 0.0007 | 0.0067 |
| 12.67 to 13.73 | 0.1803 | 0.1457 | 0.0110 | 0.0115 | 0.0026 | 0.0096 |
| 13.73 to 14.78 | 0.1676 | 0.1444 | 0.0040 | 0.0077 | 0.0027 | 0.0088 |
| 14.78 to 15.84 | 0.2047 | 0.1794 | 0.0063 | 0.0046 | 0.0014 | 0.0130 |
| 15.84 to 16.89 | 0.2335 | 0.2044 | 0.0108 | 0.0062 | 0.0013 | 0.0108 |
| 16.89 to 17.95 | 0.1757 | 0.1570 | 0.0070 | 0.0039 | 0.0011 | 0.0066 |
| 17.95 to 19.01 | 0.1179 | 0.1073 | 0.0024 | 0.0064 | 0.0005 | 0.0014 |
| 19.01 to 20.06 | 0.0661 | 0.0581 | 0.0039 | 0.0030 | 0.0001 | 0.0010 |
| 20.06 to 21.12 | 0.1512 | 0.1317 | 0.0082 | 0.0049 | 0.0001 | 0.0063 |
| 21.12 to 22.17 | 0.1158 | 0.0980 | 0.0121 | 0.0016 | 0.0001 | 0.0041 |
| 22.17 to 23.23 | 0.0007 | 0.0006 | 0.0001 | 0.0000 | 0.0000 | 0.0000 |
| 24.28 to 25.34 | 0.0333 | 0.0299 | 0.0002 | 0.0020 | 0.0000 | 0.0012 |
| 25.34 to 26.40 | 0.0333 | 0.0308 | 0.0003 | 0.0010 | 0.0000 | 0.0012 |
| 27.45 to 28.51 | 0.0238 | 0.0176 | 0.0061 | 0.0001 | 0.0000 | 0.0000 |
| 28.51 to 29.56 | 0.0429 | 0.0312 | 0.0115 | 0.0001 | 0.0000 | 0.0000 |
| 29.56 to 30.62 | 0.0213 | 0.0158 | 0.0054 | 0.0000 | 0.0000 | 0.0000 |
| 30.62 to 31.68 | 0.0454 | 0.0335 | 0.0119 | 0.0000 | 0.0000 | 0.0000 |

#### Heat capacity and entropy

With x = hν/kT, a mode adds k·x²eˣ/(eˣ − 1)² to the heat capacity, k[x/(eˣ − 1) − ln(1 − e⁻ˣ)] to the entropy, and hν/2 + kT ln(1 − e⁻ˣ) to the free energy. These are averaged over the mesh, and given per atom. The mean square frequency is 222.02 THz², which corresponds to a Debye temperature of (h/k)·√(5⟨ν²⟩/3) = 923 K.

| T (K) | Free energy (meV) | Energy (meV) | Entropy (k) | Cv (k) | Cv (J/(g K)) |
| --- | --- | --- | --- | --- | --- |
| 0 | 83.08 | 83.08 | 0.0000 | 0.0000 | 0.0000 |
| 30 | 83.07 | 83.10 | 0.0094 | 0.0304 | 0.0063 |
| 40 | 83.06 | 83.14 | 0.0236 | 0.0738 | 0.0153 |
| 50 | 83.03 | 83.23 | 0.0466 | 0.1375 | 0.0286 |
| 75 | 82.84 | 83.75 | 0.1407 | 0.3502 | 0.0728 |
| 100 | 82.40 | 84.76 | 0.2743 | 0.5921 | 0.1231 |
| 125 | 81.64 | 86.30 | 0.4329 | 0.8373 | 0.1741 |
| 150 | 80.52 | 88.36 | 0.6066 | 1.0731 | 0.2231 |
| 200 | 77.12 | 93.91 | 0.9741 | 1.4873 | 0.3092 |
| 250 | 72.13 | 101.05 | 1.3425 | 1.8119 | 0.3767 |
| 300 | 65.57 | 109.41 | 1.6956 | 2.0571 | 0.4277 |
| 350 | 57.55 | 118.69 | 2.0272 | 2.2411 | 0.4659 |
| 400 | 48.14 | 128.66 | 2.3359 | 2.3802 | 0.4948 |
| 450 | 37.45 | 139.15 | 2.6227 | 2.4866 | 0.5170 |
| 500 | 25.57 | 150.05 | 2.8891 | 2.5691 | 0.5341 |
| 600 | −1.44 | 172.73 | 3.3686 | 2.6858 | 0.5584 |
| 700 | −32.32 | 196.22 | 3.7888 | 2.7620 | 0.5742 |
| 800 | −66.61 | 220.26 | 4.1612 | 2.8140 | 0.5850 |
| 900 | −103.93 | 244.68 | 4.4949 | 2.8509 | 0.5927 |
| 1000 | −143.98 | 269.37 | 4.7967 | 2.8779 | 0.5983 |

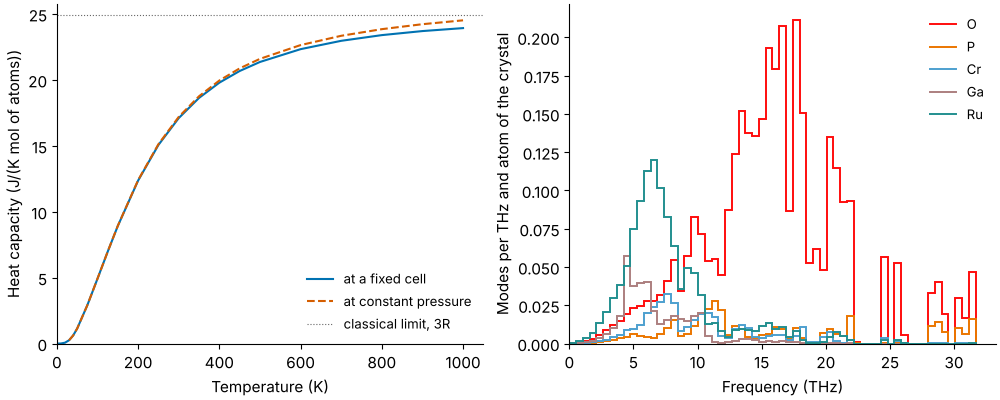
The lattice's heat capacity in ordering F1-1 (left), and the density of the phonons from which it comes, divided among the elements by their shares of each mode's kinetic energy (right).

#### Stiffness

The cell was strained by ±0.6% in each of the six Voigt directions, with shears as engineering strains, and its atoms were relaxed each time. x, y and z are the Cartesian axes in which the conventional cell's unit vectors are a = (1.000, 0.000, 0.000), b = (0.392, 0.920, 0.000), c = (0.173, 0.316, 0.933). Stresses are in GPa, and positive in tension.

| Strain | xx | yy | zz | yz | xz | xy | Energy (meV/atom) | Largest shift (Å) |
| --- | --- | --- | --- | --- | --- | --- | --- | --- |
| +xx | 2.503 | 0.628 | 0.845 | 0.167 | 0.046 | 0.018 | 0.471 | 0.006 |
| −xx | −2.631 | −0.667 | −0.891 | −0.177 | −0.051 | −0.017 | 0.488 | 0.006 |
| +yy | 0.628 | 1.943 | 0.730 | −0.048 | −0.028 | 0.024 | 0.365 | 0.011 |
| −yy | −0.664 | −2.011 | −0.759 | 0.053 | 0.031 | −0.027 | 0.376 | 0.012 |
| +zz | 0.845 | 0.726 | 2.750 | 0.306 | −0.104 | −0.020 | 0.517 | 0.011 |
| −zz | −0.890 | −0.762 | −2.842 | −0.313 | 0.106 | 0.021 | 0.528 | 0.011 |
| +yz | 0.171 | −0.051 | 0.309 | 0.634 | −0.027 | −0.042 | 0.120 | 0.006 |
| −yz | −0.175 | 0.049 | −0.309 | −0.629 | 0.029 | 0.042 | 0.119 | 0.006 |
| +xz | 0.047 | −0.032 | −0.106 | −0.028 | 0.694 | 0.096 | 0.131 | 0.007 |
| −xz | −0.049 | 0.028 | 0.104 | 0.028 | −0.692 | −0.096 | 0.131 | 0.007 |
| +xy | 0.014 | 0.019 | −0.025 | −0.041 | 0.097 | 0.548 | 0.104 | 0.009 |
| −xy | −0.021 | −0.029 | 0.017 | 0.043 | −0.096 | −0.544 | 0.102 | 0.009 |

Each column of the stiffness is the difference between two such stresses over 0.012. So C₁₁ = (2.503 − (−2.631))/0.012 = 427.9 GPa. Making the matrix symmetric and giving it the relaxed structure's symmetry changes no entry by more than 0.2 GPa.

| C (GPa) | xx | yy | zz | yz | xz | xy |
| --- | --- | --- | --- | --- | --- | --- |
| xx | 427.9 | 107.8 | 144.6 | 28.8 | 8.0 | 3.0 |
| yy | 107.8 | 329.5 | 124.0 | −8.4 | −4.9 | 4.2 |
| zz | 144.6 | 124.0 | 466.0 | 51.6 | −17.5 | −3.4 |
| yz | 28.8 | −8.4 | 51.6 | 105.3 | −4.7 | −7.0 |
| xz | 8.0 | −4.9 | −17.5 | −4.7 | 115.5 | 16.1 |
| xy | 3.0 | 4.2 | −3.4 | −7.0 | 16.1 | 91.0 |

Its least eigenvalue is 81.5 GPa, so it resists every strain. Its inverse is the compliance S, and one over the sum of S's upper left nine entries is the static bulk modulus under even pressure, 209.7 GPa.

#### Grüneisen parameters

The force constants were calculated again in each of the twelve strained cells. A mode with eigenvector e and angular frequency ω then has γᵢ = −⟨e|∂D/∂εᵢ|e⟩/(2ω²) = −∂ln ω/∂εᵢ, where D is the dynamical matrix, and its volume parameter is the mean of γ along x, y and z. The optical modes at Γ are these. Modes within 0.005 THz share their mean. No separate long-range electric term is added to the phonons, so the splitting of longitudinal from transverse optical modes is missing at Γ and rough near it.

| Mode | THz | Mostly | γ xx | γ yy | γ zz | γ volume |
| --- | --- | --- | --- | --- | --- | --- |
| 4 | 4.03 | Ru 42% | 0.37 | 1.31 | 0.55 | 0.74 |
| 5 | 4.30 | Ru 52% | 0.23 | 1.10 | 0.41 | 0.58 |
| 6 | 4.46 | Ga 61% | −0.18 | 0.91 | 1.16 | 0.63 |
| 7 | 4.50 | Ga 36% | 0.77 | 0.66 | 0.63 | 0.69 |
| 8 | 4.68 | Ga 51% | 0.79 | 1.69 | 0.44 | 0.97 |
| 9 | 4.88 | Ru 81% | 0.76 | 0.73 | 1.31 | 0.93 |
| 10 | 4.96 | Ru 41% | 0.20 | 0.70 | 0.29 | 0.39 |
| 11 | 5.85 | Ga 62% | 1.28 | 1.20 | 1.84 | 1.44 |
| 12 | 5.96 | Ru 66% | 1.59 | 1.06 | 1.20 | 1.28 |
| 13 | 6.22 | Ru 47% | 0.51 | 0.96 | 0.97 | 0.81 |
| 14 | 6.36 | Ru 44% | 1.03 | 1.24 | 0.79 | 1.02 |
| 15 | 6.50 | Ru 37% | 0.96 | 1.32 | 1.12 | 1.13 |
| 16 | 6.51 | Ru 56% | 0.96 | 1.32 | 1.12 | 1.13 |
| 17 | 6.77 | Ru 59% | 1.22 | 1.87 | 0.55 | 1.21 |
| 18 | 6.92 | Ru 60% | 0.65 | 0.94 | 0.81 | 0.80 |
| 19 | 7.24 | Ru 68% | 1.11 | 1.77 | 1.30 | 1.39 |
| 20 | 7.29 | Ru 87% | 1.06 | 0.86 | 1.24 | 1.05 |
| 21 | 7.39 | Ru 79% | 1.60 | 1.35 | 1.54 | 1.50 |
| 22 | 7.70 | Ru 36% | 1.18 | 0.33 | 0.09 | 0.54 |
| 23 | 7.75 | Ru 62% | 1.14 | 1.52 | 0.72 | 1.13 |
| 24 | 8.15 | O 51% | 0.61 | 1.59 | 2.47 | 1.56 |
| 25 | 8.17 | Ru 45% | 1.05 | 2.15 | 1.35 | 1.51 |
| 26 | 8.31 | Cr 40% | 1.27 | 0.54 | 0.68 | 0.83 |
| 27 | 8.98 | Ga 36% | 0.72 | 0.97 | 2.10 | 1.26 |
| 28 | 9.19 | O 52% | 1.19 | 1.38 | 0.29 | 0.95 |
| 29 | 9.46 | Ru 48% | 0.98 | 1.09 | 0.61 | 0.89 |
| 30 | 9.60 | O 78% | 0.96 | 0.56 | 0.99 | 0.84 |
| 31 | 10.04 | O 56% | 1.39 | 0.27 | 0.95 | 0.87 |
| 32 | 10.14 | O 66% | 3.12 | 1.27 | 1.27 | 1.89 |
| 33 | 10.17 | O 50% | 1.76 | 1.09 | 0.20 | 1.02 |
| 34 | 10.29 | Ru 52% | 2.08 | 0.98 | 0.60 | 1.22 |
| 35 | 10.59 | Ru 32% | 2.86 | 0.46 | 0.98 | 1.43 |
| 36 | 10.72 | Ga 58% | 1.71 | 1.51 | 0.69 | 1.30 |
| 37 | 11.12 | O 34% | 0.81 | 0.72 | 1.36 | 0.96 |
| 38 | 11.23 | O 35% | 2.99 | 0.68 | 0.84 | 1.50 |
| 39 | 11.50 | O 58% | 1.31 | 1.00 | 0.61 | 0.98 |
| 40 | 11.50 | O 56% | 1.31 | 1.00 | 0.61 | 0.98 |
| 41 | 12.31 | O 96% | 1.15 | 1.69 | 0.74 | 1.19 |
| 42 | 12.46 | O 94% | 1.17 | 1.39 | 2.35 | 1.64 |
| 43 | 12.65 | O 86% | 1.13 | 1.35 | 2.35 | 1.61 |
| 44 | 13.16 | O 88% | 1.37 | 1.54 | 1.75 | 1.55 |
| 45 | 13.16 | O 89% | 1.37 | 1.54 | 1.75 | 1.55 |
| 46 | 13.48 | O 61% | 1.48 | 0.93 | 1.61 | 1.34 |
| 47 | 13.64 | O 92% | 1.12 | 1.25 | 1.35 | 1.24 |
| 48 | 13.79 | O 83% | 1.49 | 1.55 | 1.24 | 1.43 |
| 49 | 13.90 | O 58% | 1.39 | 0.79 | 2.11 | 1.43 |
| 50 | 14.23 | O 86% | 1.11 | 1.17 | 2.03 | 1.44 |
| 51 | 14.44 | O 96% | 2.08 | 1.61 | 0.96 | 1.55 |
| 52 | 14.50 | O 89% | 2.02 | 1.75 | 1.22 | 1.66 |
| 53 | 14.64 | O 81% | 1.24 | 0.98 | 1.68 | 1.30 |
| 54 | 14.90 | O 92% | 1.10 | 1.14 | 1.65 | 1.30 |
| 55 | 15.32 | O 89% | 1.01 | 1.06 | 1.77 | 1.28 |
| 56 | 15.35 | O 84% | 1.37 | 1.21 | 1.28 | 1.29 |
| 57 | 15.54 | O 90% | 1.29 | 1.11 | 1.59 | 1.33 |
| 58 | 15.56 | O 87% | 1.53 | 0.78 | 2.13 | 1.48 |
| 59 | 15.84 | O 88% | 1.23 | 0.75 | 1.53 | 1.17 |
| 60 | 15.99 | O 82% | 1.41 | 0.78 | 1.53 | 1.24 |
| 61 | 16.21 | O 87% | 1.41 | 0.73 | 1.38 | 1.18 |
| 62 | 16.32 | O 83% | 1.19 | 0.92 | 1.62 | 1.24 |
| 63 | 16.67 | O 92% | 0.86 | 1.18 | 1.81 | 1.28 |
| 64 | 16.82 | O 92% | 0.94 | 1.24 | 2.24 | 1.47 |
| 65 | 16.84 | O 82% | 1.66 | 1.78 | 0.74 | 1.39 |
| 66 | 17.00 | O 88% | 1.35 | 1.73 | 1.41 | 1.49 |
| 67 | 17.09 | O 94% | 1.45 | 1.86 | 0.86 | 1.39 |
| 68 | 17.55 | O 89% | 1.05 | 0.92 | 0.93 | 0.97 |
| 69 | 17.57 | O 85% | 0.85 | 0.89 | 0.76 | 0.83 |
| 70 | 17.84 | O 91% | 1.05 | 1.86 | 0.97 | 1.29 |
| 71 | 17.96 | O 97% | 1.25 | 1.97 | 0.66 | 1.29 |
| 72 | 18.08 | O 89% | 1.21 | 1.05 | 1.15 | 1.14 |
| 73 | 18.24 | O 93% | 0.96 | 2.02 | 0.96 | 1.31 |
| 74 | 18.32 | O 95% | 0.93 | 1.74 | 1.00 | 1.22 |
| 75 | 19.51 | O 99% | 0.95 | 2.25 | 1.07 | 1.42 |
| 76 | 19.96 | O 85% | 0.79 | 0.45 | 1.18 | 0.81 |
| 77 | 20.14 | O 71% | 1.00 | 0.37 | 1.60 | 0.99 |
| 78 | 20.23 | O 82% | 0.93 | 0.62 | 1.52 | 1.02 |
| 79 | 20.47 | O 92% | 0.80 | 1.06 | 1.21 | 1.02 |
| 80 | 20.72 | O 94% | 0.71 | 0.78 | 0.84 | 0.78 |
| 81 | 21.07 | O 86% | 0.89 | 1.04 | 0.89 | 0.94 |
| 82 | 21.47 | O 91% | 0.92 | 1.62 | 1.07 | 1.20 |
| 83 | 21.63 | O 78% | 0.51 | 0.21 | 1.04 | 0.59 |
| 84 | 22.08 | O 84% | 0.42 | 0.15 | 0.85 | 0.47 |
| 85 | 24.50 | O 89% | 1.68 | 0.41 | 2.25 | 1.45 |
| 86 | 25.62 | O 91% | 1.10 | 0.36 | 2.28 | 1.25 |
| 87 | 28.34 | O 72% | 1.53 | 0.14 | 1.05 | 0.91 |
| 88 | 28.39 | O 76% | 1.52 | 0.15 | 1.12 | 0.93 |
| 89 | 30.46 | O 74% | 0.96 | 0.27 | 1.51 | 0.91 |
| 90 | 31.66 | O 74% | 0.77 | 0.30 | 1.53 | 0.86 |

Over the whole mesh, with the branches numbered by frequency at each wave vector:

| Branch | Range (THz) | Mean γ | Its standard deviation | Heat capacity at 300 K (k) | Mostly |
| --- | --- | --- | --- | --- | --- |
| 1 | 0.48 to 3.86 | 0.62 | 0.25 | 0.984 | Ru 49% |
| 2 | 0.58 to 4.03 | 0.84 | 0.17 | 0.980 | Ru 52% |
| 3 | 0.97 to 4.49 | 0.94 | 0.41 | 0.971 | Ru 47% |
| 4 | 3.03 to 4.78 | 0.88 | 0.28 | 0.965 | Ru 47% |
| 5 | 3.74 to 4.87 | 0.93 | 0.24 | 0.959 | Ga 38% |
| 6 | 4.34 to 5.06 | 0.90 | 0.16 | 0.955 | Ga 41% |
| 7 | 4.43 to 5.25 | 0.93 | 0.20 | 0.951 | Ru 47% |
| 8 | 4.56 to 5.46 | 1.00 | 0.23 | 0.946 | Ru 50% |
| 9 | 4.81 to 5.62 | 0.99 | 0.19 | 0.942 | Ru 53% |
| 10 | 5.08 to 5.85 | 1.00 | 0.20 | 0.937 | Ru 56% |
| 11 | 5.37 to 5.99 | 1.06 | 0.24 | 0.933 | Ru 53% |
| 12 | 5.61 to 6.14 | 1.06 | 0.20 | 0.929 | Ru 56% |
| 13 | 5.81 to 6.33 | 1.10 | 0.19 | 0.926 | Ru 51% |
| 14 | 5.96 to 6.44 | 1.10 | 0.23 | 0.921 | Ru 56% |
| 15 | 6.15 to 6.55 | 1.11 | 0.25 | 0.918 | Ru 57% |
| 16 | 6.30 to 6.76 | 1.19 | 0.21 | 0.914 | Ru 61% |
| 17 | 6.42 to 6.93 | 1.16 | 0.20 | 0.909 | Ru 63% |
| 18 | 6.65 to 7.11 | 1.16 | 0.27 | 0.905 | Ru 61% |
| 19 | 6.85 to 7.31 | 1.18 | 0.20 | 0.899 | Ru 58% |
| 20 | 6.99 to 7.54 | 1.21 | 0.20 | 0.894 | Ru 53% |
| 21 | 7.19 to 7.70 | 1.23 | 0.19 | 0.890 | Ru 53% |
| 22 | 7.37 to 7.90 | 1.13 | 0.19 | 0.884 | Ru 42% |
| 23 | 7.48 to 8.12 | 1.20 | 0.16 | 0.880 | Ru 44% |
| 24 | 7.75 to 8.35 | 1.17 | 0.24 | 0.874 | Ru 39% |
| 25 | 7.97 to 8.40 | 1.13 | 0.19 | 0.869 | Ru 36% |
| 26 | 8.17 to 8.58 | 1.11 | 0.16 | 0.864 | O 33% |
| 27 | 8.37 to 9.12 | 1.14 | 0.14 | 0.854 | O 38% |
| 28 | 8.60 to 9.34 | 1.02 | 0.15 | 0.844 | O 42% |
| 29 | 8.74 to 9.51 | 1.04 | 0.18 | 0.837 | Ru 41% |
| 30 | 8.93 to 9.78 | 1.01 | 0.16 | 0.829 | O 46% |
| 31 | 9.35 to 10.05 | 1.00 | 0.21 | 0.823 | O 50% |
| 32 | 9.46 to 10.12 | 1.12 | 0.30 | 0.817 | O 43% |
| 33 | 9.52 to 10.33 | 1.26 | 0.47 | 0.811 | O 42% |
| 34 | 9.93 to 10.45 | 1.11 | 0.35 | 0.805 | O 50% |
| 35 | 10.14 to 10.58 | 1.34 | 0.31 | 0.799 | O 40% |
| 36 | 10.48 to 10.94 | 1.35 | 0.37 | 0.788 | O 47% |
| 37 | 10.71 to 11.26 | 1.29 | 0.29 | 0.778 | O 46% |
| 38 | 11.02 to 11.53 | 1.30 | 0.22 | 0.769 | O 46% |
| 39 | 11.39 to 12.00 | 0.99 | 0.21 | 0.756 | O 53% |
| 40 | 11.45 to 12.20 | 0.87 | 0.23 | 0.750 | O 56% |
| 41 | 12.23 to 12.66 | 1.50 | 0.11 | 0.726 | O 87% |
| 42 | 12.43 to 12.79 | 1.54 | 0.09 | 0.719 | O 84% |
| 43 | 12.66 to 13.10 | 1.47 | 0.10 | 0.711 | O 80% |
| 44 | 12.85 to 13.27 | 1.41 | 0.10 | 0.704 | O 77% |
| 45 | 13.13 to 13.49 | 1.47 | 0.12 | 0.695 | O 79% |
| 46 | 13.29 to 13.64 | 1.45 | 0.10 | 0.689 | O 82% |
| 47 | 13.49 to 13.82 | 1.37 | 0.08 | 0.682 | O 85% |
| 48 | 13.63 to 14.04 | 1.39 | 0.07 | 0.676 | O 84% |
| 49 | 13.85 to 14.17 | 1.44 | 0.08 | 0.669 | O 84% |
| 50 | 13.97 to 14.48 | 1.44 | 0.08 | 0.661 | O 86% |
| 51 | 14.20 to 14.81 | 1.44 | 0.18 | 0.652 | O 89% |
| 52 | 14.33 to 14.99 | 1.43 | 0.16 | 0.645 | O 89% |
| 53 | 14.49 to 15.14 | 1.38 | 0.14 | 0.637 | O 87% |
| 54 | 14.82 to 15.22 | 1.28 | 0.12 | 0.631 | O 87% |
| 55 | 15.12 to 15.43 | 1.27 | 0.11 | 0.622 | O 86% |
| 56 | 15.31 to 15.63 | 1.24 | 0.09 | 0.615 | O 87% |
| 57 | 15.47 to 15.77 | 1.31 | 0.15 | 0.609 | O 89% |
| 58 | 15.55 to 15.90 | 1.30 | 0.14 | 0.605 | O 88% |
| 59 | 15.76 to 16.10 | 1.32 | 0.12 | 0.599 | O 88% |
| 60 | 15.91 to 16.23 | 1.30 | 0.09 | 0.593 | O 89% |
| 61 | 16.06 to 16.39 | 1.30 | 0.11 | 0.587 | O 85% |
| 62 | 16.18 to 16.58 | 1.30 | 0.08 | 0.581 | O 84% |
| 63 | 16.35 to 16.72 | 1.31 | 0.08 | 0.574 | O 88% |
| 64 | 16.52 to 16.84 | 1.30 | 0.07 | 0.570 | O 88% |
| 65 | 16.62 to 16.96 | 1.31 | 0.08 | 0.566 | O 90% |
| 66 | 16.78 to 17.13 | 1.35 | 0.05 | 0.560 | O 90% |
| 67 | 17.07 to 17.61 | 1.34 | 0.11 | 0.546 | O 87% |
| 68 | 17.42 to 17.74 | 1.12 | 0.21 | 0.539 | O 89% |
| 69 | 17.54 to 17.85 | 1.16 | 0.21 | 0.534 | O 89% |
| 70 | 17.67 to 17.95 | 1.23 | 0.16 | 0.530 | O 91% |
| 71 | 17.75 to 18.09 | 1.14 | 0.18 | 0.525 | O 90% |
| 72 | 18.00 to 18.23 | 1.17 | 0.08 | 0.519 | O 87% |
| 73 | 18.20 to 18.52 | 1.29 | 0.11 | 0.512 | O 92% |
| 74 | 18.32 to 19.05 | 1.33 | 0.07 | 0.499 | O 95% |
| 75 | 19.07 to 19.50 | 1.41 | 0.03 | 0.477 | O 96% |
| 76 | 19.76 to 20.12 | 0.93 | 0.03 | 0.456 | O 79% |
| 77 | 19.99 to 20.46 | 0.84 | 0.09 | 0.446 | O 83% |
| 78 | 20.14 to 20.60 | 0.94 | 0.10 | 0.440 | O 88% |
| 79 | 20.46 to 20.88 | 0.91 | 0.12 | 0.433 | O 90% |
| 80 | 20.65 to 21.11 | 0.89 | 0.10 | 0.426 | O 89% |
| 81 | 20.89 to 21.30 | 0.85 | 0.09 | 0.417 | O 85% |
| 82 | 21.39 to 21.54 | 1.19 | 0.10 | 0.407 | O 93% |
| 83 | 21.59 to 21.89 | 0.66 | 0.06 | 0.398 | O 79% |
| 84 | 21.77 to 22.21 | 0.59 | 0.05 | 0.390 | O 82% |
| 85 | 24.45 to 24.70 | 1.42 | 0.02 | 0.316 | O 90% |
| 86 | 25.61 to 25.92 | 1.24 | 0.01 | 0.285 | O 93% |
| 87 | 28.29 to 28.72 | 0.91 | 0.01 | 0.222 | O 74% |
| 88 | 28.41 to 29.42 | 0.89 | 0.02 | 0.214 | O 73% |
| 89 | 30.36 to 30.95 | 0.91 | 0.01 | 0.182 | O 73% |
| 90 | 31.32 to 31.67 | 0.88 | 0.01 | 0.166 | O 74% |

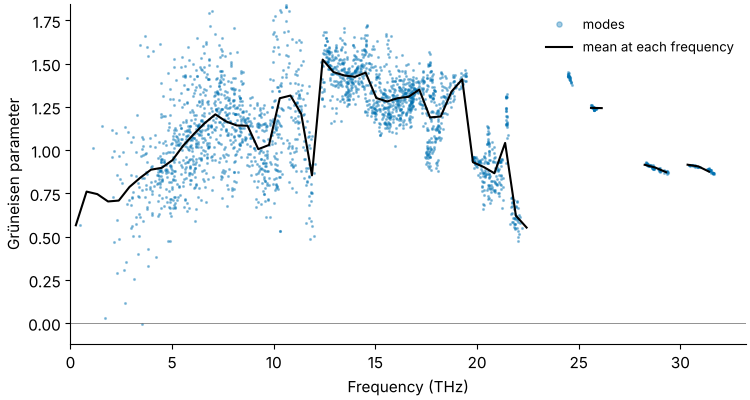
The volume Grüneisen parameters of 2,500 modes of ordering F1-1 picked at random from the mesh, of which 14 lie outside the plot. A positive one softens as the crystal swells. Modes with a negative one hold 0.1% of the heat capacity at 300 K.

#### Expansion to first order

Warming at a fixed cell builds up a thermal pressure, positive in compression, whose slope with temperature is Σ c·γᵢ/V over the modes, where c is a mode's heat capacity. Letting the cell yield turns that into α = S·Σ c·γ/V. At 300 K, Cv = 2.0571 k per atom and V = 9.976 Å³ per atom, so Cv/V = 2.8470 MPa/K.

| Direction | γ, weighted by heat capacity | Thermal pressure's slope (MPa/K) | α (10⁻⁶/K) |
| --- | --- | --- | --- |
| xx | 1.214 | 3.455 | 5.29 |
| yy | 1.100 | 3.132 | 6.25 |
| zz | 1.152 | 3.280 | 3.92 |
| yz | 0.043 | 0.124 | −1.67 |
| xz | −0.020 | −0.056 | −0.12 |
| xy | 0.028 | 0.079 | 0.45 |

The first three add up to a volume coefficient of 15.5×10⁻⁶/K, and the shears are engineering strains. The tensor's principal values are 3.6, 5.2, 6.6×10⁻⁶/K. Zero-point motion alone swells the static cell by 0.71% in volume. The heat capacity at constant pressure adds T·V·α·C·α, which is 0.0110 k per atom at 300 K.

| T (K) | γ = αBV/Cv | α along a (10⁻⁶/K) | along b | along c | α volume | Volume over the static one (%) | Cp (J/(K mol of atoms)) |
| --- | --- | --- | --- | --- | --- | --- | --- |
| 30 | 0.840 | 0.05 | 0.07 | 0.02 | 0.17 | 0.710 | 0.252 |
| 40 | 0.896 | 0.13 | 0.19 | 0.07 | 0.44 | 0.710 | 0.614 |
| 50 | 0.941 | 0.25 | 0.38 | 0.16 | 0.85 | 0.711 | 1.143 |
| 75 | 1.014 | 0.74 | 1.03 | 0.46 | 2.34 | 0.715 | 2.912 |
| 100 | 1.058 | 1.38 | 1.79 | 0.83 | 4.13 | 0.723 | 4.925 |
| 125 | 1.088 | 2.06 | 2.56 | 1.24 | 6.01 | 0.735 | 6.967 |
| 150 | 1.108 | 2.72 | 3.30 | 1.68 | 7.85 | 0.753 | 8.934 |
| 200 | 1.129 | 3.83 | 4.59 | 2.50 | 11.08 | 0.800 | 12.397 |
| 250 | 1.136 | 4.67 | 5.56 | 3.17 | 13.59 | 0.862 | 15.124 |
| 300 | 1.139 | 5.29 | 6.27 | 3.70 | 15.46 | 0.935 | 17.195 |
| 350 | 1.139 | 5.74 | 6.78 | 4.11 | 16.84 | 1.016 | 18.760 |
| 400 | 1.138 | 6.08 | 7.15 | 4.43 | 17.88 | 1.103 | 19.953 |
| 450 | 1.137 | 6.34 | 7.42 | 4.67 | 18.66 | 1.194 | 20.874 |
| 500 | 1.136 | 6.54 | 7.63 | 4.86 | 19.27 | 1.289 | 21.597 |
| 600 | 1.135 | 6.82 | 7.92 | 5.13 | 20.12 | 1.487 | 22.641 |
| 700 | 1.134 | 7.00 | 8.10 | 5.32 | 20.67 | 1.691 | 23.346 |
| 800 | 1.133 | 7.13 | 8.23 | 5.44 | 21.04 | 1.899 | 23.848 |
| 900 | 1.132 | 7.22 | 8.31 | 5.53 | 21.30 | 2.111 | 24.225 |
| 1000 | 1.132 | 7.28 | 8.38 | 5.59 | 21.50 | 2.325 | 24.518 |

Under 30 K the mesh is too coarse for the few modes that count.

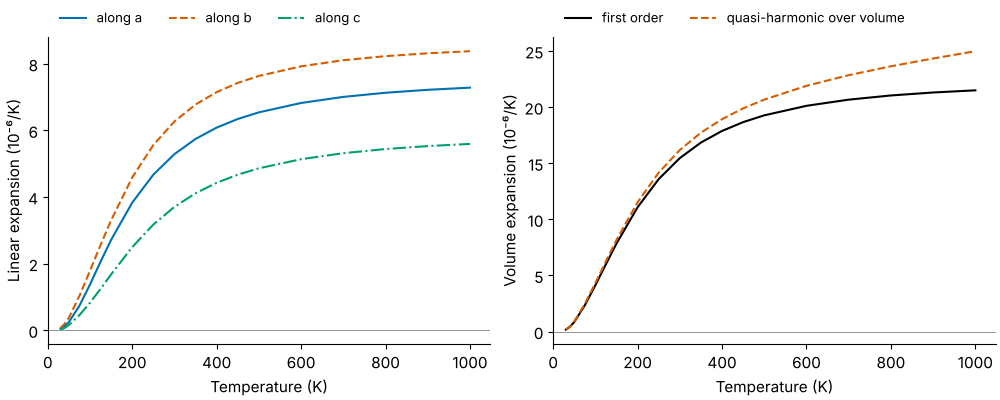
The coefficients of thermal expansion of ordering F1-1, along the conventional cell's axes to first order (left) and of its volume (right). The quasi-harmonic curve ends where its least free energy leaves the volumes in the fit, or at 1,000 K.

#### The quasi-harmonic approximation over volume

At each of these volumes the cell's shape and the atoms were relaxed in the static potential, and the phonons were calculated again. Energies are in meV per atom, the static one being measured from the static minimum.

| Change (%) | Volume (Å³/atom) | Static energy | Static pressure (GPa) | Lowest mode (THz) | Mean (THz) | Phonons' free energy at 0 K | 300 K | 600 K | 900 K | In the fit |
| --- | --- | --- | --- | --- | --- | --- | --- | --- | --- | --- |
| −3.5 | 9.627 | 8.58 | 8.134 | 0.49 | 13.919 | 86.35 | 69.77 | 5.12 | −94.65 | yes |
| −2.0 | 9.777 | 2.72 | 4.454 | 0.49 | 13.692 | 84.94 | 67.98 | 2.35 | −98.55 | yes |
| −1.0 | 9.876 | 0.67 | 2.165 | 0.48 | 13.541 | 84.00 | 66.78 | 0.47 | −101.21 | yes |
| 0.0 | 9.976 | 0.00 | 0.000 | 0.48 | 13.392 | 83.08 | 65.57 | −1.44 | −103.93 | yes |
| 1.0 | 10.076 | 0.64 | −2.034 | 0.48 | 13.242 | 82.15 | 64.33 | −3.43 | −106.75 | yes |
| 2.0 | 10.176 | 2.50 | −3.931 | 0.47 | 13.101 | 81.27 | 63.16 | −5.30 | −109.41 | yes |
| 3.5 | 10.325 | 7.43 | −6.581 | 0.46 | 12.890 | 79.96 | 61.37 | −8.20 | −113.55 | yes |
| 5.0 | 10.475 | 14.71 | −8.978 | 0.46 | 12.687 | 78.70 | 59.62 | −11.06 | −117.65 | yes |
| 7.0 | 10.674 | 27.70 | −11.805 | 0.44 | 12.425 | 77.08 | 57.29 | −14.94 | −123.22 | yes |
| 9.5 | 10.924 | 48.46 | −14.758 | 0.42 | 12.119 | 75.18 | 54.44 | −19.74 | −130.15 | yes |

The static energy is fitted by a third-order Birch–Murnaghan curve, which gives the calculated pressures within 0.09 GPa, and the phonons' free energy by a parabola, which misses it at 300 K by at most 0.029 meV per atom. Their sum F is least at the equilibrium volume. There B = V·∂²F/∂V², α = (∂s/∂V)/B with s the entropy, and Cp = Cv + T·V·B·α².

| T (K) | Volume (Å³/atom) | B (GPa) | α volume (10⁻⁶/K) | The same to first order | Cp (J/(K mol of atoms)) |
| --- | --- | --- | --- | --- | --- |
| 0 | 10.0458 | 204.4 | 0.0 | 0.0 | 0.000 |
| 50 | 10.0461 | 204.3 | 0.9 | 0.9 | 1.163 |
| 75 | 10.0464 | 204.2 | 2.5 | 2.3 | 2.958 |
| 100 | 10.0474 | 204.0 | 4.3 | 4.1 | 4.994 |
| 125 | 10.0487 | 203.6 | 6.3 | 6.0 | 7.057 |
| 150 | 10.0503 | 203.3 | 8.2 | 7.8 | 9.038 |
| 200 | 10.0555 | 202.3 | 11.5 | 11.1 | 12.517 |
| 250 | 10.0620 | 201.2 | 14.2 | 13.6 | 15.245 |
| 300 | 10.0694 | 200.0 | 16.2 | 15.5 | 17.312 |
| 350 | 10.0782 | 198.7 | 17.7 | 16.8 | 18.873 |
| 400 | 10.0873 | 197.4 | 18.9 | 17.9 | 20.061 |
| 450 | 10.0973 | 196.0 | 19.9 | 18.7 | 20.980 |
| 500 | 10.1074 | 194.7 | 20.7 | 19.3 | 21.700 |
| 600 | 10.1291 | 191.9 | 21.9 | 20.1 | 22.744 |
| 700 | 10.1518 | 189.1 | 22.8 | 20.7 | 23.454 |
| 800 | 10.1754 | 186.2 | 23.6 | 21.0 | 23.967 |
| 900 | 10.1998 | 183.4 | 24.3 | 21.3 | 24.358 |
| 1000 | 10.2250 | 180.4 | 25.0 | 21.5 | 24.672 |

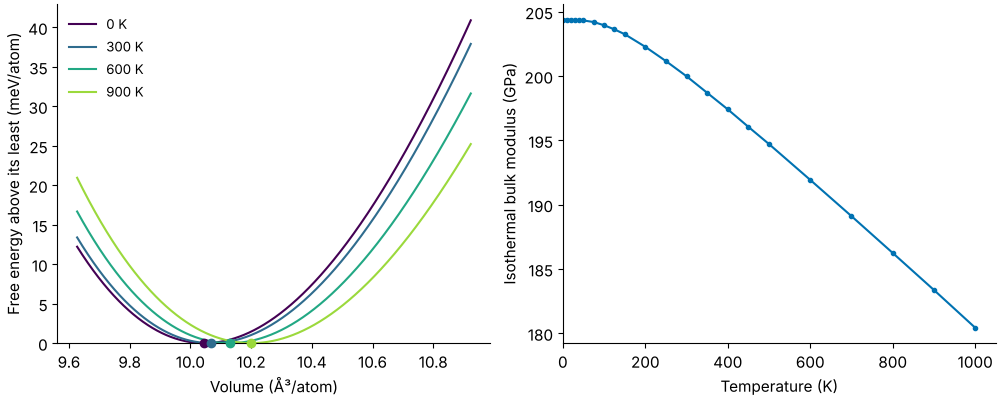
The fitted quasi-harmonic free energy of ordering F1-1 against volume, each curve measured from its own lowest value, with a dot on each minimum that lies inside the range (left). The bulk modulus is the curvature at the minimum (right).

#### Error bars

The first-order calculation was repeated with a supercell of 1710 atoms, a mesh of 8×6×4 and strains of ±1.0%. Its lowest mode is 0.65 THz. At 300 K the two runs give the following.

| Run | α along a (10⁻⁶/K) | along b | along c | α volume | γ = αBV/Cv | Static B (GPa) | Cp (J/(K mol of atoms)) | Entropy (J/(K mol of atoms)) |
| --- | --- | --- | --- | --- | --- | --- | --- | --- |
| Main | 5.29 | 6.27 | 3.70 | 15.46 | 1.14 | 209.73 | 17.19 | 14.10 |
| Repeated | 5.36 | 6.03 | 3.66 | 15.27 | 1.12 | 209.34 | 17.19 | 14.10 |

The fit over volume was repeated without an outer volume.

| Fit | B (GPa) | α volume (10⁻⁶/K) |
| --- | --- | --- |
| All volumes | 199.98 | 16.18 |
| Without the smallest | 200.97 | 16.20 |
| Without the largest | 199.68 | 16.21 |

| Value | Source | Arithmetic | Change |
| --- | --- | --- | --- |
| Volume expansion, first order (10⁻⁶/K) | supercell, mesh and strain | 15.27 − 15.46 | −0.19 |
| Volume expansion, first order (10⁻⁶/K) | the two theories | 16.18 − 15.46 | 0.72 |
| Volume expansion, quasi-harmonic over volume (10⁻⁶/K) | the two theories | 15.46 − 16.18 | −0.72 |
| Volume expansion, quasi-harmonic over volume (10⁻⁶/K) | the fit's range | 16.21 − 16.18 | 0.03 |
| Grüneisen parameter, αBV/Cv | supercell, mesh and strain | 1.12 − 1.14 | −0.02 |
| Grüneisen parameter, αBV/Cv | the two theories | 0.72 × 0.0737, which is BV/Cv in 10⁶ K | 0.05 |
| Cp (J/(K mol of atoms)) | supercell, mesh and strain | 17.19 − 17.19 | 0.00 |
| Cp (J/(K mol of atoms)) | the expansion's bar | 2 × 0.74/15.46 × 0.09, which is Cp − Cv | 0.01 |
| Vibrational entropy (J/(K mol of atoms)) | supercell, mesh and strain | 14.10 − 14.10 | 0.00 |
| Static bulk modulus (GPa) | supercell, mesh and strain | 209.34 − 209.73 | −0.39 |
| Bulk modulus, quasi-harmonic over volume (GPa) | the fit's range | 200.97 − 199.98 | 0.99 |

A value's bar is the root of the sum of the squares of its changes, and at least one in the last place that is printed.

### Ordering F1-5

The ordering (P1, 60 atoms) was taken from DFT and relaxed again in the learned potential, since phonons need a structure at rest in the forces that are used. Its volume went from 10.079 to 9.978 Å³ per atom, a change of −1.0%, and the furthest that an atom moved within the cell was 0.030 Å. The conventional cell is then a = 7.086, b = 8.722 and c = 10.622 Å, with α = 70.8°, β = 77.9° and γ = 77.6°.

The force constants come from moving each of the 60 atoms of the primitive cell by ±0.02 Å along three axes, in a supercell of 3540 atoms whose shortest repeat is 34.9 Å. On a mesh of 8×6×6 wave vectors, which avoids Γ, the frequencies reach 31.82 THz and average 13.38 THz. The lowest is 0.52 THz, so none is imaginary.

The mesh's modes are spread as follows, per atom of the crystal. Each mode is divided among the elements by their shares of its kinetic energy.

| Frequency (THz) | All | O | P | Cr | Ga | Ru |
| --- | --- | --- | --- | --- | --- | --- |
| 0.00 to 1.06 | 0.0014 | 0.0003 | 0.0001 | 0.0001 | 0.0002 | 0.0007 |
| 1.06 to 2.12 | 0.0122 | 0.0028 | 0.0006 | 0.0010 | 0.0016 | 0.0062 |
| 2.12 to 3.18 | 0.0353 | 0.0077 | 0.0014 | 0.0024 | 0.0057 | 0.0181 |
| 3.18 to 4.24 | 0.0807 | 0.0142 | 0.0032 | 0.0050 | 0.0212 | 0.0371 |
| 4.24 to 5.30 | 0.1529 | 0.0228 | 0.0057 | 0.0102 | 0.0458 | 0.0685 |
| 5.30 to 6.37 | 0.1978 | 0.0280 | 0.0049 | 0.0199 | 0.0381 | 0.1068 |
| 6.37 to 7.43 | 0.2098 | 0.0345 | 0.0056 | 0.0283 | 0.0215 | 0.1199 |
| 7.43 to 8.49 | 0.1752 | 0.0492 | 0.0128 | 0.0230 | 0.0165 | 0.0738 |
| 8.49 to 9.55 | 0.1433 | 0.0603 | 0.0068 | 0.0139 | 0.0146 | 0.0477 |
| 9.55 to 10.61 | 0.1709 | 0.0794 | 0.0172 | 0.0230 | 0.0132 | 0.0381 |
| 10.61 to 11.67 | 0.1175 | 0.0499 | 0.0265 | 0.0200 | 0.0073 | 0.0137 |
| 11.67 to 12.73 | 0.1007 | 0.0708 | 0.0165 | 0.0043 | 0.0019 | 0.0072 |
| 12.73 to 13.79 | 0.1645 | 0.1336 | 0.0089 | 0.0101 | 0.0031 | 0.0088 |
| 13.79 to 14.85 | 0.1744 | 0.1521 | 0.0037 | 0.0065 | 0.0026 | 0.0095 |
| 14.85 to 15.91 | 0.2219 | 0.1945 | 0.0066 | 0.0063 | 0.0015 | 0.0129 |
| 15.91 to 16.97 | 0.2337 | 0.2051 | 0.0105 | 0.0063 | 0.0018 | 0.0100 |
| 16.97 to 18.04 | 0.1890 | 0.1696 | 0.0071 | 0.0045 | 0.0015 | 0.0062 |
| 18.04 to 19.10 | 0.1022 | 0.0935 | 0.0021 | 0.0046 | 0.0008 | 0.0012 |
| 19.10 to 20.16 | 0.0666 | 0.0566 | 0.0049 | 0.0031 | 0.0005 | 0.0015 |
| 20.16 to 21.22 | 0.1469 | 0.1286 | 0.0077 | 0.0034 | 0.0002 | 0.0069 |
| 21.22 to 22.28 | 0.1032 | 0.0873 | 0.0117 | 0.0013 | 0.0002 | 0.0028 |
| 23.34 to 24.40 | 0.0167 | 0.0151 | 0.0001 | 0.0007 | 0.0001 | 0.0007 |
| 24.40 to 25.46 | 0.0167 | 0.0149 | 0.0001 | 0.0010 | 0.0000 | 0.0006 |
| 25.46 to 26.52 | 0.0278 | 0.0258 | 0.0003 | 0.0006 | 0.0001 | 0.0010 |
| 26.52 to 27.58 | 0.0056 | 0.0052 | 0.0000 | 0.0001 | 0.0000 | 0.0002 |
| 27.58 to 28.64 | 0.0343 | 0.0253 | 0.0088 | 0.0001 | 0.0000 | 0.0000 |
| 28.64 to 29.71 | 0.0367 | 0.0266 | 0.0100 | 0.0001 | 0.0000 | 0.0000 |
| 29.71 to 30.77 | 0.0221 | 0.0162 | 0.0059 | 0.0000 | 0.0000 | 0.0000 |
| 30.77 to 31.83 | 0.0403 | 0.0299 | 0.0103 | 0.0000 | 0.0000 | 0.0000 |

#### Heat capacity and entropy

With x = hν/kT, a mode adds k·x²eˣ/(eˣ − 1)² to the heat capacity, k[x/(eˣ − 1) − ln(1 − e⁻ˣ)] to the entropy, and hν/2 + kT ln(1 − e⁻ˣ) to the free energy. These are averaged over the mesh, and given per atom. The mean square frequency is 221.53 THz², which corresponds to a Debye temperature of (h/k)·√(5⟨ν²⟩/3) = 922 K.

| T (K) | Free energy (meV) | Energy (meV) | Entropy (k) | Cv (k) | Cv (J/(g K)) |
| --- | --- | --- | --- | --- | --- |
| 0 | 82.97 | 82.97 | 0.0000 | 0.0000 | 0.0000 |
| 30 | 82.97 | 82.99 | 0.0096 | 0.0308 | 0.0064 |
| 40 | 82.95 | 83.03 | 0.0239 | 0.0748 | 0.0155 |
| 50 | 82.92 | 83.13 | 0.0472 | 0.1390 | 0.0289 |
| 75 | 82.73 | 83.65 | 0.1421 | 0.3523 | 0.0732 |
| 100 | 82.28 | 84.66 | 0.2763 | 0.5943 | 0.1236 |
| 125 | 81.52 | 86.21 | 0.4353 | 0.8394 | 0.1745 |
| 150 | 80.40 | 88.27 | 0.6094 | 1.0751 | 0.2235 |
| 200 | 76.98 | 93.83 | 0.9775 | 1.4892 | 0.3096 |
| 250 | 71.97 | 100.98 | 1.3463 | 1.8136 | 0.3771 |
| 300 | 65.40 | 109.34 | 1.6997 | 2.0586 | 0.4280 |
| 350 | 57.36 | 118.63 | 2.0315 | 2.2425 | 0.4662 |
| 400 | 47.93 | 128.60 | 2.3404 | 2.3813 | 0.4951 |
| 450 | 37.22 | 139.10 | 2.6273 | 2.4875 | 0.5172 |
| 500 | 25.32 | 150.00 | 2.8938 | 2.5699 | 0.5343 |
| 600 | −1.73 | 172.69 | 3.3735 | 2.6865 | 0.5585 |
| 700 | −32.65 | 196.19 | 3.7937 | 2.7625 | 0.5743 |
| 800 | −66.98 | 220.23 | 4.1662 | 2.8144 | 0.5851 |
| 900 | −104.34 | 244.65 | 4.4999 | 2.8512 | 0.5928 |
| 1000 | −144.44 | 269.34 | 4.8018 | 2.8782 | 0.5984 |

#### Stiffness

The cell was strained by ±0.6% in each of the six Voigt directions, with shears as engineering strains, and its atoms were relaxed each time. x, y and z are the Cartesian axes in which the conventional cell's unit vectors are a = (1.000, 0.000, 0.000), b = (0.214, 0.977, 0.000), c = (0.210, 0.290, 0.934). Stresses are in GPa, and positive in tension.

| Strain | xx | yy | zz | yz | xz | xy | Energy (meV/atom) | Largest shift (Å) |
| --- | --- | --- | --- | --- | --- | --- | --- | --- |
| +xx | 1.849 | 0.724 | 0.822 | −0.051 | −0.009 | 0.072 | 0.348 | 0.012 |
| −xx | −1.923 | −0.758 | −0.863 | 0.053 | 0.010 | −0.067 | 0.358 | 0.012 |
| +yy | 0.728 | 2.694 | 0.915 | −0.117 | −0.142 | 0.234 | 0.507 | 0.010 |
| −yy | −0.755 | −2.778 | −0.965 | 0.124 | 0.150 | −0.238 | 0.518 | 0.011 |
| +zz | 0.819 | 0.917 | 2.127 | 0.128 | −0.211 | 0.025 | 0.401 | 0.006 |
| −zz | −0.867 | −0.963 | −2.201 | −0.143 | 0.221 | −0.024 | 0.410 | 0.006 |
| +yz | −0.054 | −0.123 | 0.132 | 0.777 | −0.025 | −0.120 | 0.147 | 0.007 |
| −yz | 0.052 | 0.118 | −0.139 | −0.777 | 0.028 | 0.120 | 0.147 | 0.007 |
| +xz | −0.015 | −0.151 | −0.224 | −0.026 | 0.762 | −0.078 | 0.144 | 0.007 |
| −xz | 0.004 | 0.142 | 0.208 | 0.026 | −0.762 | 0.078 | 0.144 | 0.007 |
| +xy | 0.070 | 0.237 | 0.023 | −0.119 | −0.079 | 0.602 | 0.114 | 0.005 |
| −xy | −0.069 | −0.236 | −0.026 | 0.121 | 0.077 | −0.598 | 0.113 | 0.005 |

Each column of the stiffness is the difference between two such stresses over 0.012. So C₁₁ = (1.849 − (−1.923))/0.012 = 314.3 GPa. Making the matrix symmetric and giving it the relaxed structure's symmetry changes no entry by more than 0.1 GPa.

| C (GPa) | xx | yy | zz | yz | xz | xy |
| --- | --- | --- | --- | --- | --- | --- |
| xx | 314.3 | 123.5 | 140.5 | −8.7 | −1.6 | 11.6 |
| yy | 123.5 | 456.0 | 156.6 | −20.1 | −24.4 | 39.3 |
| zz | 140.5 | 156.6 | 360.7 | 22.6 | −36.0 | 4.1 |
| yz | −8.7 | −20.1 | 22.6 | 129.5 | −4.3 | −20.0 |
| xz | −1.6 | −24.4 | −36.0 | −4.3 | 127.0 | −13.0 |
| xy | 11.6 | 39.3 | 4.1 | −20.0 | −13.0 | 100.0 |

Its least eigenvalue is 84.3 GPa, so it resists every strain. Its inverse is the compliance S, and one over the sum of S's upper left nine entries is the static bulk modulus under even pressure, 209.1 GPa.

#### Grüneisen parameters

The force constants were calculated again in each of the twelve strained cells. A mode with eigenvector e and angular frequency ω then has γᵢ = −⟨e|∂D/∂εᵢ|e⟩/(2ω²) = −∂ln ω/∂εᵢ, where D is the dynamical matrix, and its volume parameter is the mean of γ along x, y and z. The optical modes at Γ are these. Modes within 0.005 THz share their mean. No separate long-range electric term is added to the phonons, so the splitting of longitudinal from transverse optical modes is missing at Γ and rough near it.

| Mode | THz | Mostly | γ xx | γ yy | γ zz | γ volume |
| --- | --- | --- | --- | --- | --- | --- |
| 4 | 3.54 | Ga 77% | 4.46 | −0.28 | 1.10 | 1.76 |
| 5 | 3.84 | Ru 49% | 0.88 | 1.04 | 0.93 | 0.95 |
| 6 | 3.96 | Ru 37% | 1.16 | 0.57 | 0.93 | 0.89 |
| 7 | 4.03 | Ru 61% | 1.58 | 0.57 | 1.70 | 1.28 |
| 8 | 4.23 | Ru 48% | 1.49 | 0.51 | 0.92 | 0.97 |
| 9 | 4.31 | Ru 70% | 0.97 | −0.10 | 0.43 | 0.44 |
| 10 | 4.42 | Ru 41% | 0.96 | 0.94 | 0.67 | 0.86 |
| 11 | 4.50 | Ga 40% | 1.00 | 0.77 | 0.65 | 0.81 |
| 12 | 4.68 | Ru 43% | 1.30 | 0.63 | 0.84 | 0.92 |
| 13 | 4.84 | Ru 36% | 0.65 | 1.19 | 0.80 | 0.88 |
| 14 | 4.88 | Ru 72% | 0.73 | 1.22 | 0.78 | 0.91 |
| 15 | 4.92 | Ga 41% | 0.59 | 0.55 | 0.36 | 0.50 |
| 16 | 5.08 | Ga 38% | 2.30 | 0.60 | 0.89 | 1.27 |
| 17 | 5.27 | Ru 50% | 1.33 | 0.32 | 1.00 | 0.88 |
| 18 | 5.36 | Ru 40% | 1.20 | 0.59 | 0.69 | 0.83 |
| 19 | 5.48 | Ru 55% | 1.01 | 1.58 | 1.09 | 1.22 |
| 20 | 5.55 | Ru 60% | 1.04 | 1.16 | 1.71 | 1.30 |
| 21 | 5.81 | Ru 53% | 0.87 | 1.31 | 1.26 | 1.15 |
| 22 | 5.86 | Ru 59% | 0.92 | 1.13 | 1.48 | 1.17 |
| 23 | 5.98 | Ru 55% | 0.90 | 1.12 | 1.23 | 1.08 |
| 24 | 6.05 | Ru 74% | 0.94 | 0.97 | 1.43 | 1.11 |
| 25 | 6.14 | Ru 58% | 0.93 | 1.20 | 1.12 | 1.08 |
| 26 | 6.20 | Ru 53% | 1.29 | 1.15 | 1.30 | 1.25 |
| 27 | 6.29 | Ru 48% | 0.97 | 0.96 | 1.21 | 1.05 |
| 28 | 6.34 | Ru 59% | 1.20 | 1.18 | 1.79 | 1.39 |
| 29 | 6.46 | Ru 50% | 1.40 | 1.40 | 1.35 | 1.38 |
| 30 | 6.49 | Ru 55% | 1.14 | 1.36 | 1.69 | 1.40 |
| 31 | 6.56 | Ru 63% | 1.38 | 0.49 | 1.06 | 0.97 |
| 32 | 6.69 | Ru 57% | 1.29 | 1.35 | 1.44 | 1.36 |
| 33 | 6.72 | Ru 58% | 0.93 | 0.74 | 1.21 | 0.96 |
| 34 | 6.80 | Ru 53% | 1.06 | 0.97 | 0.99 | 1.01 |
| 35 | 6.90 | Ru 58% | 1.54 | 0.77 | 0.97 | 1.10 |
| 36 | 7.08 | Ru 66% | 1.47 | 0.91 | 1.10 | 1.16 |
| 37 | 7.10 | Ru 65% | 1.00 | 1.55 | 1.08 | 1.21 |
| 38 | 7.19 | Ru 66% | 1.10 | 1.34 | 1.12 | 1.19 |
| 39 | 7.21 | Ru 42% | 1.25 | 1.05 | 1.21 | 1.17 |
| 40 | 7.26 | Ru 76% | 1.04 | 1.12 | 1.11 | 1.09 |
| 41 | 7.28 | Ru 52% | 1.25 | 1.30 | 1.11 | 1.22 |
| 42 | 7.45 | Ru 61% | 1.07 | 1.04 | 0.97 | 1.03 |
| 43 | 7.56 | Ru 45% | 0.81 | 0.76 | 1.19 | 0.92 |
| 44 | 7.72 | Ru 41% | 0.90 | 1.09 | 1.29 | 1.09 |
| 45 | 7.73 | Ru 58% | 1.69 | 0.74 | 1.24 | 1.22 |
| 46 | 7.84 | O 30% | 1.24 | 0.86 | 1.10 | 1.07 |
| 47 | 7.92 | Ru 45% | 0.72 | 0.97 | 1.16 | 0.95 |
| 48 | 8.06 | Ru 42% | 0.99 | 1.16 | 0.97 | 1.04 |
| 49 | 8.14 | Ru 46% | 1.35 | 1.04 | 1.14 | 1.17 |
| 50 | 8.18 | O 46% | 1.39 | 1.81 | 1.07 | 1.42 |
| 51 | 8.22 | Ru 47% | 1.41 | 1.57 | 1.21 | 1.40 |
| 52 | 8.42 | Ru 34% | 1.10 | 1.21 | 1.29 | 1.20 |
| 53 | 8.51 | Ru 33% | 1.09 | 0.90 | 1.63 | 1.20 |
| 54 | 8.82 | O 34% | 0.95 | 1.29 | 1.14 | 1.13 |
| 55 | 8.97 | O 62% | 1.17 | 0.59 | 0.75 | 0.84 |
| 56 | 9.13 | O 45% | 1.44 | 0.74 | 1.00 | 1.06 |
| 57 | 9.18 | O 44% | 0.86 | 1.03 | 1.07 | 0.99 |
| 58 | 9.24 | Ru 38% | 1.09 | 1.11 | 1.19 | 1.13 |
| 59 | 9.32 | O 34% | 1.10 | 0.98 | 1.10 | 1.06 |
| 60 | 9.43 | Ru 47% | 1.13 | 0.75 | 1.06 | 0.98 |
| 61 | 9.48 | O 51% | 0.94 | 0.85 | 0.90 | 0.90 |
| 62 | 9.54 | O 71% | 1.23 | 0.19 | 0.69 | 0.70 |
| 63 | 9.70 | O 42% | 1.28 | 0.97 | 1.11 | 1.12 |
| 64 | 9.88 | O 61% | 1.06 | 0.72 | 1.26 | 1.01 |
| 65 | 10.05 | O 60% | 1.52 | 1.37 | 2.47 | 1.79 |
| 66 | 10.14 | O 66% | 0.73 | 0.40 | 0.83 | 0.65 |
| 67 | 10.16 | O 44% | 1.32 | 0.77 | 1.61 | 1.23 |
| 68 | 10.23 | O 40% | 0.93 | 1.06 | 1.58 | 1.19 |
| 69 | 10.31 | O 46% | 1.14 | 0.57 | 1.15 | 0.95 |
| 70 | 10.43 | O 44% | 1.55 | 0.84 | 1.62 | 1.34 |
| 71 | 10.57 | Ru 31% | 1.01 | 0.91 | 1.71 | 1.21 |
| 72 | 10.75 | O 46% | 1.19 | 1.26 | 2.47 | 1.64 |
| 73 | 10.91 | O 38% | 1.23 | 1.15 | 1.84 | 1.41 |
| 74 | 11.02 | O 42% | 1.30 | 1.16 | 2.25 | 1.57 |
| 75 | 11.14 | O 46% | 1.18 | 1.07 | 1.69 | 1.31 |
| 76 | 11.21 | O 34% | 0.65 | 1.22 | 1.36 | 1.07 |
| 77 | 11.39 | O 41% | 0.67 | 1.07 | 1.89 | 1.21 |
| 78 | 11.50 | O 51% | −0.39 | 0.80 | 1.77 | 0.73 |
| 79 | 11.60 | O 54% | −0.35 | 0.85 | 1.84 | 0.78 |
| 80 | 11.90 | O 55% | −0.32 | 0.70 | 1.24 | 0.54 |
| 81 | 12.17 | O 72% | 1.05 | 1.65 | 1.39 | 1.36 |
| 82 | 12.26 | O 72% | 1.49 | 2.15 | 1.52 | 1.72 |
| 83 | 12.47 | O 91% | 1.58 | 1.66 | 1.20 | 1.48 |
| 84 | 12.59 | O 82% | 1.12 | 1.97 | 1.32 | 1.47 |
| 85 | 12.74 | O 76% | 1.27 | 2.02 | 1.25 | 1.52 |
| 86 | 12.88 | O 82% | 1.25 | 1.91 | 1.33 | 1.50 |
| 87 | 13.04 | O 81% | 1.55 | 1.75 | 1.67 | 1.66 |
| 88 | 13.15 | O 85% | 1.27 | 1.91 | 1.35 | 1.51 |
| 89 | 13.30 | O 82% | 1.28 | 1.65 | 1.53 | 1.49 |
| 90 | 13.36 | O 82% | 1.37 | 1.66 | 1.44 | 1.49 |
| 91 | 13.50 | O 80% | 1.25 | 1.72 | 1.53 | 1.50 |
| 92 | 13.59 | O 79% | 1.09 | 2.14 | 1.55 | 1.60 |
| 93 | 13.61 | O 89% | 1.19 | 1.60 | 1.27 | 1.35 |
| 94 | 13.73 | O 71% | 0.97 | 1.99 | 1.41 | 1.46 |
| 95 | 13.85 | O 81% | 1.13 | 1.74 | 1.37 | 1.41 |
| 96 | 14.02 | O 86% | 1.23 | 1.49 | 1.28 | 1.34 |
| 97 | 14.06 | O 87% | 0.99 | 1.93 | 1.40 | 1.44 |
| 98 | 14.23 | O 84% | 1.22 | 1.58 | 1.51 | 1.43 |
| 99 | 14.39 | O 93% | 1.37 | 1.27 | 2.03 | 1.56 |
| 100 | 14.42 | O 91% | 1.25 | 1.33 | 2.02 | 1.53 |
| 101 | 14.49 | O 90% | 1.40 | 1.22 | 1.64 | 1.42 |
| 102 | 14.59 | O 90% | 1.27 | 1.30 | 1.71 | 1.43 |
| 103 | 14.68 | O 90% | 1.45 | 1.26 | 1.92 | 1.54 |
| 104 | 14.86 | O 86% | 1.17 | 1.44 | 1.29 | 1.30 |
| 105 | 14.87 | O 91% | 1.18 | 1.43 | 1.30 | 1.30 |
| 106 | 14.95 | O 89% | 0.86 | 1.55 | 1.19 | 1.20 |
| 107 | 14.97 | O 90% | 1.09 | 1.11 | 1.09 | 1.09 |
| 108 | 15.10 | O 88% | 1.21 | 1.09 | 1.14 | 1.14 |
| 109 | 15.25 | O 87% | 1.21 | 1.51 | 1.38 | 1.36 |
| 110 | 15.28 | O 85% | 1.28 | 1.28 | 1.30 | 1.29 |
| 111 | 15.31 | O 86% | 1.12 | 1.50 | 1.37 | 1.33 |
| 112 | 15.35 | O 86% | 0.99 | 1.85 | 1.30 | 1.38 |
| 113 | 15.41 | O 88% | 1.15 | 1.65 | 1.26 | 1.35 |
| 114 | 15.59 | O 86% | 1.03 | 1.51 | 1.18 | 1.24 |
| 115 | 15.67 | O 87% | 1.17 | 1.18 | 1.07 | 1.14 |
| 116 | 15.80 | O 87% | 1.01 | 1.34 | 1.09 | 1.14 |
| 117 | 15.84 | O 90% | 1.29 | 1.38 | 1.22 | 1.29 |
| 118 | 15.96 | O 93% | 1.06 | 1.33 | 1.17 | 1.19 |
| 119 | 16.08 | O 80% | 0.86 | 1.47 | 1.21 | 1.18 |
| 120 | 16.11 | O 87% | 0.99 | 1.68 | 1.19 | 1.29 |
| 121 | 16.27 | O 88% | 1.32 | 1.60 | 1.26 | 1.40 |
| 122 | 16.29 | O 86% | 1.14 | 1.84 | 1.30 | 1.43 |
| 123 | 16.35 | O 86% | 1.08 | 1.74 | 1.24 | 1.35 |
| 124 | 16.48 | O 90% | 1.13 | 1.63 | 1.10 | 1.29 |
| 125 | 16.52 | O 90% | 1.33 | 1.33 | 1.19 | 1.28 |
| 126 | 16.56 | O 89% | 1.66 | 1.39 | 1.08 | 1.37 |
| 127 | 16.66 | O 91% | 1.43 | 1.53 | 1.06 | 1.34 |
| 128 | 16.69 | O 87% | 1.62 | 1.21 | 1.29 | 1.38 |
| 129 | 16.75 | O 86% | 0.97 | 1.73 | 1.19 | 1.30 |
| 130 | 16.82 | O 89% | 1.06 | 1.85 | 1.18 | 1.36 |
| 131 | 16.93 | O 92% | 1.17 | 1.65 | 0.99 | 1.27 |
| 132 | 17.00 | O 83% | 1.55 | 1.41 | 1.33 | 1.43 |
| 133 | 17.22 | O 91% | 1.91 | 0.90 | 1.47 | 1.43 |
| 134 | 17.23 | O 92% | 1.88 | 0.88 | 1.57 | 1.44 |
| 135 | 17.45 | O 90% | 1.47 | 0.79 | 1.20 | 1.16 |
| 136 | 17.54 | O 91% | 1.68 | 0.79 | 1.40 | 1.29 |
| 137 | 17.63 | O 86% | 1.20 | 0.78 | 1.05 | 1.01 |
| 138 | 17.70 | O 92% | 1.83 | 0.99 | 1.25 | 1.36 |
| 139 | 17.78 | O 92% | 1.95 | 0.78 | 1.42 | 1.38 |
| 140 | 17.85 | O 85% | 1.31 | 1.22 | 1.41 | 1.31 |
| 141 | 17.96 | O 95% | 1.73 | 0.70 | 1.31 | 1.25 |
| 142 | 17.98 | O 90% | 1.21 | 0.70 | 1.09 | 1.00 |
| 143 | 18.06 | O 90% | 1.05 | 1.00 | 1.05 | 1.03 |
| 144 | 18.11 | O 91% | 1.24 | 0.83 | 1.31 | 1.13 |
| 145 | 18.15 | O 83% | 0.96 | 1.07 | 1.01 | 1.01 |
| 146 | 18.21 | O 89% | 0.85 | 1.32 | 1.25 | 1.14 |
| 147 | 18.30 | O 93% | 1.30 | 1.03 | 1.31 | 1.21 |
| 148 | 18.70 | O 94% | 1.77 | 1.11 | 1.26 | 1.38 |
| 149 | 18.88 | O 96% | 1.88 | 1.00 | 1.26 | 1.38 |
| 150 | 19.34 | O 99% | 1.89 | 1.03 | 1.28 | 1.40 |
| 151 | 19.78 | O 82% | 0.52 | 1.34 | 0.90 | 0.92 |
| 152 | 20.06 | O 87% | 0.67 | 1.15 | 0.72 | 0.85 |
| 153 | 20.10 | O 84% | 0.55 | 1.18 | 0.80 | 0.84 |
| 154 | 20.21 | O 78% | 0.59 | 1.38 | 0.88 | 0.95 |
| 155 | 20.30 | O 83% | 0.62 | 1.25 | 0.89 | 0.92 |
| 156 | 20.37 | O 87% | 0.86 | 1.19 | 0.86 | 0.97 |
| 157 | 20.43 | O 89% | 0.78 | 1.24 | 0.85 | 0.96 |
| 158 | 20.52 | O 89% | 0.53 | 1.01 | 0.80 | 0.78 |
| 159 | 20.62 | O 90% | 1.15 | 1.06 | 0.87 | 1.03 |
| 160 | 20.68 | O 91% | 0.75 | 0.95 | 0.83 | 0.84 |
| 161 | 21.00 | O 86% | 0.96 | 0.95 | 0.89 | 0.93 |
| 162 | 21.08 | O 84% | 0.27 | 1.09 | 0.91 | 0.76 |
| 163 | 21.37 | O 96% | 1.85 | 1.03 | 1.08 | 1.32 |
| 164 | 21.41 | O 92% | 1.64 | 0.98 | 1.02 | 1.22 |
| 165 | 21.63 | O 79% | 0.08 | 0.94 | 0.60 | 0.54 |
| 166 | 21.77 | O 79% | 0.15 | 0.95 | 0.69 | 0.60 |
| 167 | 21.83 | O 80% | 0.18 | 1.01 | 0.70 | 0.63 |
| 168 | 22.11 | O 83% | −0.05 | 0.71 | 0.71 | 0.46 |
| 169 | 23.84 | O 91% | 0.76 | 2.17 | 1.45 | 1.46 |
| 170 | 24.59 | O 90% | 0.74 | 2.04 | 1.52 | 1.43 |
| 171 | 25.73 | O 92% | 0.63 | 2.03 | 1.09 | 1.25 |
| 172 | 26.39 | O 93% | 0.55 | 2.02 | 1.01 | 1.19 |
| 173 | 28.33 | O 73% | 0.49 | 0.96 | 1.26 | 0.91 |
| 174 | 28.40 | O 75% | 0.51 | 0.95 | 1.24 | 0.90 |
| 175 | 28.69 | O 74% | 0.48 | 0.94 | 1.21 | 0.88 |
| 176 | 29.35 | O 67% | 0.48 | 0.98 | 1.12 | 0.86 |
| 177 | 29.68 | O 76% | 0.45 | 1.76 | 0.86 | 1.02 |
| 178 | 30.57 | O 75% | 0.35 | 1.61 | 0.80 | 0.92 |
| 179 | 31.61 | O 75% | 0.38 | 1.83 | 0.61 | 0.94 |
| 180 | 31.82 | O 74% | 0.37 | 1.75 | 0.61 | 0.91 |

Over the whole mesh, with the branches numbered by frequency at each wave vector:

| Branch | Range (THz) | Mean γ | Its standard deviation | Heat capacity at 300 K (k) | Mostly |
| --- | --- | --- | --- | --- | --- |
| 1 | 0.52 to 3.29 | 0.58 | 0.29 | 0.989 | Ru 51% |
| 2 | 0.58 to 3.46 | 0.78 | 0.20 | 0.987 | Ru 52% |
| 3 | 0.91 to 3.70 | 0.93 | 0.42 | 0.981 | Ru 49% |
| 4 | 2.41 to 3.83 | 0.94 | 0.30 | 0.977 | Ru 48% |
| 5 | 2.89 to 3.93 | 0.96 | 0.27 | 0.973 | Ru 47% |
| 6 | 3.29 to 4.12 | 1.03 | 0.25 | 0.970 | Ru 48% |
| 7 | 3.70 to 4.21 | 1.14 | 0.28 | 0.967 | Ru 42% |
| 8 | 3.91 to 4.45 | 1.11 | 0.26 | 0.963 | Ru 45% |
| 9 | 3.98 to 4.61 | 1.07 | 0.21 | 0.960 | Ru 43% |
| 10 | 4.32 to 4.72 | 1.01 | 0.16 | 0.958 | Ru 41% |
| 11 | 4.43 to 4.82 | 1.05 | 0.16 | 0.956 | Ru 39% |
| 12 | 4.53 to 4.92 | 1.03 | 0.16 | 0.954 | Ru 41% |
| 13 | 4.66 to 5.03 | 1.03 | 0.17 | 0.951 | Ru 44% |
| 14 | 4.75 to 5.14 | 1.06 | 0.14 | 0.949 | Ru 46% |
| 15 | 4.89 to 5.25 | 1.08 | 0.14 | 0.947 | Ru 47% |
| 16 | 5.01 to 5.33 | 1.04 | 0.12 | 0.945 | Ru 50% |
| 17 | 5.04 to 5.45 | 1.06 | 0.12 | 0.943 | Ru 51% |
| 18 | 5.18 to 5.50 | 1.08 | 0.12 | 0.941 | Ru 53% |
| 19 | 5.26 to 5.61 | 1.03 | 0.13 | 0.939 | Ru 53% |
| 20 | 5.36 to 5.69 | 1.08 | 0.13 | 0.937 | Ru 54% |
| 21 | 5.50 to 5.82 | 1.07 | 0.14 | 0.934 | Ru 53% |
| 22 | 5.61 to 5.89 | 1.05 | 0.14 | 0.932 | Ru 54% |
| 23 | 5.68 to 5.99 | 1.07 | 0.13 | 0.930 | Ru 55% |
| 24 | 5.83 to 6.08 | 1.07 | 0.14 | 0.928 | Ru 55% |
| 25 | 5.89 to 6.14 | 1.10 | 0.14 | 0.926 | Ru 55% |
| 26 | 6.00 to 6.20 | 1.09 | 0.13 | 0.924 | Ru 54% |
| 27 | 6.08 to 6.28 | 1.08 | 0.12 | 0.922 | Ru 55% |
| 28 | 6.13 to 6.38 | 1.11 | 0.13 | 0.920 | Ru 53% |
| 29 | 6.22 to 6.46 | 1.13 | 0.11 | 0.918 | Ru 54% |
| 30 | 6.27 to 6.52 | 1.15 | 0.13 | 0.917 | Ru 56% |
| 31 | 6.37 to 6.62 | 1.11 | 0.13 | 0.914 | Ru 56% |
| 32 | 6.44 to 6.70 | 1.16 | 0.12 | 0.912 | Ru 59% |
| 33 | 6.53 to 6.80 | 1.11 | 0.13 | 0.910 | Ru 60% |
| 34 | 6.60 to 6.88 | 1.10 | 0.12 | 0.908 | Ru 61% |
| 35 | 6.65 to 6.93 | 1.09 | 0.14 | 0.906 | Ru 62% |
| 36 | 6.75 to 7.07 | 1.10 | 0.11 | 0.904 | Ru 61% |
| 37 | 6.86 to 7.13 | 1.12 | 0.16 | 0.902 | Ru 58% |
| 38 | 6.90 to 7.20 | 1.14 | 0.17 | 0.900 | Ru 58% |
| 39 | 7.04 to 7.26 | 1.14 | 0.13 | 0.897 | Ru 55% |
| 40 | 7.14 to 7.35 | 1.17 | 0.12 | 0.895 | Ru 53% |
| 41 | 7.21 to 7.48 | 1.19 | 0.12 | 0.892 | Ru 53% |
| 42 | 7.30 to 7.56 | 1.20 | 0.12 | 0.890 | Ru 54% |
| 43 | 7.42 to 7.65 | 1.17 | 0.13 | 0.887 | Ru 51% |
| 44 | 7.49 to 7.75 | 1.21 | 0.12 | 0.885 | Ru 51% |
| 45 | 7.58 to 7.84 | 1.19 | 0.12 | 0.882 | Ru 48% |
| 46 | 7.66 to 7.91 | 1.16 | 0.10 | 0.880 | Ru 40% |
| 47 | 7.78 to 8.08 | 1.19 | 0.09 | 0.876 | Ru 40% |
| 48 | 7.88 to 8.16 | 1.15 | 0.11 | 0.873 | Ru 39% |
| 49 | 7.98 to 8.21 | 1.16 | 0.12 | 0.870 | Ru 36% |
| 50 | 8.08 to 8.32 | 1.13 | 0.10 | 0.868 | O 38% |
| 51 | 8.18 to 8.44 | 1.15 | 0.10 | 0.865 | O 36% |
| 52 | 8.32 to 8.56 | 1.18 | 0.09 | 0.861 | Ru 38% |
| 53 | 8.41 to 8.80 | 1.13 | 0.09 | 0.856 | Ru 37% |
| 54 | 8.61 to 8.88 | 1.08 | 0.08 | 0.851 | O 41% |
| 55 | 8.76 to 9.02 | 1.06 | 0.09 | 0.847 | O 41% |
| 56 | 8.90 to 9.13 | 1.01 | 0.09 | 0.843 | O 43% |
| 57 | 9.00 to 9.22 | 0.95 | 0.11 | 0.840 | O 47% |
| 58 | 9.13 to 9.36 | 0.97 | 0.09 | 0.836 | O 42% |
| 59 | 9.21 to 9.44 | 0.97 | 0.08 | 0.833 | O 42% |
| 60 | 9.33 to 9.65 | 0.96 | 0.08 | 0.829 | O 45% |
| 61 | 9.42 to 9.74 | 0.95 | 0.07 | 0.826 | O 48% |
| 62 | 9.50 to 9.79 | 0.99 | 0.10 | 0.823 | O 46% |
| 63 | 9.62 to 9.94 | 1.08 | 0.13 | 0.819 | O 43% |
| 64 | 9.77 to 10.02 | 1.12 | 0.19 | 0.816 | O 47% |
| 65 | 9.84 to 10.10 | 1.15 | 0.23 | 0.813 | O 48% |
| 66 | 9.93 to 10.16 | 1.30 | 0.30 | 0.810 | O 45% |
| 67 | 10.02 to 10.24 | 1.34 | 0.34 | 0.807 | O 46% |
| 68 | 10.10 to 10.33 | 1.31 | 0.28 | 0.804 | O 44% |
| 69 | 10.15 to 10.43 | 1.14 | 0.18 | 0.801 | O 49% |
| 70 | 10.29 to 10.53 | 1.15 | 0.21 | 0.798 | O 51% |
| 71 | 10.50 to 10.65 | 1.54 | 0.24 | 0.792 | O 41% |
| 72 | 10.59 to 10.79 | 1.44 | 0.22 | 0.788 | O 38% |
| 73 | 10.71 to 10.97 | 1.37 | 0.24 | 0.783 | O 35% |
| 74 | 10.87 to 11.09 | 1.43 | 0.23 | 0.777 | O 41% |
| 75 | 11.02 to 11.19 | 1.24 | 0.13 | 0.774 | O 45% |
| 76 | 11.18 to 11.43 | 1.30 | 0.14 | 0.769 | O 40% |
| 77 | 11.35 to 11.77 | 1.10 | 0.12 | 0.759 | O 50% |
| 78 | 11.47 to 11.86 | 0.96 | 0.13 | 0.755 | O 52% |
| 79 | 11.56 to 12.00 | 0.85 | 0.15 | 0.752 | O 54% |
| 80 | 11.69 to 12.08 | 0.72 | 0.19 | 0.746 | O 56% |
| 81 | 12.17 to 12.50 | 1.39 | 0.13 | 0.730 | O 73% |
| 82 | 12.27 to 12.57 | 1.56 | 0.08 | 0.725 | O 81% |
| 83 | 12.44 to 12.64 | 1.51 | 0.07 | 0.722 | O 81% |
| 84 | 12.60 to 12.80 | 1.47 | 0.07 | 0.717 | O 80% |
| 85 | 12.71 to 12.97 | 1.43 | 0.08 | 0.712 | O 77% |
| 86 | 12.84 to 13.07 | 1.43 | 0.05 | 0.708 | O 79% |
| 87 | 13.00 to 13.18 | 1.46 | 0.07 | 0.702 | O 74% |
| 88 | 13.07 to 13.33 | 1.49 | 0.06 | 0.698 | O 82% |
| 89 | 13.20 to 13.42 | 1.47 | 0.06 | 0.695 | O 83% |
| 90 | 13.28 to 13.47 | 1.46 | 0.05 | 0.691 | O 84% |
| 91 | 13.36 to 13.58 | 1.45 | 0.06 | 0.688 | O 84% |
| 92 | 13.51 to 13.70 | 1.40 | 0.04 | 0.684 | O 84% |
| 93 | 13.60 to 13.77 | 1.39 | 0.05 | 0.681 | O 84% |
| 94 | 13.68 to 13.89 | 1.43 | 0.04 | 0.678 | O 81% |
| 95 | 13.78 to 13.95 | 1.46 | 0.05 | 0.674 | O 84% |
| 96 | 13.85 to 14.09 | 1.47 | 0.05 | 0.670 | O 86% |
| 97 | 13.96 to 14.16 | 1.46 | 0.06 | 0.666 | O 87% |
| 98 | 14.05 to 14.31 | 1.48 | 0.05 | 0.662 | O 87% |
| 99 | 14.17 to 14.39 | 1.48 | 0.08 | 0.659 | O 88% |
| 100 | 14.26 to 14.47 | 1.51 | 0.09 | 0.655 | O 89% |
| 101 | 14.36 to 14.56 | 1.47 | 0.09 | 0.652 | O 88% |
| 102 | 14.50 to 14.68 | 1.37 | 0.08 | 0.648 | O 88% |
| 103 | 14.56 to 14.80 | 1.32 | 0.09 | 0.643 | O 88% |
| 104 | 14.73 to 14.88 | 1.30 | 0.06 | 0.639 | O 88% |
| 105 | 14.78 to 14.93 | 1.27 | 0.06 | 0.637 | O 88% |
| 106 | 14.89 to 15.02 | 1.30 | 0.08 | 0.634 | O 88% |
| 107 | 14.97 to 15.09 | 1.29 | 0.09 | 0.631 | O 87% |
| 108 | 15.06 to 15.21 | 1.36 | 0.09 | 0.628 | O 88% |
| 109 | 15.14 to 15.27 | 1.34 | 0.07 | 0.624 | O 88% |
| 110 | 15.23 to 15.35 | 1.32 | 0.08 | 0.621 | O 87% |
| 111 | 15.30 to 15.50 | 1.30 | 0.05 | 0.618 | O 88% |
| 112 | 15.36 to 15.56 | 1.29 | 0.05 | 0.615 | O 88% |
| 113 | 15.43 to 15.62 | 1.29 | 0.06 | 0.612 | O 87% |
| 114 | 15.54 to 15.68 | 1.27 | 0.08 | 0.609 | O 87% |
| 115 | 15.62 to 15.76 | 1.26 | 0.07 | 0.606 | O 88% |
| 116 | 15.69 to 15.87 | 1.25 | 0.06 | 0.603 | O 88% |
| 117 | 15.78 to 15.91 | 1.24 | 0.06 | 0.601 | O 89% |
| 118 | 15.85 to 15.99 | 1.27 | 0.06 | 0.598 | O 89% |
| 119 | 15.92 to 16.08 | 1.27 | 0.06 | 0.595 | O 88% |
| 120 | 16.00 to 16.13 | 1.28 | 0.05 | 0.593 | O 88% |
| 121 | 16.06 to 16.26 | 1.31 | 0.06 | 0.590 | O 87% |
| 122 | 16.13 to 16.32 | 1.31 | 0.08 | 0.587 | O 86% |
| 123 | 16.20 to 16.40 | 1.30 | 0.08 | 0.584 | O 85% |
| 124 | 16.26 to 16.48 | 1.28 | 0.06 | 0.582 | O 88% |
| 125 | 16.36 to 16.56 | 1.31 | 0.05 | 0.578 | O 87% |
| 126 | 16.44 to 16.67 | 1.28 | 0.05 | 0.575 | O 89% |
| 127 | 16.51 to 16.70 | 1.29 | 0.04 | 0.573 | O 89% |
| 128 | 16.57 to 16.79 | 1.27 | 0.05 | 0.571 | O 88% |
| 129 | 16.65 to 16.82 | 1.31 | 0.05 | 0.568 | O 89% |
| 130 | 16.71 to 16.89 | 1.33 | 0.04 | 0.566 | O 89% |
| 131 | 16.79 to 16.96 | 1.34 | 0.03 | 0.563 | O 89% |
| 132 | 16.87 to 17.15 | 1.37 | 0.03 | 0.559 | O 87% |
| 133 | 17.14 to 17.28 | 1.36 | 0.07 | 0.551 | O 90% |
| 134 | 17.24 to 17.43 | 1.33 | 0.12 | 0.546 | O 90% |
| 135 | 17.37 to 17.52 | 1.25 | 0.11 | 0.542 | O 89% |
| 136 | 17.42 to 17.60 | 1.22 | 0.10 | 0.540 | O 89% |
| 137 | 17.50 to 17.69 | 1.15 | 0.10 | 0.537 | O 88% |
| 138 | 17.56 to 17.74 | 1.14 | 0.11 | 0.535 | O 89% |
| 139 | 17.65 to 17.80 | 1.22 | 0.11 | 0.533 | O 90% |
| 140 | 17.71 to 17.85 | 1.22 | 0.09 | 0.531 | O 90% |
| 141 | 17.76 to 17.95 | 1.20 | 0.12 | 0.528 | O 91% |
| 142 | 17.84 to 18.00 | 1.20 | 0.11 | 0.525 | O 91% |
| 143 | 17.96 to 18.07 | 1.16 | 0.10 | 0.522 | O 91% |
| 144 | 18.05 to 18.18 | 1.16 | 0.07 | 0.519 | O 88% |
| 145 | 18.12 to 18.29 | 1.21 | 0.07 | 0.516 | O 88% |
| 146 | 18.19 to 18.39 | 1.22 | 0.09 | 0.513 | O 89% |
| 147 | 18.30 to 18.64 | 1.25 | 0.04 | 0.507 | O 94% |
| 148 | 18.46 to 18.85 | 1.31 | 0.04 | 0.499 | O 94% |
| 149 | 18.88 to 19.09 | 1.37 | 0.02 | 0.488 | O 96% |
| 150 | 19.24 to 19.34 | 1.41 | 0.02 | 0.478 | O 96% |
| 151 | 19.63 to 19.84 | 0.97 | 0.04 | 0.463 | O 80% |
| 152 | 19.89 to 20.08 | 0.91 | 0.03 | 0.455 | O 81% |
| 153 | 19.96 to 20.17 | 0.86 | 0.04 | 0.451 | O 84% |
| 154 | 20.16 to 20.27 | 0.84 | 0.04 | 0.447 | O 86% |
| 155 | 20.28 to 20.43 | 0.89 | 0.07 | 0.442 | O 86% |
| 156 | 20.37 to 20.52 | 0.94 | 0.06 | 0.439 | O 90% |
| 157 | 20.44 to 20.64 | 0.97 | 0.07 | 0.436 | O 90% |
| 158 | 20.52 to 20.75 | 0.91 | 0.06 | 0.433 | O 88% |
| 159 | 20.62 to 20.91 | 0.89 | 0.06 | 0.429 | O 88% |
| 160 | 20.69 to 21.02 | 0.87 | 0.07 | 0.425 | O 87% |
| 161 | 20.89 to 21.18 | 0.89 | 0.05 | 0.420 | O 85% |
| 162 | 21.00 to 21.30 | 0.83 | 0.07 | 0.416 | O 85% |
| 163 | 21.33 to 21.44 | 1.26 | 0.05 | 0.409 | O 95% |
| 164 | 21.36 to 21.51 | 1.16 | 0.06 | 0.407 | O 92% |
| 165 | 21.62 to 21.77 | 0.61 | 0.04 | 0.400 | O 80% |
| 166 | 21.73 to 21.91 | 0.63 | 0.05 | 0.396 | O 79% |
| 167 | 21.83 to 22.03 | 0.62 | 0.06 | 0.392 | O 80% |
| 168 | 21.97 to 22.23 | 0.54 | 0.04 | 0.387 | O 82% |
| 169 | 23.85 to 23.88 | 1.45 | 0.01 | 0.335 | O 91% |
| 170 | 24.60 to 24.68 | 1.42 | 0.01 | 0.314 | O 89% |
| 171 | 25.74 to 25.88 | 1.24 | 0.00 | 0.284 | O 92% |
| 172 | 26.40 to 26.56 | 1.20 | 0.00 | 0.267 | O 94% |
| 173 | 28.27 to 28.48 | 0.91 | 0.00 | 0.225 | O 74% |
| 174 | 28.37 to 28.63 | 0.89 | 0.00 | 0.222 | O 74% |
| 175 | 28.63 to 28.97 | 0.88 | 0.01 | 0.217 | O 73% |
| 176 | 29.03 to 29.47 | 0.86 | 0.01 | 0.207 | O 71% |
| 177 | 29.67 to 30.02 | 1.02 | 0.01 | 0.196 | O 73% |
| 178 | 30.59 to 30.96 | 0.92 | 0.00 | 0.179 | O 73% |
| 179 | 31.48 to 31.70 | 0.93 | 0.01 | 0.165 | O 75% |
| 180 | 31.61 to 31.82 | 0.92 | 0.01 | 0.163 | O 74% |

#### Expansion to first order

Warming at a fixed cell builds up a thermal pressure, positive in compression, whose slope with temperature is Σ c·γᵢ/V over the modes, where c is a mode's heat capacity. Letting the cell yield turns that into α = S·Σ c·γ/V. At 300 K, Cv = 2.0586 k per atom and V = 9.978 Å³ per atom, so Cv/V = 2.8486 MPa/K.

| Direction | γ, weighted by heat capacity | Thermal pressure's slope (MPa/K) | α (10⁻⁶/K) |
| --- | --- | --- | --- |
| xx | 1.138 | 3.243 | 6.37 |
| yy | 1.140 | 3.247 | 3.69 |
| zz | 1.221 | 3.478 | 5.79 |
| yz | 0.004 | 0.011 | −0.19 |
| xz | −0.014 | −0.040 | 1.89 |
| xy | 0.003 | 0.009 | −2.13 |

The first three add up to a volume coefficient of 15.8×10⁻⁶/K, and the shears are engineering strains. The tensor's principal values are 3.3, 5.2, 7.3×10⁻⁶/K. Zero-point motion alone swells the static cell by 0.71% in volume. The heat capacity at constant pressure adds T·V·α·C·α, which is 0.0114 k per atom at 300 K.

| T (K) | γ = αBV/Cv | α along a (10⁻⁶/K) | along b | along c | α volume | Volume over the static one (%) | Cp (J/(K mol of atoms)) |
| --- | --- | --- | --- | --- | --- | --- | --- |
| 30 | 0.967 | 0.13 | 0.00 | 0.06 | 0.20 | 0.714 | 0.256 |
| 40 | 1.035 | 0.32 | 0.03 | 0.15 | 0.51 | 0.714 | 0.622 |
| 50 | 1.069 | 0.58 | 0.08 | 0.31 | 0.98 | 0.715 | 1.155 |
| 75 | 1.106 | 1.37 | 0.30 | 0.87 | 2.58 | 0.719 | 2.930 |
| 100 | 1.126 | 2.17 | 0.62 | 1.57 | 4.43 | 0.728 | 4.944 |
| 125 | 1.141 | 2.93 | 1.00 | 2.30 | 6.34 | 0.741 | 6.986 |
| 150 | 1.151 | 3.63 | 1.41 | 3.01 | 8.19 | 0.759 | 8.951 |
| 200 | 1.161 | 4.82 | 2.19 | 4.23 | 11.44 | 0.809 | 12.415 |
| 250 | 1.164 | 5.72 | 2.85 | 5.15 | 13.96 | 0.873 | 15.141 |
| 300 | 1.163 | 6.36 | 3.36 | 5.82 | 15.84 | 0.947 | 17.211 |
| 350 | 1.161 | 6.83 | 3.76 | 6.31 | 17.22 | 1.030 | 18.776 |
| 400 | 1.159 | 7.17 | 4.07 | 6.67 | 18.26 | 1.119 | 19.968 |
| 450 | 1.157 | 7.43 | 4.31 | 6.95 | 19.05 | 1.212 | 20.889 |
| 500 | 1.156 | 7.62 | 4.50 | 7.16 | 19.65 | 1.309 | 21.611 |
| 600 | 1.153 | 7.89 | 4.77 | 7.45 | 20.50 | 1.510 | 22.655 |
| 700 | 1.152 | 8.05 | 4.95 | 7.63 | 21.05 | 1.718 | 23.361 |
| 800 | 1.151 | 8.17 | 5.07 | 7.76 | 21.43 | 1.931 | 23.864 |
| 900 | 1.150 | 8.25 | 5.16 | 7.85 | 21.69 | 2.146 | 24.242 |
| 1000 | 1.149 | 8.30 | 5.23 | 7.91 | 21.88 | 2.364 | 24.537 |

Under 30 K the mesh is too coarse for the few modes that count.

#### The quasi-harmonic approximation over volume

At each of these volumes the cell's shape and the atoms were relaxed in the static potential, and the phonons were calculated again. Energies are in meV per atom, the static one being measured from the static minimum.

| Change (%) | Volume (Å³/atom) | Static energy | Static pressure (GPa) | Lowest mode (THz) | Mean (THz) | Phonons' free energy at 0 K | 300 K | 600 K | 900 K | In the fit |
| --- | --- | --- | --- | --- | --- | --- | --- | --- | --- | --- |
| −3.5 | 9.629 | 8.56 | 8.122 | 0.53 | 13.905 | 86.26 | 69.64 | 4.91 | −94.94 | yes |
| −2.0 | 9.778 | 2.71 | 4.446 | 0.53 | 13.676 | 84.84 | 67.84 | 2.12 | −98.89 | yes |
| −1.0 | 9.878 | 0.67 | 2.158 | 0.52 | 13.525 | 83.90 | 66.63 | 0.22 | −101.58 | yes |
| 0.0 | 9.978 | 0.00 | 0.000 | 0.52 | 13.375 | 82.97 | 65.40 | −1.73 | −104.34 | yes |
| 1.0 | 10.078 | 0.64 | −2.028 | 0.52 | 13.227 | 82.05 | 64.18 | −3.69 | −107.13 | yes |
| 2.0 | 10.177 | 2.50 | −3.928 | 0.51 | 13.086 | 81.18 | 63.00 | −5.59 | −109.83 | yes |
| 3.5 | 10.327 | 7.42 | −6.572 | 0.51 | 12.873 | 79.86 | 61.18 | −8.55 | −114.06 | yes |
| 5.0 | 10.477 | 14.70 | −8.966 | 0.50 | 12.670 | 78.60 | 59.41 | −11.44 | −118.21 | yes |
| 7.0 | 10.676 | 27.67 | −11.790 | 0.49 | 12.408 | 76.97 | 57.02 | −15.42 | −123.94 | yes |
| 9.5 | 10.926 | 48.40 | −14.741 | 0.47 | 12.100 | 75.06 | 54.01 | −20.55 | −131.35 | yes |

The static energy is fitted by a third-order Birch–Murnaghan curve, which gives the calculated pressures within 0.09 GPa, and the phonons' free energy by a parabola, which misses it at 300 K by at most 0.025 meV per atom. Their sum F is least at the equilibrium volume. There B = V·∂²F/∂V², α = (∂s/∂V)/B with s the entropy, and Cp = Cv + T·V·B·α².

| T (K) | Volume (Å³/atom) | B (GPa) | α volume (10⁻⁶/K) | The same to first order | Cp (J/(K mol of atoms)) |
| --- | --- | --- | --- | --- | --- |
| 0 | 10.0478 | 204.0 | 0.0 | 0.0 | 0.000 |
| 50 | 10.0478 | 203.9 | 1.0 | 1.0 | 1.176 |
| 75 | 10.0485 | 203.7 | 2.7 | 2.6 | 2.976 |
| 100 | 10.0495 | 203.4 | 4.6 | 4.4 | 5.013 |
| 125 | 10.0508 | 203.0 | 6.6 | 6.3 | 7.074 |
| 150 | 10.0527 | 202.5 | 8.5 | 8.2 | 9.055 |
| 200 | 10.0579 | 201.4 | 11.9 | 11.4 | 12.533 |
| 250 | 10.0644 | 200.2 | 14.5 | 14.0 | 15.261 |
| 300 | 10.0722 | 198.9 | 16.6 | 15.8 | 17.329 |
| 350 | 10.0809 | 197.5 | 18.1 | 17.2 | 18.890 |
| 400 | 10.0906 | 196.0 | 19.4 | 18.3 | 20.079 |
| 450 | 10.1007 | 194.5 | 20.4 | 19.0 | 20.997 |
| 500 | 10.1111 | 193.0 | 21.2 | 19.7 | 21.719 |
| 600 | 10.1331 | 190.0 | 22.5 | 20.5 | 22.765 |
| 700 | 10.1565 | 186.8 | 23.5 | 21.1 | 23.480 |
| 800 | 10.1811 | 183.6 | 24.4 | 21.4 | 23.998 |
| 900 | 10.2064 | 180.4 | 25.2 | 21.7 | 24.397 |
| 1000 | 10.2324 | 177.2 | 26.0 | 21.9 | 24.718 |

#### Error bars

The first-order calculation was repeated with a supercell of 1800 atoms, a mesh of 6×4×4 and strains of ±1.0%. Its lowest mode is 0.76 THz. At 300 K the two runs give the following.

| Run | α along a (10⁻⁶/K) | along b | along c | α volume | γ = αBV/Cv | Static B (GPa) | Cp (J/(K mol of atoms)) | Entropy (J/(K mol of atoms)) |
| --- | --- | --- | --- | --- | --- | --- | --- | --- |
| Main | 6.36 | 3.36 | 5.82 | 15.84 | 1.16 | 209.14 | 17.21 | 14.13 |
| Repeated | 6.06 | 3.37 | 5.95 | 15.61 | 1.14 | 208.94 | 17.21 | 14.13 |

The fit over volume was repeated without an outer volume.

| Fit | B (GPa) | α volume (10⁻⁶/K) |
| --- | --- | --- |
| All volumes | 198.86 | 16.57 |
| Without the smallest | 199.67 | 16.49 |
| Without the largest | 198.97 | 16.56 |

| Value | Source | Arithmetic | Change |
| --- | --- | --- | --- |
| Volume expansion, first order (10⁻⁶/K) | supercell, mesh and strain | 15.61 − 15.84 | −0.23 |
| Volume expansion, first order (10⁻⁶/K) | the two theories | 16.57 − 15.84 | 0.73 |
| Volume expansion, quasi-harmonic over volume (10⁻⁶/K) | the two theories | 15.84 − 16.57 | −0.73 |
| Volume expansion, quasi-harmonic over volume (10⁻⁶/K) | the fit's range | 16.49 − 16.57 | −0.08 |
| Grüneisen parameter, αBV/Cv | supercell, mesh and strain | 1.14 − 1.16 | −0.02 |
| Grüneisen parameter, αBV/Cv | the two theories | 0.73 × 0.0734, which is BV/Cv in 10⁶ K | 0.05 |
| Cp (J/(K mol of atoms)) | supercell, mesh and strain | 17.21 − 17.21 | 0.00 |
| Cp (J/(K mol of atoms)) | the expansion's bar | 2 × 0.77/15.84 × 0.09, which is Cp − Cv | 0.01 |
| Vibrational entropy (J/(K mol of atoms)) | supercell, mesh and strain | 14.13 − 14.13 | 0.00 |
| Static bulk modulus (GPa) | supercell, mesh and strain | 208.94 − 209.14 | −0.20 |
| Bulk modulus, quasi-harmonic over volume (GPa) | the fit's range | 199.67 − 198.86 | 0.81 |

A value's bar is the root of the sum of the squares of its changes, and at least one in the last place that is printed.

### The polymorph's values

| At 300 K | Value | Error bar | The bar covers | Spread among orderings |
| --- | --- | --- | --- | --- |
| Volume expansion, first order (10⁻⁶/K) | 15.6 | ±0.8 | supercell, mesh and strain; the two theories | 0.2 |
| Volume expansion, quasi-harmonic over volume (10⁻⁶/K) | 16.3 | ±0.7 | the two theories; the fit's range | 0.2 |
| Grüneisen parameter, αBV/Cv | 1.15 | ±0.05 | supercell, mesh and strain; the two theories | 0.01 |
| Cp (J/(K mol of atoms)) | 17.20 | ±0.01 | supercell, mesh and strain; the expansion's bar | 0.01 |
| Vibrational entropy (J/(K mol of atoms)) | 14.11 | ±0.01 | supercell, mesh and strain | 0.02 |
| Static bulk modulus (GPa) | 209.6 | ±0.3 | supercell, mesh and strain | 0.3 |
| Bulk modulus, quasi-harmonic over volume (GPa) | 199.7 | ±0.9 | the fit's range | 0.5 |
| Cp (J/(g K)) | 0.430 | ±0.001 | supercell, mesh and strain; the expansion's bar | 0.000 |
| Debye temperature of the hot limit, from the mean square frequency (K) | 923 | not calculated | nothing | 0 |

The linear expansion of ordering F1-1 at 300 K, to first order and in 10⁻⁶/K, is:

| Run | Along a | Along b | Along c | Least principal value | Middle | Greatest |
| --- | --- | --- | --- | --- | --- | --- |
| Main | 5.3 | 6.3 | 3.7 | 3.6 | 5.2 | 6.6 |
| Repeated with other settings | 5.4 | 6.0 | 3.7 | 3.6 | 5.3 | 6.4 |

Each error bar is the weighted mean of the orderings' own. No bar covers anharmonicity beyond the quasi-harmonic level or the functional's error. The potential has no spins, so magnetic order, its heat capacity and its coupling to the lattice are left out. No separate long-range electric term is added to the phonons, so the splitting of longitudinal from transverse optical modes is missing at Γ and rough near it. Values above room temperature assume that the phase survives.

## Thermal conductivity of the lattice of polymorph F1

The phonons here are calculated in the learned interatomic potential that was used for the structure search.

Phonons carry heat in two ways. Each mode travels as a particle until it is scattered, which gives κ = Σ c·v·v·τ/V from its heat capacity c, group velocity v and lifetime τ. Where branches lie closer together than their widths, heat also passes between them like a wave. That second part, the coherence, comes from the terms of the Green–Kubo formula that join two different branches at one wave vector, each weighted by a Lorentzian of their difference in frequency with the sum of their widths. It is negligible in simple crystals, but its share grows with temperature, and it can dominate in large or soft cells. Both need the modes' widths, and so the cubic part of the energy.

Polymorph F1 is an ensemble of orderings. The values are for ordering F1-1 (P-1, 30 atoms) and ordering F1-5 (P1, 60 atoms), which stand for 68% and 28% of its weight at 300 K, each for itself and for any uncalculated orderings that are assigned to it. Its values are their averages with those weights, scaled to add up to one, at every temperature, and a spread is their weighted standard deviation. Each is a periodic ordering, so disorder within a crystal isn't included.

### Ordering F1-1

The structure (30 atoms in the primitive cell) is at rest in the potential, and its harmonic constants come from a supercell of 3570 atoms.

#### How anharmonic it is

Six supercells were drawn at each temperature from the harmonic phonons' own distribution of displacements, with zero-point motion and without modes under 0.3 THz. The measure is the rms of the force that the harmonic constants miss, over the rms of the whole force. The test's supercell is smaller than the phonons', and has harmonic constants of its own. Perturbation theory is taken here to be rough where that passes 0.4.

| T (K) | All atoms | O | P | Cr | Ga | Ru |
| --- | --- | --- | --- | --- | --- | --- |
| 100 | 0.159 | 0.148 | 0.192 | 0.148 | 0.221 | 0.155 |
| 300 | 0.180 | 0.173 | 0.210 | 0.174 | 0.250 | 0.163 |
| 600 | 0.220 | 0.212 | 0.258 | 0.201 | 0.310 | 0.203 |

#### Third-order force constants

Each atom of the primitive cell was moved by ±0.03 Å along each axis, together with each atom within 4.69 Å of it, in a supercell of 180 atoms. That took 45,720 supercells. From the force F on a third atom, Φ = −[F(+,+) − F(+,−) − F(−,+) + F(−,−)]/(4h²), where h is the step. The constants were kept for the 25,770 ordered sets of three atoms, the first in the primitive cell, that all lie within that range of one another. They should not depend on the order of the three, and averaging over the orders changed them by 0.65%. They should also sum to zero over any one atom, since moving the whole crystal costs nothing. The cut-off breaks that rule slightly, and restoring it changed them by 1.68%.

#### Widths

A mode decays into two others, or merges with one, at a rate given by the golden rule, and its width is that rate over 2π. The sum runs over a mesh of 168 wave vectors, of which 86 are distinct, with tetrahedra for the conservation of energy. Natural isotopes add a width that doesn't depend on temperature. Widths here are full widths in THz, and a lifetime is τ = 1/(2π × width). These are the optical modes at Γ. The rule fails for a mode that is wider than its frequency, and overstates the isotopes' width in a flat branch. No separate long-range electric term is added to the phonons, so the splitting of longitudinal from transverse optical modes is missing at Γ and rough near it.

| Mode | THz | Width at 100 K | 300 K | 600 K | From isotopes | Lifetime at 300 K (ps) |
| --- | --- | --- | --- | --- | --- | --- |
| 4 | 4.03 | 0.0018 | 0.0150 | 0.0354 | 0.0005 | 10.2 |
| 5 | 4.30 | 0.0025 | 0.0278 | 0.0688 | 0.0014 | 5.45 |
| 6 | 4.46 | 0.0042 | 0.0440 | 0.1063 | 0.0048 | 3.26 |
| 7 | 4.50 | 0.0017 | 0.0169 | 0.0413 | 0.0012 | 8.79 |
| 8 | 4.68 | 0.0018 | 0.0225 | 0.0574 | 0.0008 | 6.83 |
| 9 | 4.88 | 0.0024 | 0.0244 | 0.0596 | 0.0016 | 6.12 |
| 10 | 4.96 | 0.0010 | 0.0116 | 0.0292 | 0.0012 | 12.4 |
| 11 | 5.85 | 0.0063 | 0.0559 | 0.1318 | 0.0043 | 2.64 |
| 12 | 5.96 | 0.0037 | 0.0322 | 0.0761 | 0.0040 | 4.39 |
| 13 | 6.22 | 0.0034 | 0.0303 | 0.0719 | 0.0033 | 4.73 |
| 14 | 6.36 | 0.0034 | 0.0290 | 0.0686 | 0.0029 | 5.00 |
| 15 | 6.50 | 0.0054 | 0.0453 | 0.1064 | 0.0031 | 3.29 |
| 16 | 6.51 | 0.0043 | 0.0380 | 0.0905 | 0.0037 | 3.82 |
| 17 | 6.77 | 0.0035 | 0.0291 | 0.0686 | 0.0055 | 4.60 |
| 18 | 6.92 | 0.0044 | 0.0391 | 0.0925 | 0.0056 | 3.56 |
| 19 | 7.24 | 0.0037 | 0.0389 | 0.0954 | 0.0049 | 3.64 |
| 20 | 7.29 | 0.0033 | 0.0352 | 0.0855 | 0.0078 | 3.70 |
| 21 | 7.39 | 0.0053 | 0.0401 | 0.0934 | 0.0058 | 3.47 |
| 22 | 7.70 | 0.0037 | 0.0310 | 0.0807 | 0.0052 | 4.39 |
| 23 | 7.75 | 0.0035 | 0.0266 | 0.0631 | 0.0044 | 5.14 |
| 24 | 8.15 | 0.0081 | 0.0560 | 0.1317 | 0.0035 | 2.67 |
| 25 | 8.17 | 0.0067 | 0.0502 | 0.1195 | 0.0032 | 2.98 |
| 26 | 8.31 | 0.0047 | 0.0287 | 0.0662 | 0.0046 | 4.79 |
| 27 | 8.98 | 0.0222 | 0.0960 | 0.2073 | 0.0020 | 1.62 |
| 28 | 9.19 | 0.0090 | 0.0578 | 0.1361 | 0.0046 | 2.55 |
| 29 | 9.46 | 0.0085 | 0.0520 | 0.1211 | 0.0044 | 2.82 |
| 30 | 9.60 | 0.0105 | 0.0519 | 0.1167 | 0.0019 | 2.96 |
| 31 | 10.04 | 0.0188 | 0.0845 | 0.1906 | 0.0016 | 1.85 |
| 32 | 10.14 | 0.0156 | 0.0605 | 0.1338 | 0.0014 | 2.57 |
| 33 | 10.17 | 0.0101 | 0.0498 | 0.1123 | 0.0036 | 2.98 |
| 34 | 10.29 | 0.0169 | 0.0649 | 0.1415 | 0.0057 | 2.25 |
| 35 | 10.59 | 0.0124 | 0.0554 | 0.1263 | 0.0012 | 2.81 |
| 36 | 10.72 | 0.0276 | 0.0953 | 0.2013 | 0.0038 | 1.61 |
| 37 | 11.12 | 0.0141 | 0.0539 | 0.1183 | 0.0021 | 2.84 |
| 38 | 11.23 | 0.0191 | 0.0703 | 0.1525 | 0.0031 | 2.17 |
| 39 | 11.50 | 0.0284 | 0.1100 | 0.2408 | 0.0008 | 1.44 |
| 40 | 11.50 | 0.0264 | 0.0966 | 0.2104 | 0.0008 | 1.63 |
| 41 | 12.31 | 0.0683 | 0.2335 | 0.4927 | 0.0012 | 0.678 |
| 42 | 12.46 | 0.1142 | 0.3017 | 0.6103 | 0.0036 | 0.521 |
| 43 | 12.65 | 0.0451 | 0.1430 | 0.2991 | 0.0021 | 1.10 |
| 44 | 13.16 | 0.0785 | 0.2217 | 0.4569 | 0.0006 | 0.716 |
| 45 | 13.16 | 0.0915 | 0.2481 | 0.5057 | 0.0006 | 0.640 |
| 46 | 13.48 | 0.0317 | 0.0926 | 0.1937 | 0.0019 | 1.68 |
| 47 | 13.64 | 0.0524 | 0.1484 | 0.3071 | 0.0047 | 1.04 |
| 48 | 13.79 | 0.0527 | 0.1520 | 0.3159 | 0.0025 | 1.03 |
| 49 | 13.90 | 0.0319 | 0.0961 | 0.2084 | 0.0012 | 1.64 |
| 50 | 14.23 | 0.0555 | 0.1342 | 0.2690 | 0.0018 | 1.17 |
| 51 | 14.44 | 0.0435 | 0.1142 | 0.2340 | 0.0083 | 1.30 |
| 52 | 14.50 | 0.0312 | 0.0903 | 0.1888 | 0.0046 | 1.68 |
| 53 | 14.64 | 0.0518 | 0.1125 | 0.2198 | 0.0020 | 1.39 |
| 54 | 14.90 | 0.0327 | 0.0736 | 0.1447 | 0.0036 | 2.06 |
| 55 | 15.32 | 0.0322 | 0.0846 | 0.1767 | 0.0035 | 1.81 |
| 56 | 15.35 | 0.0286 | 0.0712 | 0.1450 | 0.0038 | 2.12 |
| 57 | 15.54 | 0.0548 | 0.1218 | 0.2502 | 0.0035 | 1.27 |
| 58 | 15.56 | 0.0456 | 0.1186 | 0.2672 | 0.0052 | 1.29 |
| 59 | 15.84 | 0.0343 | 0.0925 | 0.2148 | 0.0094 | 1.56 |
| 60 | 15.99 | 0.0561 | 0.1289 | 0.2603 | 0.0030 | 1.21 |
| 61 | 16.21 | 0.0568 | 0.1148 | 0.2239 | 0.0032 | 1.35 |
| 62 | 16.32 | 0.0578 | 0.1227 | 0.2430 | 0.0038 | 1.26 |
| 63 | 16.67 | 0.0429 | 0.0915 | 0.1782 | 0.0089 | 1.58 |
| 64 | 16.82 | 0.0422 | 0.0855 | 0.1638 | 0.0163 | 1.56 |
| 65 | 16.84 | 0.0542 | 0.1046 | 0.1979 | 0.0027 | 1.48 |
| 66 | 17.00 | 0.0923 | 0.1717 | 0.3209 | 0.0051 | 0.900 |
| 67 | 17.09 | 0.0641 | 0.1215 | 0.2266 | 0.0006 | 1.30 |
| 68 | 17.55 | 0.0900 | 0.1678 | 0.3161 | 0.0081 | 0.905 |
| 69 | 17.57 | 0.0838 | 0.1534 | 0.2862 | 0.0099 | 0.975 |
| 70 | 17.84 | 0.1041 | 0.1918 | 0.3567 | 0.0100 | 0.789 |
| 71 | 17.96 | 0.1566 | 0.2816 | 0.5173 | 0.0062 | 0.553 |
| 72 | 18.08 | 0.0799 | 0.1549 | 0.2960 | 0.0199 | 0.911 |
| 73 | 18.24 | 0.1758 | 0.3151 | 0.5786 | 0.0088 | 0.491 |
| 74 | 18.32 | 0.1225 | 0.2194 | 0.4045 | 0.0053 | 0.709 |
| 75 | 19.51 | 0.2028 | 0.3346 | 0.6003 | 0.0000 | 0.476 |
| 76 | 19.96 | 0.0423 | 0.0755 | 0.1405 | 0.0061 | 1.95 |
| 77 | 20.14 | 0.0576 | 0.1003 | 0.1891 | 0.0021 | 1.55 |
| 78 | 20.23 | 0.0592 | 0.1027 | 0.1896 | 0.0051 | 1.48 |
| 79 | 20.47 | 0.0904 | 0.1526 | 0.2776 | 0.0072 | 0.996 |
| 80 | 20.72 | 0.0754 | 0.1252 | 0.2259 | 0.0124 | 1.16 |
| 81 | 21.07 | 0.0914 | 0.1491 | 0.2661 | 0.0165 | 0.961 |
| 82 | 21.47 | 0.1419 | 0.2276 | 0.4030 | 0.0551 | 0.563 |
| 83 | 21.63 | 0.1043 | 0.1711 | 0.3122 | 0.0066 | 0.896 |
| 84 | 22.08 | 0.1435 | 0.2242 | 0.3979 | 0.0103 | 0.679 |
| 85 | 24.50 | 0.0702 | 0.1052 | 0.1814 | 0.0721 | 0.898 |
| 86 | 25.62 | 0.0964 | 0.1384 | 0.2347 | 0.0028 | 1.13 |
| 87 | 28.34 | 0.0941 | 0.1245 | 0.2027 | 0.0402 | 0.966 |
| 88 | 28.39 | 0.1112 | 0.1462 | 0.2375 | 0.0423 | 0.844 |
| 89 | 30.46 | 0.0746 | 0.0928 | 0.1460 | 0.0365 | 1.23 |
| 90 | 31.66 | 0.3406 | 0.4054 | 0.6216 | 0.0084 | 0.385 |

Over the whole mesh at 300 K, with the branches numbered by frequency and the means weighted by heat capacity:

| Branch | Mean THz | Heat capacity (kJ/(m³ K)) | Mean speed (km/s) | Mean width (THz) | Particle conductivity (mW/(m K)) |
| --- | --- | --- | --- | --- | --- |
| 1 | 2.68 | 45.1 | 3.213 | 0.0092 | 5705.2 |
| 2 | 2.98 | 44.9 | 3.412 | 0.0110 | 5009.2 |
| 3 | 3.67 | 44.5 | 2.942 | 0.0175 | 3698.0 |
| 4 | 4.10 | 44.5 | 2.141 | 0.0228 | 912.6 |
| 5 | 4.44 | 44.2 | 1.550 | 0.0335 | 404.0 |
| 6 | 4.67 | 44.0 | 1.404 | 0.0341 | 260.2 |
| 7 | 4.89 | 43.8 | 1.448 | 0.0284 | 234.9 |
| 8 | 5.11 | 43.6 | 1.562 | 0.0281 | 286.1 |
| 9 | 5.32 | 43.4 | 1.232 | 0.0294 | 165.9 |
| 10 | 5.53 | 43.2 | 1.218 | 0.0287 | 157.6 |
| 11 | 5.74 | 43.0 | 1.045 | 0.0333 | 102.1 |
| 12 | 5.89 | 42.9 | 0.941 | 0.0329 | 90.3 |
| 13 | 6.04 | 42.7 | 0.906 | 0.0367 | 70.3 |
| 14 | 6.22 | 42.5 | 0.840 | 0.0318 | 61.4 |
| 15 | 6.38 | 42.3 | 0.848 | 0.0333 | 62.4 |
| 16 | 6.53 | 42.2 | 0.889 | 0.0343 | 69.5 |
| 17 | 6.71 | 41.9 | 0.766 | 0.0371 | 48.6 |
| 18 | 6.89 | 41.7 | 0.859 | 0.0356 | 61.7 |
| 19 | 7.09 | 41.5 | 0.842 | 0.0395 | 51.3 |
| 20 | 7.29 | 41.2 | 0.866 | 0.0419 | 50.2 |
| 21 | 7.45 | 41.0 | 0.830 | 0.0426 | 45.0 |
| 22 | 7.64 | 40.8 | 0.848 | 0.0467 | 43.3 |
| 23 | 7.81 | 40.6 | 0.976 | 0.0552 | 45.9 |
| 24 | 7.99 | 40.3 | 0.835 | 0.0602 | 31.7 |
| 25 | 8.17 | 40.1 | 0.709 | 0.0659 | 20.1 |
| 26 | 8.35 | 39.8 | 0.734 | 0.0636 | 23.0 |
| 27 | 8.67 | 39.4 | 1.033 | 0.0710 | 37.0 |
| 28 | 8.98 | 38.9 | 0.996 | 0.0684 | 36.0 |
| 29 | 9.22 | 38.6 | 0.916 | 0.0701 | 30.1 |
| 30 | 9.46 | 38.2 | 0.935 | 0.0651 | 33.5 |
| 31 | 9.65 | 38.0 | 0.776 | 0.0651 | 24.9 |
| 32 | 9.83 | 37.7 | 0.816 | 0.0644 | 27.2 |
| 33 | 10.00 | 37.4 | 0.996 | 0.0723 | 34.2 |
| 34 | 10.19 | 37.1 | 0.887 | 0.0694 | 31.4 |
| 35 | 10.37 | 36.9 | 0.598 | 0.0720 | 12.8 |
| 36 | 10.71 | 36.3 | 0.756 | 0.0807 | 18.4 |
| 37 | 10.98 | 35.9 | 0.849 | 0.0789 | 23.9 |
| 38 | 11.23 | 35.5 | 0.622 | 0.0872 | 11.6 |
| 39 | 11.61 | 34.9 | 0.630 | 0.0971 | 9.9 |
| 40 | 11.79 | 34.6 | 0.707 | 0.1045 | 11.5 |
| 41 | 12.46 | 33.5 | 0.564 | 0.2584 | 2.7 |
| 42 | 12.64 | 33.2 | 0.529 | 0.2417 | 2.7 |
| 43 | 12.86 | 32.8 | 0.640 | 0.1731 | 6.1 |
| 44 | 13.06 | 32.5 | 0.655 | 0.1612 | 6.7 |
| 45 | 13.30 | 32.1 | 0.588 | 0.1548 | 4.9 |
| 46 | 13.47 | 31.8 | 0.561 | 0.1588 | 4.4 |
| 47 | 13.65 | 31.5 | 0.475 | 0.1368 | 3.3 |
| 48 | 13.81 | 31.2 | 0.605 | 0.1292 | 6.3 |
| 49 | 14.01 | 30.8 | 0.651 | 0.1298 | 6.5 |
| 50 | 14.23 | 30.5 | 0.724 | 0.1266 | 8.5 |
| 51 | 14.47 | 30.1 | 0.683 | 0.1141 | 8.0 |
| 52 | 14.65 | 29.7 | 0.740 | 0.1106 | 9.5 |
| 53 | 14.86 | 29.4 | 0.720 | 0.1130 | 8.9 |
| 54 | 15.03 | 29.1 | 0.528 | 0.1032 | 5.3 |
| 55 | 15.28 | 28.7 | 0.451 | 0.1043 | 3.7 |
| 56 | 15.46 | 28.4 | 0.519 | 0.1077 | 4.7 |
| 57 | 15.62 | 28.1 | 0.513 | 0.1134 | 4.1 |
| 58 | 15.72 | 27.9 | 0.510 | 0.1071 | 4.4 |
| 59 | 15.89 | 27.6 | 0.451 | 0.1127 | 3.3 |
| 60 | 16.06 | 27.3 | 0.573 | 0.1181 | 4.9 |
| 61 | 16.22 | 27.1 | 0.400 | 0.1186 | 2.4 |
| 62 | 16.38 | 26.8 | 0.471 | 0.1126 | 3.3 |
| 63 | 16.57 | 26.5 | 0.489 | 0.1155 | 3.4 |
| 64 | 16.69 | 26.3 | 0.428 | 0.1228 | 2.6 |
| 65 | 16.79 | 26.1 | 0.367 | 0.1267 | 1.8 |
| 66 | 16.96 | 25.8 | 0.421 | 0.1414 | 2.2 |
| 67 | 17.36 | 25.2 | 0.589 | 0.1344 | 4.3 |
| 68 | 17.56 | 24.8 | 0.403 | 0.1671 | 1.6 |
| 69 | 17.69 | 24.6 | 0.369 | 0.1959 | 1.2 |
| 70 | 17.80 | 24.4 | 0.355 | 0.2085 | 1.0 |
| 71 | 17.93 | 24.2 | 0.391 | 0.2051 | 1.3 |
| 72 | 18.11 | 23.9 | 0.299 | 0.1868 | 0.8 |
| 73 | 18.31 | 23.6 | 0.374 | 0.2744 | 0.8 |
| 74 | 18.68 | 23.0 | 0.695 | 0.3017 | 2.1 |
| 75 | 19.31 | 22.0 | 0.466 | 0.2947 | 1.0 |
| 76 | 19.92 | 21.1 | 0.543 | 0.1028 | 3.8 |
| 77 | 20.24 | 20.6 | 0.490 | 0.1041 | 3.7 |
| 78 | 20.41 | 20.3 | 0.514 | 0.1262 | 3.7 |
| 79 | 20.62 | 20.0 | 0.441 | 0.1417 | 2.7 |
| 80 | 20.86 | 19.6 | 0.521 | 0.1581 | 2.2 |
| 81 | 21.11 | 19.3 | 0.462 | 0.1641 | 1.6 |
| 82 | 21.45 | 18.8 | 0.163 | 0.3042 | 0.1 |
| 83 | 21.72 | 18.4 | 0.346 | 0.1965 | 0.8 |
| 84 | 21.97 | 18.0 | 0.405 | 0.2163 | 0.8 |
| 85 | 24.54 | 14.6 | 0.305 | 0.1805 | 0.6 |
| 86 | 25.76 | 13.1 | 0.409 | 0.1930 | 0.8 |
| 87 | 28.51 | 10.2 | 0.497 | 0.1796 | 0.9 |
| 88 | 28.92 | 9.9 | 1.113 | 0.1572 | 5.3 |
| 89 | 30.58 | 8.4 | 0.658 | 0.1551 | 1.7 |
| 90 | 31.51 | 7.7 | 0.364 | 0.5005 | 0.1 |

The heat capacity comes to 2.85 MJ/(m³ K), and the last column to 18.2 W/(m K). The mean mode moves at 0.89 km/s and has a width of 0.096 THz, against a mean spacing between branches of 31.67/90 = 0.35 THz. Weighted by the particle conductivity, the median speed is 3.98 km/s, the median lifetime 25 ps and the median mean free path 110 nm.

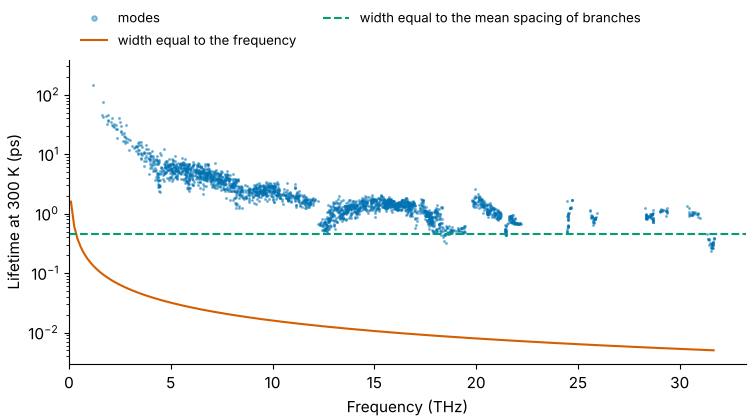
The lifetimes at 300 K of 2,500 modes of ordering F1-1, picked at random from the mesh's distinct wave vectors. Modes below the dashed line overlap their neighbours, as do some above it where branches crowd. Below the solid line a mode would hardly oscillate, and none of those drawn lies there.

#### The conductivity

Conductivities are in W/(m K). x, y and z are the Cartesian axes in which the conventional cell's unit vectors are a = (1.000, 0.000, 0.000), b = (0.392, 0.920, 0.000), c = (0.173, 0.316, 0.933).

| T (K) | xx | yy | zz | yz | xz | xy | Mean as particles | Mean between branches | Mean in total | Width ÷ frequency, capped at 100%, mean by heat capacity |
| --- | --- | --- | --- | --- | --- | --- | --- | --- | --- | --- |
| 50 | 557.699 | 472.952 | 535.583 | −11.314 | −30.527 | −28.238 | 522.074 | 0.004 | 522.078 | 0.0% |
| 100 | 133.650 | 97.916 | 128.751 | 3.630 | −6.560 | −1.966 | 120.058 | 0.047 | 120.106 | 0.1% |
| 150 | 60.948 | 43.582 | 58.867 | 2.210 | −3.025 | −0.673 | 54.335 | 0.131 | 54.466 | 0.3% |
| 200 | 37.483 | 26.454 | 36.037 | 1.566 | −1.861 | −0.385 | 33.102 | 0.222 | 33.325 | 0.4% |
| 300 | 21.080 | 14.634 | 20.063 | 1.017 | −1.041 | −0.206 | 18.221 | 0.372 | 18.592 | 0.7% |
| 400 | 14.935 | 10.271 | 14.125 | 0.775 | −0.734 | −0.142 | 12.637 | 0.473 | 13.110 | 1.0% |
| 500 | 11.736 | 8.027 | 11.062 | 0.637 | −0.574 | −0.110 | 9.731 | 0.544 | 10.275 | 1.3% |
| 600 | 9.761 | 6.656 | 9.189 | 0.548 | −0.476 | −0.090 | 7.940 | 0.596 | 8.536 | 1.6% |
| 750 | 7.888 | 5.369 | 7.427 | 0.459 | −0.383 | −0.073 | 6.243 | 0.651 | 6.895 | 2.0% |
| 900 | 6.684 | 4.550 | 6.305 | 0.401 | −0.324 | −0.062 | 5.155 | 0.691 | 5.846 | 2.4% |

At 300 K the principal values are 14.4, 19.5 and 21.8, and the terms between branches give 2% of the mean. From 300 to 600 K the mean goes as T to the power −1.12, where particles with a classical heat capacity would give −1. The value at 50 K hangs on few modes, and is the least sure.

With the heat capacity C, the mean conductivity gives the diffusivity κ/C, which sets how fast a change of temperature spreads, and the effusivity √(κC), which sets how much heat a surface takes up.

| T (K) | κ (W/(m K)) | C (MJ/(m³ K)) | Diffusivity (mm²/s) | Effusivity (W √s/(m² K)) |
| --- | --- | --- | --- | --- |
| 100 | 120 | 0.819 | 147 | 9920 |
| 300 | 18.6 | 2.85 | 6.53 | 7270 |
| 600 | 8.54 | 3.72 | 2.30 | 5630 |

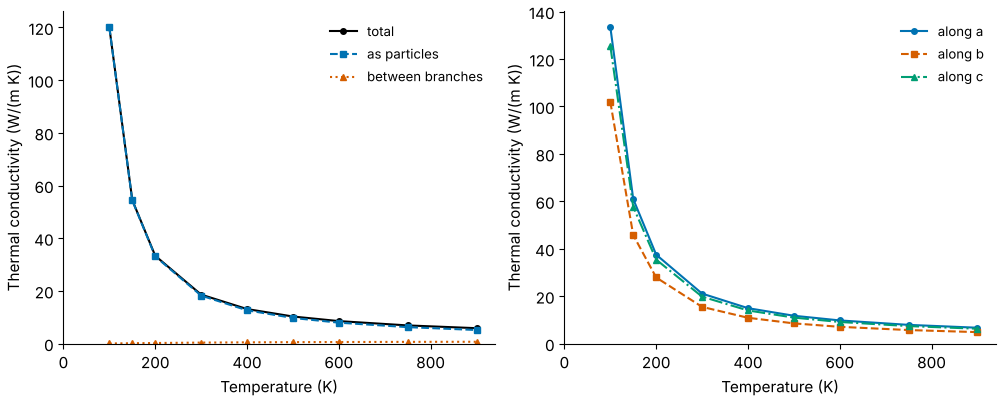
The lattice's thermal conductivity of ordering F1-1, from the first run (on a mesh, with Lorentzian lines), as the mean over directions with its two parts (left), and in total along the conventional cell's axes (right).

#### Which phonons carry it

| Frequency (THz) | Particle conductivity at 300 K (mW/(m K)) |
| --- | --- |
| 0.00 to 1.58 | 3526.3 |
| 1.58 to 3.17 | 8441.7 |
| 3.17 to 4.75 | 4030.8 |
| 4.75 to 6.33 | 1181.8 |
| 6.33 to 7.92 | 453.3 |
| 7.92 to 9.50 | 208.1 |
| 9.50 to 11.09 | 173.9 |
| 11.09 to 12.67 | 41.3 |
| 12.67 to 14.25 | 45.3 |
| 14.25 to 15.84 | 51.1 |
| 15.84 to 17.42 | 27.1 |
| 17.42 to 19.00 | 10.0 |
| 19.00 to 20.59 | 13.1 |
| 20.59 to 22.17 | 7.4 |
| 22.17 to 23.75 | 0.0 |
| 23.75 to 25.34 | 0.6 |
| 25.34 to 26.92 | 0.8 |
| 26.92 to 28.51 | 0.4 |
| 28.51 to 30.09 | 5.8 |
| 30.09 to 31.67 | 1.8 |

| Mean free path up to (nm) | Share of the particle conductivity |
| --- | --- |
| 0.96 | 0.5% |
| 1.9 | 1.5% |
| 3.9 | 3.8% |
| 7.7 | 7.9% |
| 15 | 12.7% |
| 31 | 19.5% |
| 62 | 32.5% |
| 124 | 52.9% |
| 247 | 73.6% |
| 495 | 93.3% |

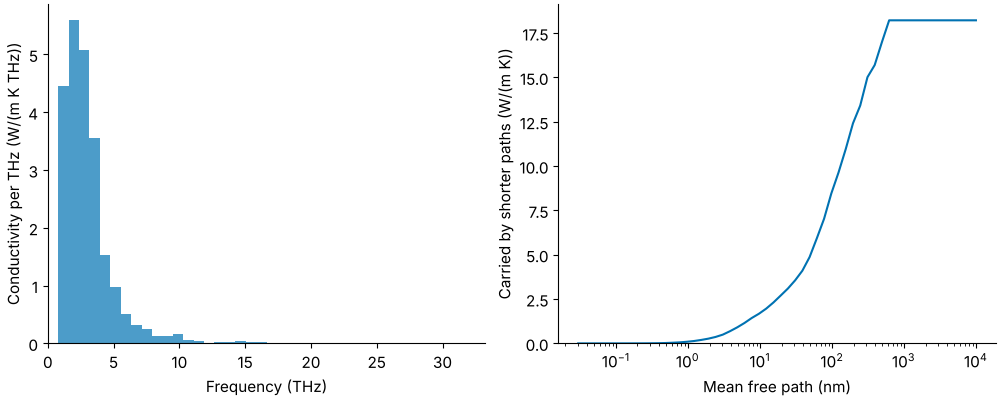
Which phonons of ordering F1-1 carry the particle part of the conductivity at 300 K, by frequency (left) and accumulated over mean free path (right). Half of it comes from under 2.5 THz, and half from paths shorter than 110 nm.

Walls a distance L apart add a rate of about v/L to each mode. This is the mean conductivity with them, taking the terms between branches as unchanged, beside that of an isotopically pure crystal.

| T (K) | Large crystal | L = 10 nm | L = 30 nm | L = 100 nm | L = 1,000 nm | No isotopes |
| --- | --- | --- | --- | --- | --- | --- |
| 100 | 120 | 2.94 | 7.08 | 16.8 | 58.9 | 136 |
| 300 | 18.6 | 3.37 | 5.81 | 9.55 | 16.2 | 19.0 |
| 600 | 8.54 | 2.81 | 4.20 | 5.94 | 8.05 | 8.62 |

#### Convergence

At 300 K, as means over directions in W/(m K):

| Run | Wave vectors | Range of the constants (Å) | As particles | Between branches | Total |
| --- | --- | --- | --- | --- | --- |
| Main | 168 | 4.69 | 18.221 | 0.372 | 18.592 |
| Coarser mesh | 75 | 4.69 | 17.071 | 0.366 | 17.437 |
| Coarser mesh and shorter range | 75 | 3.85 | 16.547 | 0.366 | 16.913 |

The runs' differences give an error bar on the mean at 300 K. Where the finer mesh gives more, what a mesh misses is taken to go as its spacing.

| Source | Arithmetic | Change (W/(m K)) |
| --- | --- | --- |
| Mesh, carried on to an endless one | (18.592 − 17.437)/(∛(168/75) − 1) | 3.745 |
| Range of the constants | 16.913 − 17.437 | −0.524 |

The root of the sum of their squares is 3.781 W/(m K).

A finite mesh misses the longest sound waves, and relaxation times treat collisions that keep the crystal momentum as if they resisted the flow. Both tend to make the value too low, and leaving out four-phonon scattering and defects makes it too high.

### Ordering F1-5

The structure (60 atoms in the primitive cell) is at rest in the potential, and its harmonic constants come from a supercell of 3540 atoms.

#### How anharmonic it is

Six supercells were drawn at each temperature from the harmonic phonons' own distribution of displacements, with zero-point motion and without modes under 0.3 THz. The measure is the rms of the force that the harmonic constants miss, over the rms of the whole force. The test's supercell is smaller than the phonons', and has harmonic constants of its own. Perturbation theory is taken here to be rough where that passes 0.4.

| T (K) | All atoms | O | P | Cr | Ga | Ru |
| --- | --- | --- | --- | --- | --- | --- |
| 100 | 0.162 | 0.152 | 0.200 | 0.151 | 0.207 | 0.154 |
| 300 | 0.174 | 0.170 | 0.191 | 0.161 | 0.226 | 0.164 |
| 600 | 0.220 | 0.218 | 0.240 | 0.209 | 0.285 | 0.204 |

#### Third-order force constants

Each atom of the primitive cell was moved by ±0.03 Å along each axis, together with each atom within 4.70 Å of it, in a supercell of 240 atoms. That took 91,512 supercells. From the force F on a third atom, Φ = −[F(+,+) − F(+,−) − F(−,+) + F(−,−)]/(4h²), where h is the step. The constants were kept for the 51,630 ordered sets of three atoms, the first in the primitive cell, that all lie within that range of one another. They should not depend on the order of the three, and averaging over the orders changed them by 0.68%. They should also sum to zero over any one atom, since moving the whole crystal costs nothing. The cut-off breaks that rule slightly, and restoring it changed them by 1.66%.

#### Widths

A mode decays into two others, or merges with one, at a rate given by the golden rule, and its width is that rate over 2π. The sum runs over a mesh of 60 wave vectors, of which 31 are distinct, with tetrahedra for the conservation of energy. Natural isotopes add a width that doesn't depend on temperature. Widths here are full widths in THz, and a lifetime is τ = 1/(2π × width). These are the optical modes at Γ. The rule fails for a mode that is wider than its frequency, and overstates the isotopes' width in a flat branch. No separate long-range electric term is added to the phonons, so the splitting of longitudinal from transverse optical modes is missing at Γ and rough near it.

| Mode | THz | Width at 100 K | 300 K | 600 K | From isotopes | Lifetime at 300 K (ps) |
| --- | --- | --- | --- | --- | --- | --- |
| 4 | 3.54 | 0.0057 | 0.0403 | 0.0931 | 0.0006 | 3.89 |
| 5 | 3.84 | 0.0022 | 0.0204 | 0.0485 | 0.0006 | 7.59 |
| 6 | 3.96 | 0.0021 | 0.0181 | 0.0428 | 0.0006 | 8.53 |
| 7 | 4.03 | 0.0020 | 0.0193 | 0.0469 | 0.0008 | 7.91 |
| 8 | 4.23 | 0.0026 | 0.0242 | 0.0582 | 0.0007 | 6.38 |
| 9 | 4.31 | 0.0012 | 0.0124 | 0.0312 | 0.0007 | 12.2 |
| 10 | 4.42 | 0.0022 | 0.0221 | 0.0536 | 0.0007 | 6.99 |
| 11 | 4.50 | 0.0025 | 0.0270 | 0.0662 | 0.0027 | 5.36 |
| 12 | 4.68 | 0.0020 | 0.0210 | 0.0523 | 0.0009 | 7.24 |
| 13 | 4.84 | 0.0036 | 0.0346 | 0.0826 | 0.0018 | 4.37 |
| 14 | 4.88 | 0.0022 | 0.0243 | 0.0602 | 0.0017 | 6.11 |
| 15 | 4.92 | 0.0014 | 0.0153 | 0.0379 | 0.0013 | 9.61 |
| 16 | 5.08 | 0.0041 | 0.0359 | 0.0864 | 0.0017 | 4.24 |
| 17 | 5.27 | 0.0028 | 0.0273 | 0.0676 | 0.0019 | 5.45 |
| 18 | 5.36 | 0.0025 | 0.0237 | 0.0569 | 0.0022 | 6.15 |
| 19 | 5.48 | 0.0032 | 0.0314 | 0.0761 | 0.0018 | 4.79 |
| 20 | 5.55 | 0.0030 | 0.0276 | 0.0655 | 0.0020 | 5.38 |
| 21 | 5.81 | 0.0030 | 0.0274 | 0.0656 | 0.0024 | 5.35 |
| 22 | 5.86 | 0.0032 | 0.0273 | 0.0650 | 0.0036 | 5.14 |
| 23 | 5.98 | 0.0034 | 0.0271 | 0.0636 | 0.0037 | 5.16 |
| 24 | 6.05 | 0.0028 | 0.0240 | 0.0569 | 0.0042 | 5.66 |
| 25 | 6.14 | 0.0038 | 0.0327 | 0.0772 | 0.0027 | 4.50 |
| 26 | 6.20 | 0.0037 | 0.0323 | 0.0763 | 0.0035 | 4.44 |
| 27 | 6.29 | 0.0034 | 0.0281 | 0.0660 | 0.0045 | 4.87 |
| 28 | 6.34 | 0.0034 | 0.0273 | 0.0644 | 0.0048 | 4.96 |
| 29 | 6.46 | 0.0050 | 0.0431 | 0.1030 | 0.0054 | 3.28 |
| 30 | 6.49 | 0.0051 | 0.0408 | 0.0950 | 0.0029 | 3.65 |
| 31 | 6.56 | 0.0032 | 0.0254 | 0.0604 | 0.0069 | 4.94 |
| 32 | 6.69 | 0.0043 | 0.0332 | 0.0773 | 0.0052 | 4.14 |
| 33 | 6.72 | 0.0036 | 0.0280 | 0.0659 | 0.0060 | 4.67 |
| 34 | 6.80 | 0.0039 | 0.0323 | 0.0766 | 0.0057 | 4.19 |
| 35 | 6.90 | 0.0040 | 0.0341 | 0.0818 | 0.0052 | 4.04 |
| 36 | 7.08 | 0.0042 | 0.0348 | 0.0828 | 0.0043 | 4.07 |
| 37 | 7.10 | 0.0047 | 0.0392 | 0.0924 | 0.0037 | 3.71 |
| 38 | 7.19 | 0.0042 | 0.0351 | 0.0834 | 0.0031 | 4.16 |
| 39 | 7.21 | 0.0056 | 0.0412 | 0.0971 | 0.0035 | 3.56 |
| 40 | 7.26 | 0.0032 | 0.0323 | 0.0782 | 0.0049 | 4.28 |
| 41 | 7.28 | 0.0060 | 0.0400 | 0.0928 | 0.0037 | 3.64 |
| 42 | 7.45 | 0.0043 | 0.0325 | 0.0767 | 0.0074 | 3.98 |
| 43 | 7.56 | 0.0030 | 0.0236 | 0.0560 | 0.0040 | 5.76 |
| 44 | 7.72 | 0.0101 | 0.0661 | 0.1522 | 0.0034 | 2.29 |
| 45 | 7.73 | 0.0046 | 0.0319 | 0.0742 | 0.0058 | 4.23 |
| 46 | 7.84 | 0.0068 | 0.0448 | 0.1042 | 0.0021 | 3.39 |
| 47 | 7.92 | 0.0051 | 0.0368 | 0.0865 | 0.0028 | 4.02 |
| 48 | 8.06 | 0.0080 | 0.0541 | 0.1250 | 0.0023 | 2.83 |
| 49 | 8.14 | 0.0093 | 0.0610 | 0.1407 | 0.0056 | 2.39 |
| 50 | 8.18 | 0.0094 | 0.0622 | 0.1458 | 0.0019 | 2.48 |
| 51 | 8.22 | 0.0087 | 0.0578 | 0.1344 | 0.0035 | 2.60 |
| 52 | 8.42 | 0.0119 | 0.0642 | 0.1436 | 0.0042 | 2.33 |
| 53 | 8.51 | 0.0121 | 0.0613 | 0.1363 | 0.0017 | 2.53 |
| 54 | 8.82 | 0.0208 | 0.0918 | 0.2005 | 0.0044 | 1.65 |
| 55 | 8.97 | 0.0124 | 0.0674 | 0.1528 | 0.0021 | 2.29 |
| 56 | 9.13 | 0.0158 | 0.0806 | 0.1814 | 0.0055 | 1.85 |
| 57 | 9.18 | 0.0138 | 0.0634 | 0.1414 | 0.0010 | 2.47 |
| 58 | 9.24 | 0.0148 | 0.0713 | 0.1596 | 0.0047 | 2.09 |
| 59 | 9.32 | 0.0157 | 0.0709 | 0.1567 | 0.0021 | 2.18 |
| 60 | 9.43 | 0.0102 | 0.0599 | 0.1376 | 0.0047 | 2.46 |
| 61 | 9.48 | 0.0124 | 0.0644 | 0.1455 | 0.0026 | 2.37 |
| 62 | 9.54 | 0.0103 | 0.0613 | 0.1417 | 0.0020 | 2.52 |
| 63 | 9.70 | 0.0133 | 0.0626 | 0.1395 | 0.0039 | 2.39 |
| 64 | 9.88 | 0.0144 | 0.0638 | 0.1420 | 0.0026 | 2.39 |
| 65 | 10.05 | 0.0139 | 0.0603 | 0.1365 | 0.0017 | 2.57 |
| 66 | 10.14 | 0.0117 | 0.0645 | 0.1494 | 0.0027 | 2.37 |
| 67 | 10.16 | 0.0137 | 0.0623 | 0.1407 | 0.0051 | 2.36 |
| 68 | 10.23 | 0.0146 | 0.0557 | 0.1232 | 0.0038 | 2.67 |
| 69 | 10.31 | 0.0148 | 0.0650 | 0.1441 | 0.0032 | 2.33 |
| 70 | 10.43 | 0.0198 | 0.0910 | 0.2035 | 0.0030 | 1.69 |
| 71 | 10.57 | 0.0164 | 0.0677 | 0.1518 | 0.0048 | 2.19 |
| 72 | 10.75 | 0.0300 | 0.1010 | 0.2182 | 0.0013 | 1.56 |
| 73 | 10.91 | 0.0213 | 0.0793 | 0.1733 | 0.0020 | 1.96 |
| 74 | 11.02 | 0.0221 | 0.0800 | 0.1747 | 0.0040 | 1.89 |
| 75 | 11.14 | 0.0234 | 0.0976 | 0.2162 | 0.0042 | 1.56 |
| 76 | 11.21 | 0.0202 | 0.0757 | 0.1657 | 0.0029 | 2.02 |
| 77 | 11.39 | 0.0259 | 0.0967 | 0.2098 | 0.0005 | 1.64 |
| 78 | 11.50 | 0.0259 | 0.0861 | 0.1845 | 0.0013 | 1.82 |
| 79 | 11.60 | 0.0313 | 0.0992 | 0.2103 | 0.0018 | 1.58 |
| 80 | 11.90 | 0.0292 | 0.0958 | 0.2047 | 0.0020 | 1.63 |
| 81 | 12.17 | 0.0518 | 0.1574 | 0.3289 | 0.0000 | 1.01 |
| 82 | 12.26 | 0.0631 | 0.1848 | 0.3825 | 0.0005 | 0.859 |
| 83 | 12.47 | 0.0846 | 0.2321 | 0.4726 | 0.0030 | 0.677 |
| 84 | 12.59 | 0.0848 | 0.2261 | 0.4604 | 0.0029 | 0.695 |
| 85 | 12.74 | 0.0635 | 0.1731 | 0.3537 | 0.0021 | 0.909 |
| 86 | 12.88 | 0.0820 | 0.2219 | 0.4525 | 0.0035 | 0.706 |
| 87 | 13.04 | 0.0556 | 0.1738 | 0.3660 | 0.0014 | 0.909 |
| 88 | 13.15 | 0.0707 | 0.1994 | 0.4092 | 0.0025 | 0.788 |
| 89 | 13.30 | 0.0547 | 0.1529 | 0.3158 | 0.0042 | 1.01 |
| 90 | 13.36 | 0.0573 | 0.1675 | 0.3475 | 0.0053 | 0.921 |
| 91 | 13.50 | 0.0509 | 0.1396 | 0.2891 | 0.0065 | 1.09 |
| 92 | 13.59 | 0.0471 | 0.1327 | 0.2760 | 0.0038 | 1.17 |
| 93 | 13.61 | 0.0532 | 0.1465 | 0.3013 | 0.0044 | 1.06 |
| 94 | 13.73 | 0.0425 | 0.1187 | 0.2467 | 0.0047 | 1.29 |
| 95 | 13.85 | 0.0327 | 0.0919 | 0.1916 | 0.0045 | 1.65 |
| 96 | 14.02 | 0.0522 | 0.1317 | 0.2660 | 0.0017 | 1.19 |
| 97 | 14.06 | 0.0605 | 0.1592 | 0.3248 | 0.0030 | 0.981 |
| 98 | 14.23 | 0.0431 | 0.1044 | 0.2086 | 0.0043 | 1.46 |
| 99 | 14.39 | 0.0508 | 0.1363 | 0.2797 | 0.0032 | 1.14 |
| 100 | 14.42 | 0.0351 | 0.0912 | 0.1867 | 0.0059 | 1.64 |
| 101 | 14.49 | 0.0360 | 0.0993 | 0.2060 | 0.0055 | 1.52 |
| 102 | 14.59 | 0.0479 | 0.1130 | 0.2255 | 0.0038 | 1.36 |
| 103 | 14.68 | 0.0457 | 0.1149 | 0.2340 | 0.0026 | 1.35 |
| 104 | 14.86 | 0.0559 | 0.1276 | 0.2536 | 0.0051 | 1.20 |
| 105 | 14.87 | 0.0358 | 0.0816 | 0.1611 | 0.0090 | 1.76 |
| 106 | 14.95 | 0.0331 | 0.0780 | 0.1559 | 0.0102 | 1.81 |
| 107 | 14.97 | 0.0347 | 0.0892 | 0.1827 | 0.0072 | 1.65 |
| 108 | 15.10 | 0.0383 | 0.0991 | 0.2049 | 0.0051 | 1.53 |
| 109 | 15.25 | 0.0436 | 0.1037 | 0.2122 | 0.0012 | 1.52 |
| 110 | 15.28 | 0.0471 | 0.1153 | 0.2389 | 0.0080 | 1.29 |
| 111 | 15.31 | 0.0381 | 0.0940 | 0.1922 | 0.0036 | 1.63 |
| 112 | 15.35 | 0.0380 | 0.0959 | 0.2065 | 0.0017 | 1.63 |
| 113 | 15.41 | 0.0393 | 0.0984 | 0.2148 | 0.0019 | 1.59 |
| 114 | 15.59 | 0.0401 | 0.0968 | 0.2090 | 0.0040 | 1.58 |
| 115 | 15.67 | 0.0456 | 0.0998 | 0.1994 | 0.0016 | 1.57 |
| 116 | 15.80 | 0.0360 | 0.0849 | 0.1772 | 0.0085 | 1.70 |
| 117 | 15.84 | 0.0588 | 0.1213 | 0.2371 | 0.0072 | 1.24 |
| 118 | 15.96 | 0.0474 | 0.1032 | 0.2082 | 0.0049 | 1.47 |
| 119 | 16.08 | 0.0622 | 0.1370 | 0.2716 | 0.0018 | 1.15 |
| 120 | 16.11 | 0.0546 | 0.1232 | 0.2552 | 0.0045 | 1.25 |
| 121 | 16.27 | 0.0636 | 0.1330 | 0.2659 | 0.0038 | 1.16 |
| 122 | 16.29 | 0.0555 | 0.1211 | 0.2515 | 0.0033 | 1.28 |
| 123 | 16.35 | 0.0640 | 0.1303 | 0.2566 | 0.0027 | 1.20 |
| 124 | 16.48 | 0.0488 | 0.1017 | 0.1974 | 0.0035 | 1.51 |
| 125 | 16.52 | 0.0690 | 0.1385 | 0.2663 | 0.0051 | 1.11 |
| 126 | 16.56 | 0.0726 | 0.1443 | 0.2769 | 0.0049 | 1.07 |
| 127 | 16.66 | 0.0461 | 0.0959 | 0.1856 | 0.0053 | 1.57 |
| 128 | 16.69 | 0.0592 | 0.1186 | 0.2281 | 0.0055 | 1.28 |
| 129 | 16.75 | 0.0476 | 0.0977 | 0.1901 | 0.0036 | 1.57 |
| 130 | 16.82 | 0.0481 | 0.0977 | 0.1902 | 0.0083 | 1.50 |
| 131 | 16.93 | 0.0536 | 0.1045 | 0.1984 | 0.0055 | 1.45 |
| 132 | 17.00 | 0.0853 | 0.1626 | 0.3078 | 0.0028 | 0.962 |
| 133 | 17.22 | 0.0550 | 0.1051 | 0.1974 | 0.0179 | 1.29 |
| 134 | 17.23 | 0.0679 | 0.1288 | 0.2411 | 0.0085 | 1.16 |
| 135 | 17.45 | 0.0878 | 0.1613 | 0.3010 | 0.0074 | 0.943 |
| 136 | 17.54 | 0.1098 | 0.2008 | 0.3720 | 0.0106 | 0.753 |
| 137 | 17.63 | 0.0833 | 0.1521 | 0.2830 | 0.0130 | 0.964 |
| 138 | 17.70 | 0.1183 | 0.2171 | 0.4029 | 0.0103 | 0.700 |
| 139 | 17.78 | 0.1217 | 0.2214 | 0.4096 | 0.0073 | 0.696 |
| 140 | 17.85 | 0.0941 | 0.1751 | 0.3297 | 0.0022 | 0.897 |
| 141 | 17.96 | 0.1570 | 0.2827 | 0.5199 | 0.0054 | 0.552 |
| 142 | 17.98 | 0.0972 | 0.1749 | 0.3238 | 0.0018 | 0.901 |
| 143 | 18.06 | 0.0790 | 0.1517 | 0.2901 | 0.0014 | 1.04 |
| 144 | 18.11 | 0.0967 | 0.1774 | 0.3301 | 0.0100 | 0.850 |
| 145 | 18.15 | 0.0622 | 0.1172 | 0.2237 | 0.0048 | 1.31 |
| 146 | 18.21 | 0.0927 | 0.1708 | 0.3216 | 0.0074 | 0.893 |
| 147 | 18.30 | 0.1233 | 0.2189 | 0.4037 | 0.0054 | 0.710 |
| 148 | 18.70 | 0.1812 | 0.3153 | 0.5741 | 0.0048 | 0.497 |
| 149 | 18.88 | 0.1382 | 0.2377 | 0.4319 | 0.0001 | 0.669 |
| 150 | 19.34 | 0.1927 | 0.3223 | 0.5804 | 0.0000 | 0.494 |
| 151 | 19.78 | 0.0580 | 0.1029 | 0.1906 | 0.0117 | 1.39 |
| 152 | 20.06 | 0.0577 | 0.1002 | 0.1846 | 0.0187 | 1.34 |
| 153 | 20.10 | 0.0560 | 0.0987 | 0.1841 | 0.0184 | 1.36 |
| 154 | 20.21 | 0.0596 | 0.1015 | 0.1863 | 0.0138 | 1.38 |
| 155 | 20.30 | 0.0621 | 0.1064 | 0.1962 | 0.0005 | 1.49 |
| 156 | 20.37 | 0.0652 | 0.1116 | 0.2033 | 0.0166 | 1.24 |
| 157 | 20.43 | 0.0823 | 0.1377 | 0.2507 | 0.0060 | 1.11 |
| 158 | 20.52 | 0.0826 | 0.1402 | 0.2559 | 0.0110 | 1.05 |
| 159 | 20.62 | 0.0903 | 0.1509 | 0.2717 | 0.0095 | 0.992 |
| 160 | 20.68 | 0.0817 | 0.1361 | 0.2456 | 0.0138 | 1.06 |
| 161 | 21.00 | 0.0945 | 0.1546 | 0.2761 | 0.0110 | 0.961 |
| 162 | 21.08 | 0.0764 | 0.1287 | 0.2343 | 0.0081 | 1.16 |
| 163 | 21.37 | 0.1441 | 0.2331 | 0.4137 | 0.0790 | 0.510 |
| 164 | 21.41 | 0.1346 | 0.2171 | 0.3851 | 0.1192 | 0.473 |
| 165 | 21.63 | 0.1069 | 0.1753 | 0.3190 | 0.0211 | 0.810 |
| 166 | 21.77 | 0.1314 | 0.2083 | 0.3732 | 0.0333 | 0.659 |
| 167 | 21.83 | 0.1198 | 0.1902 | 0.3396 | 0.0056 | 0.813 |
| 168 | 22.11 | 0.1414 | 0.2209 | 0.3919 | 0.0114 | 0.685 |
| 169 | 23.84 | 0.0831 | 0.1303 | 0.2290 | 0.0000 | 1.22 |
| 170 | 24.59 | 0.0535 | 0.0802 | 0.1383 | 0.0000 | 1.99 |
| 171 | 25.73 | 0.0930 | 0.1330 | 0.2250 | 0.0038 | 1.16 |
| 172 | 26.39 | 0.0888 | 0.1247 | 0.2093 | 0.0821 | 0.769 |
| 173 | 28.33 | 0.1178 | 0.1551 | 0.2521 | 0.0487 | 0.781 |
| 174 | 28.40 | 0.1042 | 0.1371 | 0.2227 | 0.0352 | 0.924 |
| 175 | 28.69 | 0.1153 | 0.1496 | 0.2415 | 0.0635 | 0.747 |
| 176 | 29.35 | 0.0848 | 0.1093 | 0.1754 | 0.0204 | 1.23 |
| 177 | 29.68 | 0.1472 | 0.1817 | 0.2862 | 0.0195 | 0.791 |
| 178 | 30.57 | 0.1037 | 0.1284 | 0.2015 | 0.0000 | 1.24 |
| 179 | 31.61 | 0.3873 | 0.4605 | 0.7061 | 0.0548 | 0.309 |
| 180 | 31.82 | 0.3738 | 0.4434 | 0.6784 | 0.0000 | 0.359 |

Over the whole mesh at 300 K, with the branches numbered by frequency and the means weighted by heat capacity:

| Branch | Mean THz | Heat capacity (kJ/(m³ K)) | Mean speed (km/s) | Mean width (THz) | Particle conductivity (mW/(m K)) |
| --- | --- | --- | --- | --- | --- |
| 1 | 2.18 | 22.4 | 3.457 | 0.0057 | 4005.2 |
| 2 | 2.42 | 22.4 | 3.853 | 0.0075 | 3739.8 |
| 3 | 2.97 | 22.2 | 3.873 | 0.0110 | 3016.3 |
| 4 | 3.30 | 22.5 | 2.679 | 0.0147 | 906.7 |
| 5 | 3.59 | 22.4 | 2.396 | 0.0175 | 651.6 |
| 6 | 3.80 | 22.4 | 2.069 | 0.0190 | 503.8 |
| 7 | 4.00 | 22.3 | 1.519 | 0.0250 | 222.8 |
| 8 | 4.21 | 22.2 | 1.514 | 0.0267 | 189.9 |
| 9 | 4.36 | 22.1 | 1.247 | 0.0259 | 97.9 |
| 10 | 4.51 | 22.1 | 1.302 | 0.0289 | 105.1 |
| 11 | 4.61 | 22.0 | 0.945 | 0.0343 | 51.0 |
| 12 | 4.73 | 22.0 | 1.036 | 0.0312 | 66.5 |
| 13 | 4.85 | 21.9 | 0.945 | 0.0311 | 50.9 |
| 14 | 4.94 | 21.9 | 0.865 | 0.0302 | 40.2 |
| 15 | 5.05 | 21.8 | 0.859 | 0.0290 | 38.1 |
| 16 | 5.16 | 21.8 | 0.743 | 0.0306 | 26.2 |
| 17 | 5.25 | 21.8 | 0.908 | 0.0286 | 43.0 |
| 18 | 5.36 | 21.7 | 0.731 | 0.0300 | 29.3 |
| 19 | 5.46 | 21.7 | 0.800 | 0.0289 | 31.6 |
| 20 | 5.57 | 21.6 | 0.722 | 0.0304 | 24.6 |
| 21 | 5.66 | 21.5 | 0.700 | 0.0296 | 23.8 |
| 22 | 5.75 | 21.5 | 0.666 | 0.0313 | 19.3 |
| 23 | 5.84 | 21.5 | 0.609 | 0.0311 | 17.9 |
| 24 | 5.93 | 21.4 | 0.540 | 0.0323 | 12.8 |
| 25 | 6.01 | 21.4 | 0.621 | 0.0325 | 18.7 |
| 26 | 6.10 | 21.3 | 0.434 | 0.0333 | 8.0 |
| 27 | 6.19 | 21.3 | 0.449 | 0.0320 | 9.6 |
| 28 | 6.26 | 21.2 | 0.525 | 0.0339 | 10.8 |
| 29 | 6.34 | 21.2 | 0.520 | 0.0345 | 10.5 |
| 30 | 6.42 | 21.1 | 0.554 | 0.0356 | 12.1 |
| 31 | 6.50 | 21.1 | 0.524 | 0.0332 | 11.8 |
| 32 | 6.60 | 21.0 | 0.503 | 0.0341 | 10.2 |
| 33 | 6.67 | 21.0 | 0.533 | 0.0346 | 11.7 |
| 34 | 6.74 | 21.0 | 0.498 | 0.0360 | 10.8 |
| 35 | 6.82 | 20.9 | 0.526 | 0.0351 | 10.6 |
| 36 | 6.91 | 20.8 | 0.554 | 0.0355 | 12.7 |
| 37 | 6.99 | 20.8 | 0.576 | 0.0364 | 11.8 |
| 38 | 7.08 | 20.7 | 0.553 | 0.0364 | 12.2 |
| 39 | 7.17 | 20.7 | 0.545 | 0.0387 | 10.1 |
| 40 | 7.26 | 20.6 | 0.480 | 0.0408 | 7.6 |
| 41 | 7.35 | 20.6 | 0.562 | 0.0408 | 11.1 |
| 42 | 7.44 | 20.5 | 0.584 | 0.0425 | 10.6 |
| 43 | 7.53 | 20.5 | 0.540 | 0.0427 | 10.2 |
| 44 | 7.64 | 20.4 | 0.428 | 0.0453 | 5.4 |
| 45 | 7.71 | 20.3 | 0.548 | 0.0521 | 8.1 |
| 46 | 7.80 | 20.3 | 0.611 | 0.0533 | 10.3 |
| 47 | 7.92 | 20.2 | 0.528 | 0.0588 | 6.0 |
| 48 | 8.03 | 20.1 | 0.477 | 0.0573 | 5.7 |
| 49 | 8.12 | 20.1 | 0.409 | 0.0595 | 4.1 |
| 50 | 8.22 | 20.0 | 0.445 | 0.0605 | 4.2 |
| 51 | 8.30 | 19.9 | 0.408 | 0.0646 | 3.5 |
| 52 | 8.43 | 19.9 | 0.487 | 0.0717 | 5.0 |
| 53 | 8.60 | 19.7 | 0.635 | 0.0685 | 8.2 |
| 54 | 8.76 | 19.6 | 0.509 | 0.0758 | 4.3 |
| 55 | 8.90 | 19.5 | 0.573 | 0.0709 | 6.1 |
| 56 | 9.03 | 19.4 | 0.463 | 0.0710 | 3.9 |
| 57 | 9.13 | 19.4 | 0.475 | 0.0695 | 4.0 |
| 58 | 9.25 | 19.3 | 0.443 | 0.0657 | 4.3 |
| 59 | 9.34 | 19.2 | 0.457 | 0.0677 | 4.0 |
| 60 | 9.46 | 19.1 | 0.507 | 0.0674 | 5.6 |
| 61 | 9.55 | 19.1 | 0.584 | 0.0662 | 6.3 |
| 62 | 9.65 | 19.0 | 0.586 | 0.0665 | 6.5 |
| 63 | 9.76 | 18.9 | 0.529 | 0.0699 | 5.6 |
| 64 | 9.87 | 18.8 | 0.345 | 0.0692 | 2.3 |
| 65 | 9.95 | 18.8 | 0.475 | 0.0678 | 4.4 |
| 66 | 10.04 | 18.7 | 0.400 | 0.0675 | 2.8 |
| 67 | 10.13 | 18.6 | 0.412 | 0.0712 | 2.7 |
| 68 | 10.23 | 18.5 | 0.384 | 0.0738 | 2.5 |
| 69 | 10.32 | 18.5 | 0.367 | 0.0738 | 2.3 |
| 70 | 10.41 | 18.4 | 0.313 | 0.0812 | 1.4 |
| 71 | 10.58 | 18.3 | 0.353 | 0.0809 | 1.9 |
| 72 | 10.69 | 18.2 | 0.387 | 0.0860 | 2.0 |
| 73 | 10.83 | 18.1 | 0.458 | 0.0842 | 2.8 |
| 74 | 11.00 | 17.9 | 0.413 | 0.0836 | 2.6 |
| 75 | 11.11 | 17.8 | 0.335 | 0.0889 | 1.7 |
| 76 | 11.24 | 17.7 | 0.383 | 0.0871 | 2.4 |
| 77 | 11.54 | 17.5 | 0.514 | 0.0985 | 2.9 |
| 78 | 11.64 | 17.4 | 0.486 | 0.1011 | 2.9 |
| 79 | 11.73 | 17.3 | 0.543 | 0.0976 | 3.5 |
| 80 | 11.90 | 17.2 | 0.490 | 0.0966 | 2.7 |
| 81 | 12.33 | 16.8 | 0.369 | 0.1831 | 0.8 |
| 82 | 12.46 | 16.7 | 0.351 | 0.2381 | 0.7 |
| 83 | 12.56 | 16.7 | 0.285 | 0.2329 | 0.4 |
| 84 | 12.69 | 16.5 | 0.309 | 0.2154 | 0.6 |
| 85 | 12.84 | 16.4 | 0.398 | 0.1782 | 1.0 |
| 86 | 12.94 | 16.3 | 0.395 | 0.1950 | 1.0 |
| 87 | 13.10 | 16.2 | 0.290 | 0.1454 | 0.6 |
| 88 | 13.21 | 16.1 | 0.361 | 0.1606 | 0.8 |
| 89 | 13.31 | 16.0 | 0.344 | 0.1453 | 1.0 |
| 90 | 13.39 | 15.9 | 0.283 | 0.1539 | 0.6 |
| 91 | 13.50 | 15.9 | 0.342 | 0.1482 | 0.9 |
| 92 | 13.60 | 15.8 | 0.297 | 0.1373 | 0.7 |
| 93 | 13.68 | 15.7 | 0.305 | 0.1334 | 0.7 |
| 94 | 13.77 | 15.6 | 0.295 | 0.1197 | 0.9 |
| 95 | 13.88 | 15.5 | 0.301 | 0.1213 | 0.7 |
| 96 | 13.97 | 15.5 | 0.343 | 0.1229 | 1.0 |
| 97 | 14.08 | 15.4 | 0.302 | 0.1200 | 0.8 |
| 98 | 14.18 | 15.3 | 0.353 | 0.1139 | 1.2 |
| 99 | 14.28 | 15.2 | 0.295 | 0.1114 | 0.7 |
| 100 | 14.37 | 15.1 | 0.344 | 0.1127 | 1.0 |
| 101 | 14.46 | 15.0 | 0.309 | 0.1159 | 0.8 |
| 102 | 14.58 | 14.9 | 0.342 | 0.1135 | 1.1 |
| 103 | 14.70 | 14.8 | 0.341 | 0.1056 | 1.2 |
| 104 | 14.80 | 14.7 | 0.295 | 0.1047 | 0.8 |
| 105 | 14.87 | 14.7 | 0.256 | 0.1001 | 0.6 |
| 106 | 14.95 | 14.6 | 0.222 | 0.1005 | 0.5 |
| 107 | 15.03 | 14.6 | 0.241 | 0.1044 | 0.5 |
| 108 | 15.12 | 14.5 | 0.328 | 0.1068 | 0.9 |
| 109 | 15.21 | 14.4 | 0.300 | 0.1055 | 0.8 |
| 110 | 15.29 | 14.3 | 0.275 | 0.1068 | 0.7 |
| 111 | 15.38 | 14.3 | 0.341 | 0.1097 | 0.9 |
| 112 | 15.47 | 14.2 | 0.322 | 0.1066 | 0.9 |
| 113 | 15.54 | 14.1 | 0.306 | 0.1043 | 0.9 |
| 114 | 15.62 | 14.1 | 0.255 | 0.1034 | 0.5 |
| 115 | 15.71 | 14.0 | 0.261 | 0.1047 | 0.6 |
| 116 | 15.79 | 13.9 | 0.280 | 0.1106 | 0.6 |
| 117 | 15.84 | 13.9 | 0.249 | 0.1104 | 0.6 |
| 118 | 15.91 | 13.8 | 0.321 | 0.1157 | 0.8 |
| 119 | 15.99 | 13.7 | 0.262 | 0.1201 | 0.5 |
| 120 | 16.07 | 13.7 | 0.229 | 0.1246 | 0.4 |
| 121 | 16.15 | 13.6 | 0.313 | 0.1224 | 0.7 |
| 122 | 16.22 | 13.5 | 0.299 | 0.1233 | 0.6 |
| 123 | 16.30 | 13.5 | 0.284 | 0.1289 | 0.6 |
| 124 | 16.37 | 13.4 | 0.288 | 0.1220 | 0.6 |
| 125 | 16.46 | 13.3 | 0.292 | 0.1268 | 0.6 |
| 126 | 16.54 | 13.3 | 0.313 | 0.1271 | 0.6 |
| 127 | 16.60 | 13.2 | 0.266 | 0.1225 | 0.5 |
| 128 | 16.67 | 13.2 | 0.279 | 0.1257 | 0.5 |
| 129 | 16.74 | 13.1 | 0.273 | 0.1251 | 0.5 |
| 130 | 16.81 | 13.0 | 0.232 | 0.1258 | 0.3 |
| 131 | 16.87 | 13.0 | 0.257 | 0.1306 | 0.4 |
| 132 | 16.98 | 12.9 | 0.418 | 0.1460 | 1.0 |
| 133 | 17.21 | 12.7 | 0.251 | 0.1447 | 0.4 |
| 134 | 17.34 | 12.6 | 0.295 | 0.1412 | 0.5 |
| 135 | 17.45 | 12.5 | 0.226 | 0.1446 | 0.3 |
| 136 | 17.52 | 12.4 | 0.276 | 0.1549 | 0.4 |
| 137 | 17.59 | 12.4 | 0.247 | 0.1663 | 0.3 |
| 138 | 17.66 | 12.3 | 0.279 | 0.1804 | 0.4 |
| 139 | 17.72 | 12.3 | 0.252 | 0.1833 | 0.3 |
| 140 | 17.77 | 12.2 | 0.219 | 0.1927 | 0.2 |
| 141 | 17.84 | 12.2 | 0.239 | 0.2032 | 0.2 |
| 142 | 17.93 | 12.1 | 0.229 | 0.2039 | 0.2 |
| 143 | 18.01 | 12.0 | 0.183 | 0.2241 | 0.1 |
| 144 | 18.11 | 12.0 | 0.197 | 0.1857 | 0.2 |
| 145 | 18.20 | 11.9 | 0.240 | 0.2011 | 0.2 |
| 146 | 18.28 | 11.8 | 0.270 | 0.2197 | 0.3 |
| 147 | 18.45 | 11.7 | 0.428 | 0.2516 | 0.5 |
| 148 | 18.66 | 11.5 | 0.524 | 0.2716 | 0.7 |
| 149 | 18.98 | 11.3 | 0.361 | 0.2896 | 0.3 |
| 150 | 19.29 | 11.0 | 0.172 | 0.3270 | 0.1 |
| 151 | 19.72 | 10.7 | 0.270 | 0.1266 | 0.4 |
| 152 | 19.96 | 10.5 | 0.272 | 0.1108 | 0.5 |
| 153 | 20.08 | 10.4 | 0.323 | 0.1131 | 0.6 |
| 154 | 20.21 | 10.3 | 0.239 | 0.1222 | 0.3 |
| 155 | 20.35 | 10.2 | 0.262 | 0.1250 | 0.4 |
| 156 | 20.45 | 10.1 | 0.212 | 0.1426 | 0.2 |
| 157 | 20.53 | 10.1 | 0.276 | 0.1493 | 0.4 |
| 158 | 20.64 | 10.0 | 0.385 | 0.1500 | 0.6 |
| 159 | 20.76 | 9.9 | 0.402 | 0.1563 | 0.7 |
| 160 | 20.87 | 9.8 | 0.453 | 0.1664 | 0.7 |
| 161 | 21.03 | 9.7 | 0.405 | 0.1722 | 0.6 |
| 162 | 21.15 | 9.6 | 0.420 | 0.1596 | 0.6 |
| 163 | 21.38 | 9.4 | 0.128 | 0.3146 | 0.0 |
| 164 | 21.43 | 9.4 | 0.180 | 0.2861 | 0.1 |
| 165 | 21.67 | 9.2 | 0.228 | 0.1995 | 0.2 |
| 166 | 21.79 | 9.1 | 0.257 | 0.2184 | 0.2 |
| 167 | 21.94 | 9.0 | 0.321 | 0.2111 | 0.3 |
| 168 | 22.08 | 8.9 | 0.405 | 0.2317 | 0.4 |
| 169 | 23.86 | 7.7 | 0.059 | 0.6655 | 0.0 |
| 170 | 24.64 | 7.2 | 0.113 | 0.2491 | 0.0 |
| 171 | 25.81 | 6.5 | 0.227 | 0.2114 | 0.1 |
| 172 | 26.47 | 6.2 | 0.250 | 0.1952 | 0.2 |
| 173 | 28.36 | 5.2 | 0.389 | 0.1919 | 0.3 |
| 174 | 28.52 | 5.1 | 0.651 | 0.1827 | 0.8 |
| 175 | 28.74 | 5.0 | 0.734 | 0.1782 | 1.5 |
| 176 | 29.28 | 4.8 | 0.872 | 0.1427 | 1.6 |
| 177 | 29.83 | 4.5 | 0.539 | 0.1784 | 0.6 |
| 178 | 30.76 | 4.1 | 0.537 | 0.1762 | 0.6 |
| 179 | 31.58 | 3.8 | 0.350 | 0.5135 | 0.1 |
| 180 | 31.74 | 3.8 | 0.334 | 0.4852 | 0.1 |

The heat capacity comes to 2.85 MJ/(m³ K), and the last column to 14.3 W/(m K). The mean mode moves at 0.59 km/s and has a width of 0.096 THz, against a mean spacing between branches of 31.82/180 = 0.18 THz. Weighted by the particle conductivity, the median speed is 4.00 km/s, the median lifetime 25 ps and the median mean free path 127 nm.

#### The conductivity

Conductivities are in W/(m K). x, y and z are the Cartesian axes in which the conventional cell's unit vectors are a = (1.000, 0.000, 0.000), b = (0.214, 0.977, 0.000), c = (0.210, 0.290, 0.934).

| T (K) | xx | yy | zz | yz | xz | xy | Mean as particles | Mean between branches | Mean in total | Width ÷ frequency, capped at 100%, mean by heat capacity |
| --- | --- | --- | --- | --- | --- | --- | --- | --- | --- | --- |
| 50 | 372.892 | 459.420 | 392.371 | −13.509 | −90.178 | 3.962 | 408.220 | 0.008 | 408.228 | 0.0% |
| 100 | 80.874 | 106.646 | 95.085 | −1.991 | −21.074 | 4.750 | 94.122 | 0.080 | 94.202 | 0.1% |
| 150 | 36.738 | 48.535 | 43.616 | −0.998 | −9.306 | 2.354 | 42.746 | 0.217 | 42.963 | 0.3% |
| 200 | 22.596 | 29.810 | 26.900 | −0.630 | −5.618 | 1.506 | 26.073 | 0.362 | 26.435 | 0.4% |
| 300 | 12.740 | 16.790 | 15.227 | −0.350 | −3.124 | 0.896 | 14.337 | 0.582 | 14.919 | 0.7% |
| 400 | 9.078 | 11.968 | 10.886 | −0.241 | −2.218 | 0.663 | 9.928 | 0.716 | 10.644 | 1.0% |
| 500 | 7.185 | 9.480 | 8.640 | −0.186 | −1.754 | 0.541 | 7.636 | 0.799 | 8.435 | 1.3% |
| 600 | 6.023 | 7.954 | 7.259 | −0.153 | −1.469 | 0.465 | 6.225 | 0.854 | 7.079 | 1.5% |
| 750 | 4.926 | 6.511 | 5.950 | −0.124 | −1.198 | 0.393 | 4.891 | 0.905 | 5.796 | 1.9% |
| 900 | 4.222 | 5.585 | 5.109 | −0.106 | −1.023 | 0.346 | 4.036 | 0.936 | 4.972 | 2.3% |

At 300 K the principal values are 10.6, 16.3 and 17.9, and the terms between branches give 4% of the mean. From 300 to 600 K the mean goes as T to the power −1.08, where particles with a classical heat capacity would give −1. The value at 50 K hangs on few modes, and is the least sure.

With the heat capacity C, the mean conductivity gives the diffusivity κ/C, which sets how fast a change of temperature spreads, and the effusivity √(κC), which sets how much heat a surface takes up.

| T (K) | κ (W/(m K)) | C (MJ/(m³ K)) | Diffusivity (mm²/s) | Effusivity (W √s/(m² K)) |
| --- | --- | --- | --- | --- |
| 100 | 94.2 | 0.821 | 115 | 8800 |
| 300 | 14.9 | 2.85 | 5.24 | 6520 |
| 600 | 7.08 | 3.72 | 1.90 | 5130 |

#### Which phonons carry it

| Frequency (THz) | Particle conductivity at 300 K (mW/(m K)) |
| --- | --- |
| 0.00 to 1.59 | 3407.8 |
| 1.59 to 3.18 | 7661.2 |
| 3.18 to 4.77 | 2461.4 |
| 4.77 to 6.37 | 442.6 |
| 6.37 to 7.96 | 181.8 |
| 7.96 to 9.55 | 67.0 |
| 9.55 to 11.14 | 44.6 |
| 11.14 to 12.73 | 16.7 |
| 12.73 to 14.32 | 12.7 |
| 14.32 to 15.91 | 14.2 |
| 15.91 to 17.50 | 9.7 |
| 17.50 to 19.10 | 4.2 |
| 19.10 to 20.69 | 3.5 |
| 20.69 to 22.28 | 3.8 |
| 22.28 to 23.87 | 0.0 |
| 23.87 to 25.46 | 0.0 |
| 25.46 to 27.05 | 0.3 |
| 27.05 to 28.64 | 1.1 |
| 28.64 to 30.23 | 3.7 |
| 30.23 to 31.83 | 0.7 |

| Mean free path up to (nm) | Share of the particle conductivity |
| --- | --- |
| 0.96 | 0.5% |
| 1.9 | 1.3% |
| 3.9 | 2.9% |
| 7.7 | 5.3% |
| 15 | 8.1% |
| 31 | 13.7% |
| 62 | 26.6% |
| 124 | 49.2% |
| 247 | 82.2% |
| 495 | 90.8% |

Walls a distance L apart add a rate of about v/L to each mode. This is the mean conductivity with them, taking the terms between branches as unchanged, beside that of an isotopically pure crystal.

| T (K) | Large crystal | L = 10 nm | L = 30 nm | L = 100 nm | L = 1,000 nm | No isotopes |
| --- | --- | --- | --- | --- | --- | --- |
| 100 | 94.2 | 2.18 | 5.23 | 12.7 | 47.1 | 104 |
| 300 | 14.9 | 2.56 | 4.40 | 7.46 | 13.0 | 15.2 |
| 600 | 7.08 | 2.35 | 3.46 | 4.93 | 6.68 | 7.13 |

#### Convergence

At 300 K, as means over directions in W/(m K):

| Run | Wave vectors | Range of the constants (Å) | As particles | Between branches | Total |
| --- | --- | --- | --- | --- | --- |
| Main | 60 | 4.70 | 14.337 | 0.582 | 14.919 |
| Coarser mesh | 36 | 4.70 | 12.940 | 0.637 | 13.577 |
| Coarser mesh and shorter range | 36 | 3.85 | 12.525 | 0.639 | 13.164 |

The runs' differences give an error bar on the mean at 300 K. Where the finer mesh gives more, what a mesh misses is taken to go as its spacing.

| Source | Arithmetic | Change (W/(m K)) |
| --- | --- | --- |
| Mesh, carried on to an endless one | (14.919 − 13.577)/(∛(60/36) − 1) | 7.229 |
| Range of the constants | 13.164 − 13.577 | −0.413 |

The root of the sum of their squares is 7.241 W/(m K).

A finite mesh misses the longest sound waves, and relaxation times treat collisions that keep the crystal momentum as if they resisted the flow. Both tend to make the value too low, and leaving out four-phonon scattering and defects makes it too high.

### The polymorph's values

| T (K) | Mean over directions (W/(m K)) | Share from coherence between branches | Spread among orderings |
| --- | --- | --- | --- |
| 100 | 112 | 0% | 12 |
| 200 | 31.3 | 1% | 3.1 |
| 300 | 17.5 | 2% | 1.7 |
| 600 | 8.11 | 8% | 0.66 |
| 900 | 5.59 | 14% | 0.40 |

At 300 K the mean is 18 ± 5 W/(m K). That bar is the mean's alone, and covers the mesh and the range of the third-order constants, but those constants weren't tested against DFT for ordering F1-1 or ordering F1-5. It doesn't cover the harmonic supercell's size, four-phonon scattering, the shift of frequencies with temperature or defects, which may matter more.

At 300 K ordering F1-1 conducts 21.1, 15.5 and 19.8 W/(m K) along its conventional axes a, b and c. Half of its particle part comes from mean free paths under 110 nm, and grains of 30 nm would bring the average over the orderings down to 5.40 W/(m K).

The error bar is the weighted mean of the orderings' own, which are 3.781 for ordering F1-1 and 7.241 for ordering F1-5. The potential has no spins, so magnetic order, its heat capacity and its coupling to the lattice are left out. No separate long-range electric term is added to the phonons, so the splitting of longitudinal from transverse optical modes is missing at Γ and rough near it. The values are for a perfect crystal, and assume that the phase survives at each temperature.



## Inelastic neutron scattering of polymorph F1

The phonons here are calculated in the learned interatomic potential that was used for the structure search.

A neutron that creates a phonon loses that phonon's energy, so the scattering at each momentum transfer Q maps the spectrum. For one mode of angular frequency ω and eigenvector e, the strength is |Σ b·exp(−Q·U·Q/2)·(Q·e)/√m|²·(n + 1)·ħ/(2ω). Σ runs over the primitive cell's N atoms, b is the natural element's coherent scattering length in pymatgen's table, U the atom's mean square displacement, m its mass and n the mode's occupation. The dynamical matrix is taken at Q with the atoms' positions in its phases, so e already holds the phase factor through which the atoms interfere. S(Q, E) is the sum of the strengths in an energy bin, averaged over the directions of Q, and divided by N and by the bin's width. Modes under 0.1 THz are left out.

Polymorph F1 is an ensemble of orderings. This covers ordering F1-1 (P-1, 30 atoms) and ordering F1-5 (P1, 60 atoms), which stand for 68% and 28% of its weight at 300 K, each for itself and for any uncalculated orderings that are assigned to it.

### Ordering F1-1

The phonons are the learned potential's, from a supercell of 3570 atoms. In each of 40 shells of Q, 0.25 1/Å thick, 100 vectors were drawn at random. The table gives S(Q, E) in thousandths of fm² per meV and atom, averaged over ranges of Q in 1/Å. Empty rows are skipped. Below the optical modes the scattering comes from few of the vectors, and is the least sure. Warming fills the low modes, but its thermal factor also weakens every one-phonon line, so the warm spectrum can lie under the cold one at high energies.

| Energy (meV) | 20 K, Q 0 to 2 | 20 K, Q 2 to 4 | 20 K, Q 4 to 6 | 20 K, Q 6 to 8 | 20 K, Q 8 to 10 | 300 K, Q 2 to 10 |
| --- | --- | --- | --- | --- | --- | --- |
| 0.0 to 2.6 | 0.0 | 0.3 | 0.0 | 2.4 | 2.2 | 10.6 |
| 2.6 to 5.2 | 0.0 | 2.6 | 2.6 | 11.7 | 17.4 | 49.0 |
| 5.2 to 7.9 | 0.1 | 3.2 | 3.9 | 10.7 | 20.5 | 37.5 |
| 7.9 to 10.5 | 0.1 | 3.4 | 6.7 | 12.7 | 26.5 | 36.9 |
| 10.5 to 13.1 | 0.2 | 4.7 | 7.2 | 22.4 | 36.2 | 43.6 |
| 13.1 to 15.7 | 0.4 | 6.5 | 16.0 | 25.4 | 40.7 | 47.0 |
| 15.7 to 18.3 | 0.5 | 9.6 | 19.0 | 39.0 | 55.4 | 57.1 |
| 18.3 to 21.0 | 0.5 | 9.4 | 22.2 | 48.0 | 65.9 | 61.7 |
| 21.0 to 23.6 | 0.5 | 10.4 | 21.5 | 48.4 | 70.6 | 59.4 |
| 23.6 to 26.2 | 0.6 | 10.4 | 23.6 | 53.5 | 78.2 | 60.8 |
| 26.2 to 28.8 | 0.7 | 8.3 | 20.2 | 40.9 | 61.1 | 45.4 |
| 28.8 to 31.4 | 0.8 | 7.8 | 18.3 | 37.7 | 55.8 | 39.4 |
| 31.4 to 34.1 | 1.2 | 9.0 | 21.5 | 40.4 | 59.8 | 41.1 |
| 34.1 to 36.7 | 0.9 | 5.9 | 15.2 | 29.9 | 44.1 | 28.8 |
| 36.7 to 39.3 | 0.7 | 6.8 | 16.1 | 30.7 | 45.8 | 29.1 |
| 39.3 to 41.9 | 0.8 | 8.5 | 24.7 | 40.5 | 61.9 | 38.5 |
| 41.9 to 44.5 | 0.8 | 5.6 | 17.1 | 27.0 | 47.0 | 27.0 |
| 44.5 to 47.2 | 0.6 | 4.6 | 14.1 | 24.5 | 35.8 | 21.6 |
| 47.2 to 49.8 | 0.5 | 4.4 | 12.9 | 22.5 | 34.1 | 19.9 |
| 49.8 to 52.4 | 0.4 | 4.9 | 12.8 | 24.0 | 37.8 | 21.1 |
| 52.4 to 55.0 | 0.8 | 8.2 | 22.5 | 38.6 | 60.1 | 33.9 |
| 55.0 to 57.6 | 1.1 | 9.3 | 26.0 | 46.2 | 72.3 | 39.7 |
| 57.6 to 60.3 | 1.0 | 7.6 | 21.8 | 36.6 | 59.8 | 32.1 |
| 60.3 to 62.9 | 1.1 | 6.7 | 19.2 | 32.8 | 52.8 | 28.2 |
| 62.9 to 65.5 | 1.2 | 9.7 | 24.7 | 44.4 | 73.8 | 38.2 |
| 65.5 to 68.1 | 1.2 | 8.4 | 24.4 | 42.7 | 64.6 | 34.7 |
| 68.1 to 70.7 | 1.5 | 8.7 | 23.3 | 42.6 | 68.1 | 35.2 |
| 70.7 to 73.4 | 1.3 | 6.3 | 17.6 | 29.1 | 47.0 | 24.5 |
| 73.4 to 76.0 | 1.7 | 7.4 | 22.2 | 38.1 | 59.9 | 31.0 |
| 76.0 to 78.6 | 0.6 | 2.1 | 6.4 | 12.0 | 16.9 | 9.0 |
| 78.6 to 81.2 | 0.6 | 1.7 | 5.5 | 10.8 | 15.0 | 8.0 |
| 81.2 to 83.8 | 0.5 | 2.8 | 7.7 | 12.5 | 22.3 | 10.8 |
| 83.8 to 86.5 | 1.0 | 5.4 | 14.2 | 27.0 | 40.0 | 20.7 |
| 86.5 to 89.1 | 0.8 | 4.2 | 11.2 | 20.1 | 32.2 | 16.2 |
| 89.1 to 91.7 | 0.6 | 3.3 | 7.8 | 15.2 | 23.9 | 11.9 |
| 91.7 to 94.3 | 0.0 | 0.0 | 0.1 | 0.2 | 0.5 | 0.2 |
| 99.6 to 102.2 | 0.1 | 1.7 | 4.3 | 6.8 | 11.5 | 5.7 |
| 104.8 to 107.4 | 0.4 | 1.4 | 3.9 | 8.2 | 12.3 | 6.0 |
| 115.3 to 117.9 | 0.2 | 1.1 | 1.9 | 3.7 | 5.4 | 2.8 |
| 117.9 to 120.5 | 0.2 | 1.3 | 2.6 | 7.2 | 7.5 | 4.4 |
| 120.5 to 123.1 | 0.1 | 0.5 | 0.8 | 2.4 | 2.8 | 1.5 |
| 123.1 to 125.8 | 0.0 | 0.2 | 0.2 | 0.9 | 1.0 | 0.5 |
| 125.8 to 128.4 | 0.1 | 1.2 | 2.5 | 6.0 | 6.5 | 3.8 |
| 128.4 to 131.0 | 0.3 | 1.3 | 2.2 | 5.9 | 9.4 | 4.4 |
| 131.0 to 133.6 | 0.0 | 0.0 | 0.0 | 0.0 | 0.1 | 0.0 |

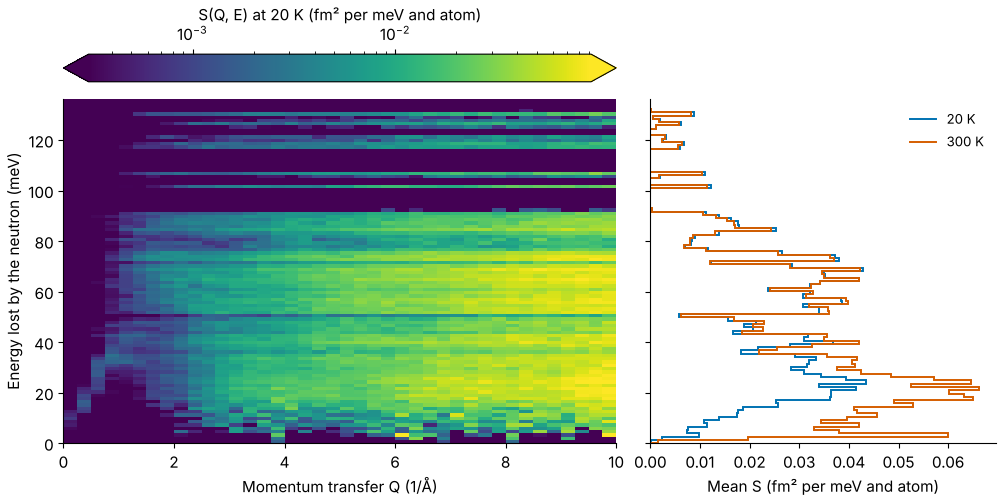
The coherent one-phonon scattering by a powder of ordering F1-1 at 20 K (left, on a logarithmic scale), and its mean over Q from 2 to 10 1/Å at two temperatures (right). The speckle comes from sampling 100 vectors in each shell of Q.

These are the peaks of the mean spectrum at 20 K. A peak is a bin, 1.31 meV wide, that stands over three combined standard errors above the dip between it and any higher one. The search starts after the first bin that lies wholly above 0.1 THz, and at most the ten highest are listed.

| Energy (meV) | THz | S (fm² per meV and atom) | Standard error of S over ten batches of directions |
| --- | --- | --- | --- |
| 21.6 | 5.23 | 0.0415 | ±0.0015 |
| 24.2 | 5.86 | 0.0434 | ±0.0014 |
| 33.4 | 8.08 | 0.0334 | ±0.0006 |
| 40.0 | 9.66 | 0.0368 | ±0.0013 |
| 47.8 | 11.56 | 0.0212 | ±0.0007 |
| 55.7 | 13.46 | 0.0386 | ±0.0008 |
| 64.8 | 15.68 | 0.0421 | ±0.0012 |
| 68.8 | 16.63 | 0.0428 | ±0.0011 |
| 72.7 | 17.58 | 0.0379 | ±0.0005 |
| 84.5 | 20.43 | 0.0254 | ±0.0005 |

### Ordering F1-5

The phonons are the learned potential's, from a supercell of 3540 atoms. In each of 40 shells of Q, 0.25 1/Å thick, 100 vectors were drawn at random. The table gives S(Q, E) in thousandths of fm² per meV and atom, averaged over ranges of Q in 1/Å. Empty rows are skipped. Below the optical modes the scattering comes from few of the vectors, and is the least sure. Warming fills the low modes, but its thermal factor also weakens every one-phonon line, so the warm spectrum can lie under the cold one at high energies.

| Energy (meV) | 20 K, Q 0 to 2 | 20 K, Q 2 to 4 | 20 K, Q 4 to 6 | 20 K, Q 6 to 8 | 20 K, Q 8 to 10 | 300 K, Q 2 to 10 |
| --- | --- | --- | --- | --- | --- | --- |
| 0.0 to 2.6 | 0.0 | 2.2 | 0.5 | 1.4 | 4.3 | 17.7 |
| 2.6 to 5.2 | 0.0 | 0.9 | 3.1 | 11.4 | 8.1 | 33.9 |
| 5.2 to 7.7 | 0.1 | 3.1 | 4.3 | 10.1 | 15.5 | 33.3 |
| 7.7 to 10.3 | 0.2 | 4.9 | 7.7 | 12.4 | 26.7 | 39.7 |
| 10.3 to 12.9 | 0.3 | 5.7 | 11.2 | 29.4 | 34.6 | 50.8 |
| 12.9 to 15.5 | 0.3 | 5.7 | 11.4 | 37.7 | 42.7 | 51.9 |
| 15.5 to 18.1 | 0.4 | 6.8 | 16.8 | 35.7 | 57.6 | 55.1 |
| 18.1 to 20.7 | 0.6 | 9.0 | 23.9 | 47.0 | 70.9 | 64.2 |
| 20.7 to 23.2 | 0.6 | 8.9 | 20.3 | 44.9 | 72.4 | 58.0 |
| 23.2 to 25.8 | 0.6 | 9.2 | 22.4 | 46.8 | 68.7 | 54.4 |
| 25.8 to 28.4 | 0.7 | 9.3 | 22.3 | 43.4 | 65.3 | 49.1 |
| 28.4 to 31.0 | 0.7 | 8.1 | 19.3 | 39.1 | 58.4 | 41.6 |
| 31.0 to 33.6 | 1.0 | 7.4 | 19.7 | 35.2 | 55.2 | 37.3 |
| 33.6 to 36.2 | 0.9 | 6.5 | 18.0 | 31.6 | 47.5 | 31.6 |
| 36.2 to 38.7 | 0.8 | 7.0 | 19.4 | 32.9 | 55.3 | 33.5 |
| 38.7 to 41.3 | 0.8 | 7.7 | 21.5 | 38.4 | 59.2 | 36.2 |
| 41.3 to 43.9 | 0.9 | 6.6 | 21.2 | 35.1 | 53.0 | 32.5 |
| 43.9 to 46.5 | 0.7 | 4.4 | 13.8 | 24.5 | 39.1 | 22.5 |
| 46.5 to 49.1 | 0.6 | 4.3 | 11.6 | 20.6 | 32.6 | 18.6 |
| 49.1 to 51.7 | 0.3 | 3.1 | 8.9 | 14.9 | 25.6 | 13.9 |
| 51.7 to 54.2 | 0.7 | 6.5 | 18.3 | 31.5 | 48.8 | 27.7 |
| 54.2 to 56.8 | 1.1 | 8.4 | 25.3 | 41.4 | 65.0 | 36.3 |
| 56.8 to 59.4 | 1.0 | 8.5 | 22.6 | 38.2 | 59.7 | 33.1 |
| 59.4 to 62.0 | 1.1 | 8.7 | 22.6 | 40.9 | 63.5 | 34.4 |
| 62.0 to 64.6 | 1.2 | 9.3 | 25.9 | 43.8 | 66.8 | 36.6 |
| 64.6 to 67.1 | 1.3 | 9.9 | 25.4 | 46.6 | 73.2 | 38.5 |
| 67.1 to 69.7 | 1.6 | 10.2 | 26.5 | 45.9 | 74.1 | 38.7 |
| 69.7 to 72.3 | 1.0 | 5.0 | 14.6 | 25.1 | 39.9 | 20.8 |
| 72.3 to 74.9 | 1.9 | 8.7 | 24.1 | 44.7 | 70.7 | 36.1 |
| 74.9 to 77.5 | 1.0 | 4.2 | 12.0 | 21.4 | 34.5 | 17.4 |
| 77.5 to 80.1 | 0.7 | 2.3 | 5.4 | 11.3 | 16.9 | 8.7 |
| 80.1 to 82.6 | 0.3 | 1.5 | 4.0 | 8.4 | 11.6 | 6.1 |
| 82.6 to 85.2 | 1.0 | 4.9 | 12.9 | 24.2 | 39.1 | 19.3 |
| 85.2 to 87.8 | 0.8 | 4.2 | 11.0 | 20.5 | 30.6 | 15.8 |
| 87.8 to 90.4 | 0.6 | 3.7 | 10.3 | 17.6 | 27.8 | 14.1 |
| 90.4 to 93.0 | 0.4 | 1.9 | 4.1 | 8.6 | 12.2 | 6.4 |
| 98.1 to 100.7 | 0.1 | 0.9 | 2.1 | 3.9 | 6.2 | 3.1 |
| 100.7 to 103.3 | 0.1 | 0.9 | 1.9 | 3.7 | 5.9 | 2.9 |
| 105.9 to 108.5 | 0.2 | 0.6 | 2.1 | 3.5 | 5.8 | 2.8 |
| 108.5 to 111.1 | 0.2 | 0.6 | 2.0 | 3.4 | 5.5 | 2.7 |
| 116.2 to 118.8 | 0.3 | 1.9 | 3.6 | 9.1 | 10.5 | 5.8 |
| 118.8 to 121.4 | 0.1 | 0.7 | 1.3 | 3.4 | 4.2 | 2.3 |
| 121.4 to 124.0 | 0.1 | 0.9 | 1.5 | 3.9 | 5.1 | 2.7 |
| 124.0 to 126.5 | 0.0 | 0.2 | 0.3 | 0.9 | 1.0 | 0.6 |
| 126.5 to 129.1 | 0.1 | 0.6 | 1.1 | 2.8 | 3.4 | 1.8 |
| 129.1 to 131.7 | 0.3 | 1.3 | 2.3 | 5.9 | 7.9 | 4.1 |

These are the peaks of the mean spectrum at 20 K. A peak is a bin, 1.29 meV wide, that stands over three combined standard errors above the dip between it and any higher one. The search starts after the first bin that lies wholly above 0.1 THz, and at most the ten highest are listed.

| Energy (meV) | THz | S (fm² per meV and atom) | Standard error of S over ten batches of directions |
| --- | --- | --- | --- |
| 20.0 | 4.84 | 0.0388 | ±0.0009 |
| 34.2 | 8.27 | 0.0329 | ±0.0009 |
| 40.7 | 9.84 | 0.0335 | ±0.0007 |
| 52.3 | 12.65 | 0.0286 | ±0.0006 |
| 56.2 | 13.58 | 0.0364 | ±0.0007 |
| 58.8 | 14.21 | 0.0337 | ±0.0005 |
| 65.2 | 15.77 | 0.0397 | ±0.0006 |
| 69.1 | 16.70 | 0.0418 | ±0.0006 |
| 73.0 | 17.64 | 0.0423 | ±0.0007 |
| 84.6 | 20.45 | 0.0236 | ±0.0004 |

### Limits

The bars cover the sampling alone. Incoherent scattering, absorption, scattering by several phonons and the modes' widths are left out, as is which Q and E an instrument can reach. No separate long-range electric term is added to the phonons, so the splitting of longitudinal from transverse optical modes is missing at Γ and rough near it. The potential has no spins, and magnetic scattering is left out.

## Powder patterns and thermal motion of polymorph F1

DFT here is VASP in r²SCAN+rVV10.

The phonons here are calculated in the learned interatomic potential that was used for the structure search.

A powder pattern is how a laboratory would recognise the phase. The lines' places follow from the cell by Bragg's law, λ = 2d sin θ, and their strengths from the structure factor F = Σ f·exp(−2π² g·U·g)·exp(2πi g·r), summed over the atoms. Here g is the reciprocal vector of length 1/d, r an atom's place, U its tensor of mean square displacements, and f its scattering strength. For X-rays f starts at the atomic number and falls with sin θ/λ, and for neutrons it's a fixed length, which doesn't grow with the atomic number. Both come from standard tables for neutral, natural atoms. The wavelength is set to λ = 1.5406 Å (copper Kα₁) throughout.

Polymorph F1 is an ensemble of orderings. Patterns were simulated for ordering F1-1 (P-1, 30 atoms) and ordering F1-5 (P1, 60 atoms), which stand for 68% and 28% of its weight at 300 K, each for itself and for any uncalculated orderings that are assigned to it. The drawn pattern is their sum with those weights. Each is a periodic ordering, so disorder within a crystal isn't included.

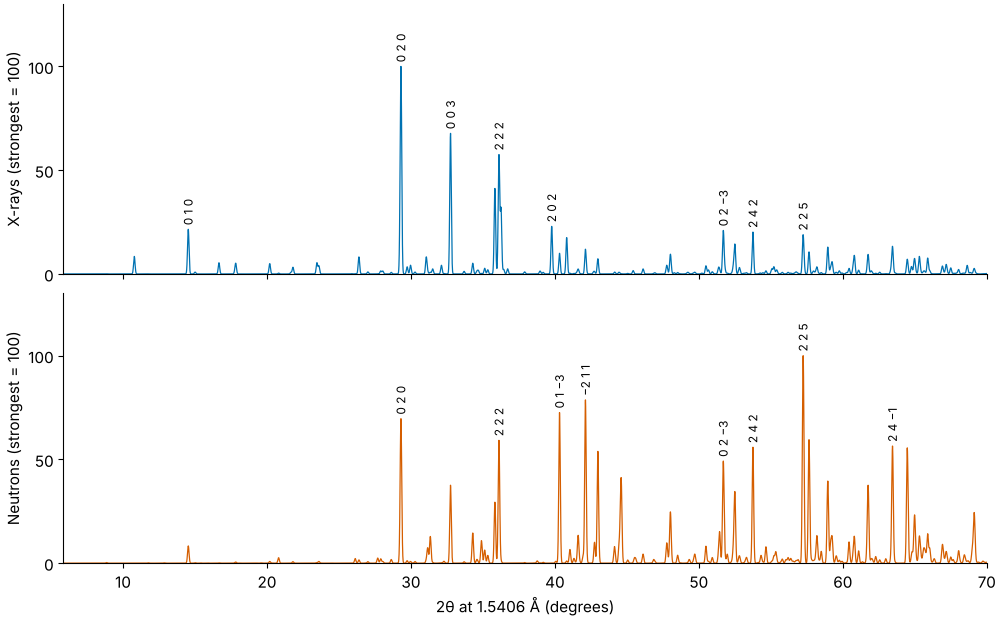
The calculated powder pattern of ordering F1-1 and ordering F1-5, added by their weights as separate crystallites, for X-rays (top) and neutrons (bottom). Lines are given a full width of 0.12°, and some strong peaks are labelled, in the conventional cell of ordering F1-1, by the reflection that adds the most at their top.

### Ordering F1-1

DFT's static cell, in P-1, has a = 5.761, b = 6.977 and c = 8.782 Å, with α = 68.7°, β = 80.2° and γ = 67.0°. The thermal strain comes from the learned potential's phonons in twelve strained cells. To first order it is the elastic compliance times Σ E·γ/V, where E is a mode's energy with its zero-point part, γ its Grüneisen tensor and V the volume. At 300 K that gives 0.32%, 0.35% and 0.27% along a, b and c. The cell then has a = 5.779, b = 7.001 and c = 8.805 Å, with α = 68.7°, β = 80.2° and γ = 67.0°, which is 0.9% larger in volume. The fractional coordinates are left as DFT's.

#### Thermal motion

An atom of mass m has U = Σ E·e·e*/(m·ω²), averaged over the mesh's wave vectors and summed over the branches, where E is a mode's energy with its zero-point part and e the atom's part of its eigenvector. These come from the learned potential's harmonic phonons, on a mesh of 10×8×6. A finite mesh misses a little of the longest waves' motion. At 300 K the distinct sites have the following, in Å², with B = 8π²U for the mean.

| Element and Wyckoff letter | x | y | z | Least U | Middle | Greatest | Mean U | B |
| --- | --- | --- | --- | --- | --- | --- | --- | --- |
| O i | 0.5239 | 0.5210 | 0.3470 | 0.0025 | 0.0036 | 0.0063 | 0.0041 | 0.33 |
| O i | 0.0431 | 0.5061 | 0.3555 | 0.0025 | 0.0036 | 0.0062 | 0.0041 | 0.32 |
| O i | 0.6043 | 0.8305 | 0.4304 | 0.0034 | 0.0039 | 0.0040 | 0.0038 | 0.30 |
| O i | 0.7216 | 0.1625 | 0.2651 | 0.0032 | 0.0040 | 0.0047 | 0.0040 | 0.31 |
| O i | 0.2556 | 0.1599 | 0.2382 | 0.0033 | 0.0038 | 0.0043 | 0.0038 | 0.30 |
| O i | 0.0954 | 0.8364 | 0.4329 | 0.0035 | 0.0038 | 0.0042 | 0.0038 | 0.30 |
| O i | 0.7728 | 0.5166 | 0.0889 | 0.0027 | 0.0040 | 0.0057 | 0.0041 | 0.33 |
| O i | 0.9604 | 0.8274 | 0.0777 | 0.0030 | 0.0036 | 0.0037 | 0.0034 | 0.27 |
| O i | 0.5879 | 0.1570 | 0.9093 | 0.0035 | 0.0037 | 0.0041 | 0.0038 | 0.30 |
| P i | 0.4968 | 0.5677 | 0.1635 | 0.0022 | 0.0023 | 0.0037 | 0.0028 | 0.22 |
| Cr i | 0.7584 | 0.4986 | 0.4943 | 0.0023 | 0.0024 | 0.0034 | 0.0027 | 0.21 |
| Ga i | 0.2519 | 0.0047 | 0.4916 | 0.0027 | 0.0032 | 0.0047 | 0.0035 | 0.28 |
| Ru i | 0.0515 | 0.0067 | 0.1761 | 0.0021 | 0.0021 | 0.0023 | 0.0022 | 0.17 |
| Ru i | 0.3830 | 0.0115 | 0.8232 | 0.0021 | 0.0022 | 0.0024 | 0.0022 | 0.18 |
| Ru i | 0.8495 | 0.4960 | 0.8621 | 0.0019 | 0.0022 | 0.0025 | 0.0022 | 0.17 |

| T (K) | Mean U of O | Mean U of P | Mean U of Cr | Mean U of Ga | Mean U of Ru |
| --- | --- | --- | --- | --- | --- |
| 0 | 0.0023 | 0.0014 | 0.0012 | 0.0013 | 0.0008 |
| 100 | 0.0025 | 0.0016 | 0.0014 | 0.0016 | 0.0010 |
| 200 | 0.0031 | 0.0021 | 0.0020 | 0.0025 | 0.0016 |
| 300 | 0.0039 | 0.0028 | 0.0027 | 0.0035 | 0.0022 |
| 400 | 0.0048 | 0.0035 | 0.0034 | 0.0046 | 0.0029 |
| 600 | 0.0066 | 0.0049 | 0.0050 | 0.0068 | 0.0042 |
| 900 | 0.0096 | 0.0072 | 0.0074 | 0.0101 | 0.0063 |

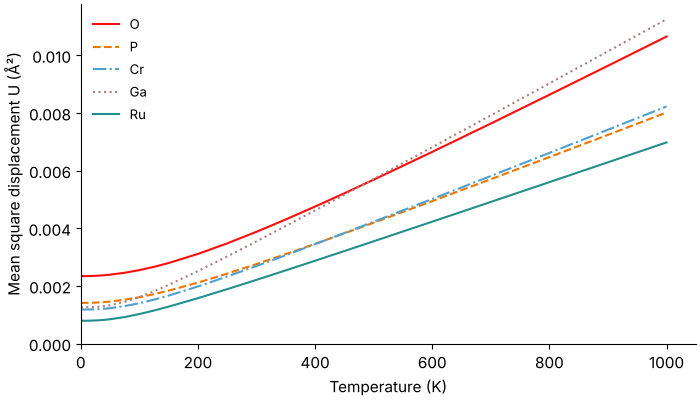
The harmonic mean square displacement along one direction in ordering F1-1, averaged over directions and over each element's atoms. What remains at 0 K is zero-point motion.

#### The strongest X-ray line, worked through

For 0 2 0, d = 3.0442 Å, so 2θ = 29.32° and sin θ/λ = 0.1642 per Å. Each element's sum is over its atoms in the calculated cell of 30, and holds their phases and thermal factors.

| Element | f (electrons) | Sum, real part | Imaginary part |
| --- | --- | --- | --- |
| O | 6.23 | 0.186 | 0.000 |
| P | 11.23 | 1.309 | 0.000 |
| Cr | 19.51 | 1.985 | 0.000 |
| Ga | 26.23 | 1.977 | 0.000 |
| Ru | 37.13 | 5.939 | 0.000 |

Adding f times each sum gives |F| = 327.0 electrons. The line's strength is |F|² times the number of equivalent reflections, 2, times the Lorentz and polarisation factor (1 + cos²2θ)/(sin²θ·cos θ) = 28.4. Neutrons have the same form without the factor 1 + cos²2θ.

#### Lines

From 2θ = 3.1° to 70°, 151 distinct reflections reach 1% of the strongest for X-rays or for neutrons. These are the 150 strongest. Reflections that overlap are listed apart.

| h k l | d (Å) | 2θ (°) | Equivalents | X-ray F (electrons) | X-ray strength (strongest = 100) | Neutron F (fm) | Neutron strength (strongest = 100) |
| --- | --- | --- | --- | --- | --- | --- | --- |
| 0 0 1 | 8.1987 | 10.78 | 2 | 33.0 | 8.0 | 0.1 | 0.0 |
| 0 1 0 | 6.0883 | 14.54 | 2 | 73.4 | 21.7 | 13.1 | 8.6 |
| 1 0 0 | 5.3160 | 16.66 | 2 | 40.8 | 5.1 | 1.7 | 0.1 |
| 1 1 1 | 4.9716 | 17.83 | 2 | 41.2 | 4.5 | 2.8 | 0.3 |
| 1 0 −1 | 4.3950 | 20.19 | 2 | 48.2 | 4.8 | 5.3 | 0.7 |
| 0 1 −1 | 4.2654 | 20.81 | 2 | 15.6 | 0.5 | 10.5 | 2.7 |
| 0 1 2 | 4.0735 | 21.80 | 2 | 39.7 | 2.7 | 6.0 | 0.8 |
| 1 1 −1 | 3.7880 | 23.47 | 2 | 57.8 | 5.0 | 2.5 | 0.1 |
| 1 1 2 | 3.7670 | 23.60 | 2 | 49.9 | 3.7 | 5.9 | 0.7 |
| 1 2 1 | 3.4077 | 26.13 | 2 | 10.3 | 0.1 | 10.9 | 1.9 |
| −1 1 1 | 3.3748 | 26.39 | 2 | 81.3 | 7.7 | 9.1 | 1.3 |
| 0 2 1 | 3.2180 | 27.70 | 2 | 6.8 | 0.0 | 12.4 | 2.2 |
| 1 0 −2 | 3.1959 | 27.89 | 2 | 36.0 | 1.3 | 11.3 | 1.8 |
| 1 2 0 | 3.1788 | 28.05 | 2 | 36.0 | 1.3 | 7.2 | 0.7 |
| 1 2 2 | 3.1156 | 28.63 | 2 | 26.7 | 0.7 | 10.8 | 1.6 |
| 0 2 0 | 3.0442 | 29.32 | 2 | 327.0 | 100.0 | 71.2 | 65.3 |
| 1 −1 1 | 3.0014 | 29.74 | 2 | 60.4 | 3.3 | 8.9 | 1.0 |
| 0 1 −2 | 2.9787 | 29.97 | 2 | 64.8 | 3.7 | 6.4 | 0.5 |
| −1 1 2 | 2.8768 | 31.06 | 2 | 95.7 | 7.6 | 9.5 | 1.0 |
| 0 1 3 | 2.8684 | 31.16 | 2 | 35.2 | 1.0 | 22.8 | 6.0 |
| 2 1 1 | 2.8520 | 31.34 | 2 | 32.8 | 0.9 | 32.9 | 12.3 |
| 2 1 0 | 2.8376 | 31.50 | 2 | 51.9 | 2.2 | 6.1 | 0.4 |
| 1 1 −2 | 2.7849 | 32.11 | 2 | 71.3 | 3.9 | 3.3 | 0.1 |
| 0 0 3 | 2.7329 | 32.74 | 2 | 296.2 | 64.7 | 56.7 | 33.6 |
| 1 2 −1 | 2.6578 | 33.70 | 2 | 39.0 | 1.1 | 3.4 | 0.1 |
| 2 2 1 | 2.6132 | 34.29 | 2 | 86.1 | 4.9 | 36.8 | 13.0 |
| 0 2 −1 | 2.5906 | 34.60 | 2 | 45.0 | 1.3 | 13.3 | 1.7 |
| 1 2 3 | 2.5848 | 34.68 | 2 | 47.5 | 1.5 | 3.8 | 0.1 |
| 2 1 2 | 2.5696 | 34.89 | 2 | 22.4 | 0.3 | 31.6 | 9.3 |
| 2 0 1 | 2.5531 | 35.12 | 2 | 63.8 | 2.6 | 24.6 | 5.6 |
| 2 1 −1 | 2.5384 | 35.33 | 2 | 57.4 | 2.1 | 18.1 | 3.0 |
| 2 0 −1 | 2.5044 | 35.83 | 2 | 254.4 | 39.2 | 54.4 | 26.3 |
| 2 2 2 | 2.4858 | 36.10 | 2 | 305.7 | 55.7 | 78.8 | 54.3 |
| 0 2 3 | 2.4758 | 36.25 | 2 | 221.6 | 29.0 | 9.7 | 0.8 |
| 1 0 3 | 2.4637 | 36.44 | 2 | 59.4 | 2.1 | 0.5 | 0.0 |
| 1 −1 2 | 2.4453 | 36.72 | 2 | 64.0 | 2.4 | 0.4 | 0.0 |
| 1 −2 0 | 2.3086 | 38.98 | 2 | 52.9 | 1.4 | 3.6 | 0.1 |
| 2 0 2 | 2.2644 | 39.78 | 2 | 212.1 | 21.7 | 2.7 | 0.1 |
| 0 1 −3 | 2.2350 | 40.32 | 2 | 143.7 | 9.6 | 95.8 | 65.8 |
| 2 2 −1 | 2.2092 | 40.81 | 2 | 191.0 | 16.6 | 11.3 | 0.9 |
| 2 2 3 | 2.1980 | 41.03 | 2 | 26.7 | 0.3 | 19.5 | 2.6 |
| 2 0 −2 | 2.1975 | 41.04 | 2 | 6.7 | 0.0 | 22.1 | 3.4 |
| 2 1 3 | 2.1837 | 41.31 | 2 | 21.8 | 0.2 | 16.4 | 1.8 |
| 0 1 4 | 2.1690 | 41.60 | 2 | 64.7 | 1.8 | 41.8 | 11.8 |
| 2 −1 0 | 2.1675 | 41.63 | 2 | 33.6 | 0.5 | 13.6 | 1.3 |
| 2 1 −2 | 2.1519 | 41.95 | 2 | 2.4 | 0.0 | 19.5 | 2.5 |
| −2 1 1 | 2.1436 | 42.12 | 2 | 162.3 | 11.2 | 102.2 | 69.2 |
| 0 3 1 | 2.1401 | 42.19 | 2 | 32.6 | 0.4 | 14.6 | 1.4 |
| 2 3 1 | 2.1134 | 42.75 | 2 | 42.5 | 0.7 | 37.9 | 9.3 |
| 2 3 2 | 2.1027 | 42.98 | 2 | 129.9 | 6.8 | 87.4 | 48.9 |
| 2 −1 1 | 2.0506 | 44.13 | 2 | 14.5 | 0.1 | 25.7 | 4.0 |
| 0 0 4 | 2.0497 | 44.15 | 2 | 46.1 | 0.8 | 24.9 | 3.8 |
| 0 2 4 | 2.0368 | 44.44 | 2 | 46.3 | 0.8 | 33.2 | 6.6 |
| 0 3 0 | 2.0294 | 44.61 | 2 | 14.4 | 0.1 | 82.8 | 41.1 |
| −1 2 3 | 2.0106 | 45.05 | 2 | 25.2 | 0.2 | 14.7 | 1.3 |
| 2 3 0 | 1.9946 | 45.44 | 2 | 63.4 | 1.4 | 0.7 | 0.0 |
| −2 1 2 | 1.9914 | 45.51 | 2 | 1.8 | 0.0 | 17.2 | 1.7 |
| 1 −1 3 | 1.9872 | 45.61 | 2 | 0.0 | 0.0 | 17.3 | 1.7 |
| 2 3 3 | 1.9679 | 46.09 | 2 | 29.4 | 0.3 | 13.6 | 1.1 |
| 0 3 3 | 1.9661 | 46.13 | 2 | 78.2 | 2.1 | 23.5 | 3.1 |
| 2 0 3 | 1.9375 | 46.85 | 2 | 20.5 | 0.1 | 16.2 | 1.4 |
| −1 1 4 | 1.9030 | 47.76 | 2 | 65.4 | 1.4 | 23.1 | 2.8 |
| 3 1 1 | 1.9028 | 47.76 | 2 | 92.6 | 2.7 | 33.7 | 6.0 |
| 3 2 1 | 1.8982 | 47.88 | 2 | 27.6 | 0.2 | 15.1 | 1.2 |
| 2 2 −2 | 1.8940 | 48.00 | 2 | 16.1 | 0.1 | 20.0 | 2.1 |
| 3 1 0 | 1.8934 | 48.01 | 2 | 167.5 | 8.8 | 60.5 | 19.3 |
| 1 0 −4 | 1.8917 | 48.06 | 2 | 39.8 | 0.5 | 19.0 | 1.9 |
| 2 0 −3 | 1.8749 | 48.52 | 2 | 46.9 | 0.7 | 25.9 | 3.5 |
| 3 2 0 | 1.8462 | 49.32 | 2 | 21.4 | 0.1 | 17.9 | 1.6 |
| 0 3 −1 | 1.8349 | 49.64 | 2 | 22.8 | 0.2 | 14.7 | 1.1 |
| 2 1 4 | 1.8327 | 49.71 | 2 | 50.0 | 0.7 | 26.4 | 3.5 |
| 2 1 −3 | 1.8064 | 50.48 | 2 | 114.2 | 3.7 | 37.8 | 6.9 |
| 2 3 −1 | 1.8002 | 50.67 | 2 | 82.7 | 1.9 | 13.8 | 0.9 |
| 3 1 −1 | 1.7918 | 50.92 | 2 | 61.1 | 1.0 | 22.7 | 2.5 |
| −2 1 3 | 1.7776 | 51.36 | 2 | 96.4 | 2.5 | 25.3 | 3.0 |
| 0 1 −4 | 1.7749 | 51.44 | 2 | 76.0 | 1.6 | 52.1 | 12.8 |
| 0 2 −3 | 1.7665 | 51.71 | 2 | 274.4 | 20.0 | 97.9 | 44.7 |
| −1 3 1 | 1.7630 | 51.82 | 2 | 92.1 | 2.2 | 25.3 | 3.0 |
| 0 3 4 | 1.7582 | 51.97 | 2 | 38.3 | 0.4 | 29.6 | 4.0 |
| −1 3 2 | 1.7446 | 52.40 | 2 | 107.9 | 3.0 | 33.8 | 5.2 |
| 3 0 1 | 1.7439 | 52.43 | 2 | 30.4 | 0.2 | 15.2 | 1.1 |
| −2 2 1 | 1.7413 | 52.51 | 2 | 228.5 | 13.4 | 82.2 | 30.8 |
| 3 3 1 | 1.7334 | 52.77 | 2 | 60.7 | 0.9 | 15.2 | 1.0 |
| 0 1 5 | 1.7320 | 52.81 | 2 | 92.0 | 2.1 | 22.5 | 2.3 |
| 1 4 1 | 1.7168 | 53.32 | 2 | 6.6 | 0.0 | 18.5 | 1.5 |
| 2 4 2 | 1.7038 | 53.76 | 2 | 279.8 | 19.1 | 106.4 | 49.6 |
| −2 2 2 | 1.6874 | 54.32 | 2 | 0.2 | 0.0 | 27.7 | 3.3 |
| 2 4 1 | 1.6777 | 54.66 | 2 | 78.0 | 1.4 | 40.7 | 7.1 |
| 3 1 3 | 1.6668 | 55.05 | 2 | 102.5 | 2.4 | 14.2 | 0.8 |
| 3 3 0 | 1.6626 | 55.20 | 2 | 119.3 | 3.3 | 26.8 | 3.0 |
| 2 4 3 | 1.6589 | 55.34 | 2 | 37.0 | 0.3 | 32.7 | 4.5 |
| 3 3 3 | 1.6572 | 55.40 | 2 | 90.3 | 1.9 | 13.6 | 0.8 |
| 3 0 2 | 1.6463 | 55.79 | 2 | 53.8 | 0.6 | 16.5 | 1.1 |
| 0 0 5 | 1.6397 | 56.04 | 2 | 9.9 | 0.0 | 19.2 | 1.5 |
| 3 1 −2 | 1.6358 | 56.19 | 2 | 59.1 | 0.8 | 24.4 | 2.4 |
| 2 −2 1 | 1.6304 | 56.39 | 2 | 43.9 | 0.4 | 22.7 | 2.1 |
| 0 3 −2 | 1.6202 | 56.78 | 2 | 68.4 | 1.0 | 17.1 | 1.2 |
| 2 2 −3 | 1.6172 | 56.89 | 2 | 37.4 | 0.3 | 19.0 | 1.4 |
| 2 2 5 | 1.6084 | 57.23 | 2 | 308.9 | 20.2 | 158.8 | 100.0 |
| 2 0 −4 | 1.5980 | 57.64 | 2 | 226.0 | 10.6 | 119.2 | 55.8 |
| 0 4 1 | 1.5930 | 57.84 | 2 | 3.2 | 0.0 | 20.4 | 1.6 |
| 1 −2 3 | 1.5898 | 57.96 | 2 | 72.1 | 1.1 | 9.6 | 0.4 |
| 1 −3 1 | 1.5863 | 58.10 | 2 | 63.9 | 0.8 | 21.3 | 1.8 |
| −1 1 5 | 1.5842 | 58.19 | 2 | 127.8 | 3.3 | 56.2 | 12.2 |
| −2 2 3 | 1.5764 | 58.50 | 2 | 54.7 | 0.6 | 36.0 | 5.0 |
| 0 4 3 | 1.5652 | 58.96 | 2 | 254.5 | 12.8 | 98.9 | 37.0 |
| −2 1 4 | 1.5608 | 59.15 | 2 | 120.6 | 2.9 | 48.3 | 8.8 |
| 3 −1 0 | 1.5580 | 59.26 | 2 | 151.1 | 4.5 | 51.4 | 9.9 |
| 2 1 5 | 1.5514 | 59.54 | 2 | 56.1 | 0.6 | 28.6 | 3.1 |
| 0 3 5 | 1.5466 | 59.74 | 2 | 74.4 | 1.1 | 16.9 | 1.1 |
| 2 1 −4 | 1.5309 | 60.42 | 2 | 119.9 | 2.7 | 51.6 | 9.7 |
| −1 3 4 | 1.5225 | 60.79 | 2 | 79.4 | 1.2 | 30.6 | 3.4 |
| 0 4 0 | 1.5221 | 60.81 | 2 | 224.9 | 9.3 | 53.6 | 10.4 |
| 3 −1 1 | 1.5155 | 61.10 | 2 | 96.4 | 1.7 | 38.4 | 5.3 |
| 2 −2 2 | 1.5007 | 61.77 | 2 | 236.5 | 10.0 | 102.8 | 37.3 |
| 3 1 4 | 1.4966 | 61.95 | 2 | 79.2 | 1.1 | 19.1 | 1.3 |
| 0 2 −4 | 1.4894 | 62.29 | 2 | 43.8 | 0.3 | 28.9 | 2.9 |
| −3 1 2 | 1.4837 | 62.56 | 2 | 67.3 | 0.8 | 20.1 | 1.4 |
| 0 4 4 | 1.4746 | 62.99 | 2 | 26.2 | 0.1 | 23.6 | 1.9 |
| 0 1 −5 | 1.4674 | 63.33 | 2 | 92.3 | 1.4 | 18.3 | 1.1 |
| 3 1 −3 | 1.4653 | 63.43 | 2 | 156.7 | 4.1 | 68.7 | 16.0 |
| 3 0 −3 | 1.4650 | 63.44 | 2 | 17.4 | 0.1 | 24.3 | 2.0 |
| 2 4 −1 | 1.4646 | 63.46 | 2 | 233.0 | 9.1 | 101.7 | 35.1 |
| 4 2 1 | 1.4443 | 64.46 | 2 | 202.3 | 6.6 | 127.1 | 53.6 |
| −2 2 4 | 1.4384 | 64.76 | 2 | 140.7 | 3.2 | 19.1 | 1.2 |
| 0 1 6 | 1.4376 | 64.80 | 2 | 43.5 | 0.3 | 30.0 | 3.0 |
| 3 4 0 | 1.4372 | 64.82 | 2 | 19.0 | 0.1 | 19.0 | 1.2 |
| 0 2 6 | 1.4342 | 64.97 | 2 | 218.3 | 7.6 | 83.8 | 23.1 |
| 2 4 5 | 1.4278 | 65.30 | 2 | 227.6 | 8.2 | 57.5 | 10.8 |
| 4 2 2 | 1.4260 | 65.39 | 2 | 68.5 | 0.7 | 31.2 | 3.2 |
| 0 3 −3 | 1.4218 | 65.61 | 2 | 79.0 | 1.0 | 40.2 | 5.2 |
| −2 3 1 | 1.4201 | 65.70 | 2 | 88.7 | 1.2 | 40.3 | 5.2 |
| 4 2 0 | 1.4188 | 65.77 | 2 | 5.1 | 0.0 | 27.2 | 2.4 |
| 2 0 5 | 1.4165 | 65.89 | 2 | 215.3 | 7.2 | 60.7 | 11.9 |
| 4 1 1 | 1.4139 | 66.02 | 2 | 101.2 | 1.6 | 45.7 | 6.7 |
| 4 1 0 | 1.4079 | 66.34 | 2 | 11.4 | 0.0 | 22.4 | 1.6 |
| 3 2 5 | 1.3981 | 66.87 | 2 | 67.6 | 0.7 | 21.9 | 1.5 |
| 2 3 −3 | 1.3972 | 66.92 | 2 | 106.2 | 1.7 | 33.3 | 3.5 |
| 4 3 1 | 1.3968 | 66.93 | 2 | 93.5 | 1.3 | 31.7 | 3.2 |
| 2 2 −4 | 1.3925 | 67.17 | 2 | 162.0 | 3.9 | 36.5 | 4.2 |
| 2 5 2 | 1.3912 | 67.24 | 2 | 66.8 | 0.7 | 20.2 | 1.3 |
| −3 1 3 | 1.3867 | 67.49 | 2 | 134.9 | 2.7 | 26.9 | 2.2 |
| 2 5 3 | 1.3834 | 67.67 | 2 | 39.1 | 0.2 | 20.8 | 1.3 |
| −1 3 5 | 1.3769 | 68.04 | 2 | 118.1 | 2.0 | 40.6 | 5.1 |
| 2 3 6 | 1.3699 | 68.43 | 2 | 45.6 | 0.3 | 37.3 | 4.3 |
| 0 0 6 | 1.3665 | 68.63 | 2 | 168.1 | 4.0 | 8.9 | 0.2 |
| 2 5 1 | 1.3600 | 69.00 | 2 | 39.1 | 0.2 | 40.4 | 4.9 |
| 2 −2 3 | 1.3588 | 69.07 | 2 | 27.7 | 0.1 | 32.4 | 3.2 |
| −2 3 3 | 1.3580 | 69.12 | 2 | 88.3 | 1.1 | 39.0 | 4.6 |
| 0 3 6 | 1.3578 | 69.12 | 2 | 107.0 | 1.6 | 75.9 | 17.4 |

### Ordering F1-5

DFT's static cell, in P1, has a = 7.107, b = 8.775 and c = 10.641 Å, with α = 70.7°, β = 78.1° and γ = 77.3°. The thermal strain comes from the learned potential's phonons in twelve strained cells. To first order it is the elastic compliance times Σ E·γ/V, where E is a mode's energy with its zero-point part, γ its Grüneisen tensor and V the volume. At 300 K that gives 0.34%, 0.25% and 0.34% along a, b and c. The cell then has a = 7.131, b = 8.797 and c = 10.677 Å, with α = 70.7°, β = 78.1° and γ = 77.4°, which is 1.0% larger in volume. The fractional coordinates are left as DFT's.

#### Thermal motion

An atom of mass m has U = Σ E·e·e*/(m·ω²), averaged over the mesh's wave vectors and summed over the branches, where E is a mode's energy with its zero-point part and e the atom's part of its eigenvector. These come from the learned potential's harmonic phonons, on a mesh of 8×6×6. A finite mesh misses a little of the longest waves' motion. At 300 K the distinct sites have the following, in Å², with B = 8π²U for the mean.

| Element and Wyckoff letter | x | y | z | Least U | Middle | Greatest | Mean U | B |
| --- | --- | --- | --- | --- | --- | --- | --- | --- |
| O a | 0.0011 | 0.3479 | 0.5218 | 0.0025 | 0.0036 | 0.0062 | 0.0041 | 0.32 |
| O a | 0.2317 | 0.3546 | 0.2763 | 0.0025 | 0.0037 | 0.0066 | 0.0043 | 0.34 |
| O a | 0.1132 | 0.4304 | 0.7177 | 0.0034 | 0.0039 | 0.0040 | 0.0038 | 0.30 |
| O a | 0.7208 | 0.2653 | 0.4423 | 0.0032 | 0.0040 | 0.0047 | 0.0040 | 0.31 |
| O a | 0.9524 | 0.2377 | 0.2080 | 0.0034 | 0.0039 | 0.0043 | 0.0038 | 0.30 |
| O a | 0.3717 | 0.4326 | 0.4681 | 0.0036 | 0.0038 | 0.0041 | 0.0038 | 0.30 |
| O a | 0.7687 | 0.6444 | 0.7257 | 0.0025 | 0.0036 | 0.0062 | 0.0041 | 0.32 |
| O a | 0.0031 | 0.6512 | 0.4764 | 0.0025 | 0.0035 | 0.0062 | 0.0041 | 0.32 |
| O a | 0.2799 | 0.7343 | 0.5583 | 0.0032 | 0.0040 | 0.0047 | 0.0040 | 0.31 |
| O a | 0.8841 | 0.5698 | 0.2840 | 0.0035 | 0.0038 | 0.0040 | 0.0038 | 0.30 |
| O a | 0.6303 | 0.5672 | 0.5349 | 0.0035 | 0.0038 | 0.0042 | 0.0038 | 0.30 |
| O a | 0.0481 | 0.7616 | 0.7924 | 0.0033 | 0.0038 | 0.0043 | 0.0038 | 0.30 |
| O a | 0.8728 | 0.0893 | 0.6443 | 0.0028 | 0.0040 | 0.0057 | 0.0041 | 0.33 |
| O a | 0.1286 | 0.9103 | 0.3552 | 0.0027 | 0.0040 | 0.0057 | 0.0041 | 0.33 |
| O a | 0.9334 | 0.0778 | 0.8941 | 0.0030 | 0.0036 | 0.0038 | 0.0034 | 0.27 |
| O a | 0.0661 | 0.9229 | 0.1062 | 0.0030 | 0.0036 | 0.0038 | 0.0035 | 0.27 |
| O a | 0.7852 | 0.9081 | 0.3724 | 0.0035 | 0.0037 | 0.0041 | 0.0038 | 0.30 |
| O a | 0.2158 | 0.0911 | 0.6276 | 0.0034 | 0.0037 | 0.0041 | 0.0037 | 0.30 |
| O a | 0.4983 | 0.3472 | 0.0227 | 0.0025 | 0.0036 | 0.0064 | 0.0041 | 0.33 |
| O a | 0.7313 | 0.3556 | 0.7748 | 0.0025 | 0.0036 | 0.0062 | 0.0041 | 0.32 |
| O a | 0.6121 | 0.4309 | 0.2176 | 0.0034 | 0.0038 | 0.0040 | 0.0038 | 0.30 |
| O a | 0.2197 | 0.2659 | 0.9423 | 0.0032 | 0.0040 | 0.0047 | 0.0040 | 0.31 |
| O a | 0.4525 | 0.2373 | 0.7087 | 0.0033 | 0.0038 | 0.0043 | 0.0038 | 0.30 |
| O a | 0.8693 | 0.4335 | 0.9658 | 0.0034 | 0.0038 | 0.0042 | 0.0038 | 0.30 |
| O a | 0.2667 | 0.6455 | 0.2260 | 0.0025 | 0.0036 | 0.0067 | 0.0043 | 0.34 |
| O a | 0.4995 | 0.6531 | 0.9778 | 0.0025 | 0.0036 | 0.0063 | 0.0041 | 0.33 |
| O a | 0.7823 | 0.7297 | 0.0590 | 0.0033 | 0.0040 | 0.0046 | 0.0039 | 0.31 |
| O a | 0.3866 | 0.5697 | 0.7833 | 0.0034 | 0.0039 | 0.0040 | 0.0038 | 0.30 |
| O a | 0.1291 | 0.5664 | 0.0353 | 0.0035 | 0.0038 | 0.0041 | 0.0038 | 0.30 |
| O a | 0.5472 | 0.7622 | 0.2924 | 0.0033 | 0.0038 | 0.0043 | 0.0038 | 0.30 |
| O a | 0.3718 | 0.0891 | 0.1446 | 0.0027 | 0.0040 | 0.0057 | 0.0041 | 0.33 |
| O a | 0.6287 | 0.9101 | 0.8567 | 0.0027 | 0.0040 | 0.0057 | 0.0042 | 0.33 |
| O a | 0.4340 | 0.0772 | 0.3942 | 0.0030 | 0.0036 | 0.0038 | 0.0034 | 0.27 |
| O a | 0.5669 | 0.9222 | 0.6062 | 0.0030 | 0.0036 | 0.0038 | 0.0034 | 0.27 |
| O a | 0.2841 | 0.9097 | 0.8724 | 0.0034 | 0.0037 | 0.0041 | 0.0038 | 0.30 |
| O a | 0.7152 | 0.0911 | 0.1276 | 0.0035 | 0.0037 | 0.0042 | 0.0038 | 0.30 |
| P a | 0.0365 | 0.1638 | 0.5317 | 0.0022 | 0.0024 | 0.0037 | 0.0028 | 0.22 |
| P a | 0.9652 | 0.8357 | 0.4674 | 0.0022 | 0.0024 | 0.0037 | 0.0028 | 0.22 |
| P a | 0.5356 | 0.1635 | 0.0324 | 0.0022 | 0.0024 | 0.0037 | 0.0028 | 0.22 |
| P a | 0.4630 | 0.8367 | 0.9680 | 0.0022 | 0.0024 | 0.0037 | 0.0028 | 0.22 |
| Cr a | 0.8756 | 0.4923 | 0.1292 | 0.0025 | 0.0027 | 0.0033 | 0.0028 | 0.22 |
| Cr a | 0.8706 | 0.4940 | 0.6289 | 0.0023 | 0.0024 | 0.0034 | 0.0027 | 0.21 |
| Cr a | 0.3696 | 0.4939 | 0.1291 | 0.0023 | 0.0024 | 0.0034 | 0.0027 | 0.21 |
| Cr a | 0.6299 | 0.5058 | 0.8721 | 0.0023 | 0.0024 | 0.0034 | 0.0027 | 0.21 |
| Ga a | 0.1223 | 0.5089 | 0.8719 | 0.0028 | 0.0032 | 0.0047 | 0.0035 | 0.28 |
| Ga a | 0.1313 | 0.5065 | 0.3714 | 0.0025 | 0.0029 | 0.0056 | 0.0037 | 0.29 |
| Ga a | 0.3782 | 0.4907 | 0.6297 | 0.0027 | 0.0032 | 0.0048 | 0.0036 | 0.28 |
| Ga a | 0.6233 | 0.5086 | 0.3722 | 0.0028 | 0.0032 | 0.0048 | 0.0036 | 0.28 |
| Ru a | 0.9772 | 0.1767 | 0.0292 | 0.0021 | 0.0022 | 0.0023 | 0.0022 | 0.17 |
| Ru a | 0.0225 | 0.8235 | 0.9715 | 0.0021 | 0.0022 | 0.0023 | 0.0022 | 0.17 |
| Ru a | 0.8136 | 0.8233 | 0.1973 | 0.0021 | 0.0023 | 0.0024 | 0.0023 | 0.18 |
| Ru a | 0.1854 | 0.1769 | 0.8031 | 0.0021 | 0.0022 | 0.0024 | 0.0022 | 0.18 |
| Ru a | 0.8239 | 0.8619 | 0.6723 | 0.0019 | 0.0023 | 0.0025 | 0.0022 | 0.17 |
| Ru a | 0.1769 | 0.1377 | 0.3272 | 0.0019 | 0.0023 | 0.0025 | 0.0022 | 0.17 |
| Ru a | 0.4782 | 0.1759 | 0.5297 | 0.0021 | 0.0022 | 0.0023 | 0.0022 | 0.17 |
| Ru a | 0.5225 | 0.8237 | 0.4712 | 0.0021 | 0.0022 | 0.0023 | 0.0022 | 0.17 |
| Ru a | 0.3144 | 0.8232 | 0.6973 | 0.0021 | 0.0022 | 0.0024 | 0.0022 | 0.18 |
| Ru a | 0.6855 | 0.1767 | 0.3032 | 0.0021 | 0.0023 | 0.0024 | 0.0023 | 0.18 |
| Ru a | 0.3232 | 0.8624 | 0.1726 | 0.0019 | 0.0022 | 0.0025 | 0.0022 | 0.17 |
| Ru a | 0.6770 | 0.1377 | 0.8275 | 0.0019 | 0.0023 | 0.0025 | 0.0022 | 0.17 |

| T (K) | Mean U of O | Mean U of P | Mean U of Cr | Mean U of Ga | Mean U of Ru |
| --- | --- | --- | --- | --- | --- |
| 0 | 0.0023 | 0.0014 | 0.0012 | 0.0013 | 0.0008 |
| 100 | 0.0026 | 0.0016 | 0.0014 | 0.0016 | 0.0010 |
| 200 | 0.0031 | 0.0021 | 0.0020 | 0.0025 | 0.0016 |
| 300 | 0.0039 | 0.0028 | 0.0027 | 0.0036 | 0.0022 |
| 400 | 0.0048 | 0.0035 | 0.0035 | 0.0047 | 0.0029 |
| 600 | 0.0067 | 0.0049 | 0.0051 | 0.0069 | 0.0042 |
| 900 | 0.0097 | 0.0072 | 0.0075 | 0.0103 | 0.0063 |

#### The strongest X-ray line, worked through

For 2 0 2, d = 3.0482 Å, so 2θ = 29.28° and sin θ/λ = 0.1640 per Å. Each element's sum is over its atoms in the calculated cell of 60, and holds their phases and thermal factors.

| Element | f (electrons) | Sum, real part | Imaginary part |
| --- | --- | --- | --- |
| O | 6.24 | 0.405 | −0.001 |
| P | 11.23 | 2.600 | −0.001 |
| Cr | 19.52 | 3.969 | 0.063 |
| Ga | 26.23 | 3.949 | 0.003 |
| Ru | 37.15 | 11.879 | 0.029 |

Adding f times each sum gives |F| = 654.1 electrons. The line's strength is |F|² times the number of equivalent reflections, 2, times the Lorentz and polarisation factor (1 + cos²2θ)/(sin²θ·cos θ) = 28.5. Neutrons have the same form without the factor 1 + cos²2θ.

#### Lines

From 2θ = 3.1° to 70°, 155 distinct reflections reach 1% of the strongest for X-rays or for neutrons. These are the 150 strongest. Reflections that overlap are listed apart.

| h k l | d (Å) | 2θ (°) | Equivalents | X-ray F (electrons) | X-ray strength (strongest = 100) | Neutron F (fm) | Neutron strength (strongest = 100) |
| --- | --- | --- | --- | --- | --- | --- | --- |
| 0 1 0 | 8.1945 | 10.79 | 2 | 65.4 | 7.8 | 0.7 | 0.0 |
| 1 0 1 | 6.0964 | 14.52 | 2 | 133.3 | 17.8 | 19.0 | 4.6 |
| 1 1 1 | 5.8998 | 15.00 | 2 | 39.1 | 1.4 | 7.4 | 0.7 |
| 1 0 −1 | 5.3146 | 16.67 | 2 | 82.5 | 5.2 | 3.8 | 0.1 |
| 0 1 2 | 4.9676 | 17.84 | 2 | 83.8 | 4.6 | 9.3 | 0.7 |
| 1 1 −1 | 4.3928 | 20.20 | 2 | 94.9 | 4.6 | 10.2 | 0.7 |
| 1 −1 1 | 4.2692 | 20.79 | 2 | 18.2 | 0.2 | 14.0 | 1.2 |
| 1 2 1 | 4.0711 | 21.81 | 2 | 92.9 | 3.7 | 5.0 | 0.1 |
| 0 1 −2 | 3.7874 | 23.47 | 2 | 116.2 | 5.0 | 8.7 | 0.4 |
| 0 2 2 | 3.7634 | 23.62 | 2 | 100.9 | 3.7 | 13.6 | 0.9 |
| 1 1 3 | 3.4082 | 26.13 | 2 | 21.8 | 0.1 | 22.1 | 2.0 |
| 2 1 0 | 3.3759 | 26.38 | 2 | 163.3 | 7.8 | 19.6 | 1.5 |
| 2 1 2 | 3.2211 | 27.67 | 2 | 12.7 | 0.0 | 25.3 | 2.3 |
| 1 2 −1 | 3.1940 | 27.91 | 2 | 74.0 | 1.4 | 23.8 | 2.0 |
| 1 0 3 | 3.1804 | 28.03 | 2 | 71.7 | 1.3 | 14.5 | 0.7 |
| 1 2 3 | 3.1143 | 28.64 | 2 | 55.4 | 0.8 | 20.7 | 1.5 |
| 2 0 2 | 3.0482 | 29.28 | 2 | 654.1 | 100.0 | 142.4 | 65.7 |
| 2 −1 0 | 3.0038 | 29.72 | 2 | 122.0 | 3.4 | 20.1 | 1.3 |
| 1 −2 1 | 2.9800 | 29.96 | 2 | 143.5 | 4.6 | 20.1 | 1.3 |
| 2 2 0 | 2.8763 | 31.07 | 2 | 192.8 | 7.7 | 20.1 | 1.2 |
| 1 3 1 | 2.8662 | 31.18 | 2 | 57.4 | 0.7 | 52.8 | 8.0 |
| −1 1 3 | 2.8499 | 31.36 | 2 | 52.5 | 0.6 | 58.8 | 9.8 |
| 1 0 −3 | 2.8357 | 31.52 | 2 | 117.4 | 2.7 | 4.7 | 0.1 |
| 0 2 −2 | 2.7844 | 32.12 | 2 | 144.6 | 4.0 | 9.3 | 0.2 |
| 0 3 0 | 2.7315 | 32.76 | 2 | 592.0 | 64.3 | 113.2 | 33.7 |
| 0 1 4 | 2.6117 | 34.31 | 2 | 173.0 | 5.0 | 73.9 | 13.2 |
| 2 −1 2 | 2.5937 | 34.55 | 2 | 90.8 | 1.3 | 27.2 | 1.8 |
| 1 3 3 | 2.5828 | 34.70 | 2 | 92.3 | 1.4 | 8.9 | 0.2 |
| −1 2 3 | 2.5676 | 34.92 | 2 | 32.4 | 0.2 | 70.0 | 11.4 |
| −2 1 2 | 2.5528 | 35.13 | 2 | 127.8 | 2.6 | 49.0 | 5.5 |
| 1 1 −3 | 2.5370 | 35.35 | 2 | 102.2 | 1.6 | 43.4 | 4.3 |
| 2 1 −2 | 2.5034 | 35.84 | 2 | 507.1 | 38.8 | 108.1 | 26.0 |
| 0 2 4 | 2.4838 | 36.13 | 2 | 610.8 | 55.3 | 157.6 | 54.4 |
| 2 3 2 | 2.4750 | 36.27 | 2 | 443.2 | 28.9 | 19.0 | 0.8 |
| −1 3 1 | 2.4629 | 36.45 | 2 | 117.5 | 2.0 | 2.1 | 0.0 |
| 2 −2 0 | 2.4467 | 36.70 | 2 | 128.8 | 2.4 | 7.5 | 0.1 |
| 3 0 1 | 2.3113 | 38.94 | 2 | 108.1 | 1.5 | 7.8 | 0.1 |
| −2 2 2 | 2.2641 | 39.78 | 2 | 423.7 | 21.5 | 5.6 | 0.1 |
| 1 −3 1 | 2.2353 | 40.32 | 2 | 273.8 | 8.7 | 183.7 | 60.6 |
| 0 1 −4 | 2.2087 | 40.82 | 2 | 381.2 | 16.4 | 22.5 | 0.9 |
| 2 2 −2 | 2.1964 | 41.06 | 2 | 13.6 | 0.0 | 43.9 | 3.4 |
| 0 3 4 | 2.1960 | 41.07 | 2 | 55.1 | 0.3 | 39.6 | 2.7 |
| −1 3 3 | 2.1821 | 41.34 | 2 | 56.3 | 0.3 | 40.2 | 2.8 |
| 1 4 1 | 2.1672 | 41.64 | 2 | 116.9 | 1.5 | 76.1 | 9.8 |
| 1 2 −3 | 2.1508 | 41.97 | 2 | 8.3 | 0.0 | 46.2 | 3.6 |
| 3 1 −1 | 2.1439 | 42.11 | 2 | 312.8 | 10.3 | 197.8 | 65.0 |
| 3 1 3 | 2.1425 | 42.14 | 2 | 78.5 | 0.6 | 36.7 | 2.2 |
| 0 3 −2 | 2.1416 | 42.16 | 2 | 25.2 | 0.1 | 25.8 | 1.1 |
| 1 1 5 | 2.1133 | 42.75 | 2 | 72.2 | 0.5 | 69.0 | 7.7 |
| 1 2 5 | 2.1020 | 42.99 | 2 | 247.3 | 6.2 | 168.0 | 45.3 |
| −3 1 1 | 2.0515 | 44.11 | 2 | 15.5 | 0.0 | 44.0 | 3.0 |
| 0 4 0 | 2.0486 | 44.17 | 2 | 92.0 | 0.8 | 50.3 | 3.9 |
| 2 4 2 | 2.0355 | 44.47 | 2 | 92.2 | 0.8 | 66.9 | 6.8 |
| 3 0 3 | 2.0321 | 44.55 | 2 | 41.1 | 0.2 | 172.3 | 44.7 |
| 3 3 1 | 2.0105 | 45.06 | 2 | 54.5 | 0.3 | 31.3 | 1.4 |
| 1 0 5 | 1.9949 | 45.43 | 2 | 140.1 | 1.7 | 6.0 | 0.1 |
| 3 2 −1 | 1.9912 | 45.52 | 2 | 15.7 | 0.0 | 40.7 | 2.4 |
| 2 −3 0 | 1.9879 | 45.60 | 2 | 13.5 | 0.0 | 36.2 | 1.9 |
| 1 3 5 | 1.9667 | 46.12 | 2 | 70.7 | 0.4 | 33.5 | 1.6 |
| 3 3 3 | 1.9666 | 46.12 | 2 | 143.8 | 1.8 | 39.7 | 2.2 |
| −2 3 2 | 1.9371 | 46.86 | 2 | 41.6 | 0.1 | 32.0 | 1.4 |
| 2 4 0 | 1.9018 | 47.79 | 2 | 131.0 | 1.4 | 46.3 | 2.9 |
| −2 1 4 | 1.9016 | 47.79 | 2 | 184.6 | 2.7 | 67.5 | 6.1 |
| −1 1 5 | 1.8968 | 47.92 | 2 | 53.9 | 0.2 | 29.6 | 1.2 |
| 0 2 −4 | 1.8937 | 48.00 | 2 | 32.5 | 0.1 | 39.5 | 2.1 |
| 2 0 −4 | 1.8922 | 48.04 | 2 | 336.6 | 8.9 | 121.2 | 19.4 |
| 1 4 −1 | 1.8906 | 48.09 | 2 | 75.6 | 0.4 | 36.4 | 1.8 |
| 2 3 −2 | 1.8738 | 48.55 | 2 | 93.9 | 0.7 | 51.7 | 3.5 |
| 1 0 −5 | 1.8450 | 49.35 | 2 | 43.7 | 0.1 | 36.3 | 1.7 |
| −1 4 3 | 1.8314 | 49.75 | 2 | 113.8 | 0.9 | 60.9 | 4.6 |
| 1 3 −3 | 1.8056 | 50.51 | 2 | 242.0 | 4.1 | 83.9 | 8.6 |
| 1 −1 5 | 1.8006 | 50.66 | 2 | 152.8 | 1.6 | 20.2 | 0.5 |
| 2 1 −4 | 1.7908 | 50.95 | 2 | 122.6 | 1.0 | 45.7 | 2.5 |
| 3 3 −1 | 1.7770 | 51.38 | 2 | 205.6 | 2.8 | 57.8 | 3.9 |
| 1 −4 1 | 1.7748 | 51.44 | 2 | 140.6 | 1.3 | 98.1 | 11.4 |
| 2 −3 2 | 1.7676 | 51.67 | 2 | 548.5 | 20.0 | 195.8 | 44.9 |
| 4 1 2 | 1.7649 | 51.75 | 2 | 185.5 | 2.3 | 51.4 | 3.1 |
| 3 4 3 | 1.7579 | 51.98 | 2 | 65.0 | 0.3 | 52.5 | 3.2 |
| 4 2 2 | 1.7460 | 52.36 | 2 | 215.7 | 3.0 | 67.3 | 5.2 |
| 4 1 0 | 1.7424 | 52.47 | 2 | 455.8 | 13.3 | 163.9 | 30.7 |
| 1 5 1 | 1.7307 | 52.86 | 2 | 196.5 | 2.4 | 51.7 | 3.0 |
| 3 1 5 | 1.7184 | 53.27 | 2 | 15.1 | 0.0 | 37.3 | 1.6 |
| 2 2 6 | 1.7041 | 53.75 | 2 | 558.2 | 18.9 | 212.0 | 49.4 |
| 4 2 0 | 1.6880 | 54.30 | 2 | 2.4 | 0.0 | 55.0 | 3.3 |
| 2 1 6 | 1.6783 | 54.64 | 2 | 157.5 | 1.5 | 82.3 | 7.2 |
| −2 3 4 | 1.6658 | 55.09 | 2 | 207.0 | 2.5 | 31.0 | 1.0 |
| 0 0 6 | 1.6620 | 55.22 | 2 | 241.3 | 3.3 | 54.4 | 3.1 |
| 2 3 6 | 1.6586 | 55.35 | 2 | 75.5 | 0.3 | 65.4 | 4.5 |
| 0 3 6 | 1.6559 | 55.45 | 2 | 182.9 | 1.9 | 29.1 | 0.9 |
| −3 2 3 | 1.6461 | 55.80 | 2 | 109.0 | 0.7 | 33.5 | 1.2 |
| 0 5 0 | 1.6389 | 56.07 | 2 | 19.8 | 0.0 | 39.2 | 1.6 |
| 2 2 −4 | 1.6348 | 56.22 | 2 | 118.1 | 0.8 | 49.9 | 2.6 |
| 4 −1 0 | 1.6318 | 56.34 | 2 | 88.5 | 0.4 | 45.5 | 2.1 |
| 3 −2 3 | 1.6219 | 56.71 | 2 | 149.9 | 1.2 | 41.2 | 1.7 |
| 0 3 −4 | 1.6169 | 56.90 | 2 | 75.0 | 0.3 | 37.9 | 1.4 |
| 0 5 4 | 1.6069 | 57.29 | 2 | 616.9 | 20.0 | 317.3 | 100.0 |
| 2 4 −2 | 1.5970 | 57.68 | 2 | 449.2 | 10.4 | 236.9 | 55.2 |
| 4 1 4 | 1.5949 | 57.76 | 2 | 7.0 | 0.0 | 41.1 | 1.7 |
| 3 −3 1 | 1.5910 | 57.91 | 2 | 144.9 | 1.1 | 19.9 | 0.4 |
| 4 −1 2 | 1.5883 | 58.02 | 2 | 127.0 | 0.8 | 42.8 | 1.8 |
| 2 5 0 | 1.5832 | 58.23 | 2 | 259.4 | 3.4 | 115.2 | 12.8 |
| 4 3 0 | 1.5765 | 58.50 | 2 | 110.2 | 0.6 | 72.7 | 5.1 |
| 4 3 4 | 1.5661 | 58.92 | 2 | 508.6 | 12.8 | 197.7 | 37.2 |
| 3 4 −1 | 1.5600 | 59.18 | 2 | 229.9 | 2.6 | 90.2 | 7.7 |
| 4 0 −2 | 1.5583 | 59.25 | 2 | 303.1 | 4.5 | 103.0 | 10.0 |
| −1 5 3 | 1.5503 | 59.58 | 2 | 99.4 | 0.5 | 50.0 | 2.3 |
| 3 5 3 | 1.5459 | 59.77 | 2 | 161.2 | 1.2 | 40.9 | 1.6 |
| 1 4 −3 | 1.5301 | 60.45 | 2 | 228.1 | 2.4 | 96.4 | 8.5 |
| 4 0 4 | 1.5241 | 60.72 | 2 | 449.0 | 9.3 | 106.3 | 10.3 |
| 4 4 2 | 1.5226 | 60.79 | 2 | 159.5 | 1.2 | 61.6 | 3.4 |
| −4 1 2 | 1.5159 | 61.08 | 2 | 192.3 | 1.7 | 76.5 | 5.3 |
| 4 −2 0 | 1.5019 | 61.71 | 2 | 472.4 | 9.9 | 205.0 | 37.3 |
| −2 4 4 | 1.4957 | 61.99 | 2 | 158.4 | 1.1 | 39.1 | 1.3 |
| 2 −4 2 | 1.4900 | 62.26 | 2 | 87.1 | 0.3 | 57.1 | 2.9 |
| 4 2 −2 | 1.4835 | 62.56 | 2 | 133.9 | 0.8 | 40.0 | 1.4 |
| 4 4 4 | 1.4749 | 62.97 | 2 | 51.7 | 0.1 | 46.6 | 1.9 |
| 1 −5 1 | 1.4672 | 63.34 | 2 | 196.9 | 1.6 | 42.6 | 1.5 |
| 2 −1 6 | 1.4654 | 63.42 | 2 | 464.7 | 9.0 | 203.0 | 35.1 |
| 2 3 −4 | 1.4645 | 63.47 | 2 | 316.0 | 4.2 | 138.6 | 16.4 |
| 3 3 −3 | 1.4643 | 63.48 | 2 | 38.0 | 0.1 | 50.7 | 2.2 |
| −2 1 6 | 1.4433 | 64.51 | 2 | 402.3 | 6.5 | 253.4 | 53.4 |
| 4 4 0 | 1.4381 | 64.77 | 2 | 279.9 | 3.1 | 38.2 | 1.2 |
| 1 0 7 | 1.4372 | 64.82 | 2 | 37.6 | 0.1 | 38.2 | 1.2 |
| 1 6 1 | 1.4365 | 64.86 | 2 | 75.8 | 0.2 | 65.7 | 3.6 |
| 2 6 2 | 1.4331 | 65.03 | 2 | 434.8 | 7.5 | 166.6 | 22.8 |
| −3 4 1 | 1.4271 | 65.34 | 2 | 99.3 | 0.4 | 41.2 | 1.4 |
| 2 5 6 | 1.4269 | 65.34 | 2 | 454.7 | 8.1 | 115.2 | 10.8 |
| −2 2 6 | 1.4249 | 65.45 | 2 | 138.7 | 0.8 | 63.5 | 3.3 |
| 3 −3 3 | 1.4231 | 65.54 | 2 | 146.7 | 0.8 | 73.8 | 4.4 |
| 5 1 1 | 1.4213 | 65.63 | 2 | 167.0 | 1.1 | 75.4 | 4.6 |
| 2 0 −6 | 1.4179 | 65.81 | 2 | 10.8 | 0.0 | 54.7 | 2.4 |
| −2 5 2 | 1.4161 | 65.91 | 2 | 430.9 | 7.2 | 122.4 | 12.1 |
| −3 1 5 | 1.4131 | 66.06 | 2 | 191.3 | 1.4 | 85.7 | 5.9 |
| 3 0 −5 | 1.4071 | 66.38 | 2 | 35.5 | 0.0 | 52.0 | 2.2 |
| 1 −3 5 | 1.3974 | 66.90 | 2 | 224.5 | 1.9 | 73.5 | 4.3 |
| −1 5 5 | 1.3969 | 66.93 | 2 | 133.7 | 0.7 | 43.1 | 1.5 |
| −1 1 7 | 1.3959 | 66.99 | 2 | 175.2 | 1.1 | 56.5 | 2.5 |
| 0 4 −4 | 1.3922 | 67.19 | 2 | 322.1 | 3.8 | 72.4 | 4.1 |
| 4 3 −2 | 1.3863 | 67.51 | 2 | 271.3 | 2.7 | 54.8 | 2.3 |
| 3 3 7 | 1.3837 | 67.65 | 2 | 89.7 | 0.3 | 48.0 | 1.8 |
| 4 5 2 | 1.3766 | 68.05 | 2 | 237.7 | 2.0 | 82.3 | 5.2 |
| 1 6 5 | 1.3687 | 68.50 | 2 | 79.6 | 0.2 | 66.8 | 3.4 |
| 5 3 3 | 1.3659 | 68.66 | 2 | 77.8 | 0.2 | 37.8 | 1.1 |
| 0 6 0 | 1.3658 | 68.67 | 2 | 336.1 | 4.0 | 19.2 | 0.3 |
| 3 1 7 | 1.3609 | 68.95 | 2 | 66.3 | 0.2 | 74.0 | 4.1 |
| 4 −3 0 | 1.3598 | 69.01 | 2 | 56.4 | 0.1 | 65.7 | 3.3 |
| 5 3 1 | 1.3585 | 69.08 | 2 | 188.3 | 1.2 | 84.8 | 5.4 |
| 3 6 3 | 1.3570 | 69.17 | 2 | 202.8 | 1.4 | 145.1 | 15.9 |
| 1 0 −7 | 1.3563 | 69.21 | 2 | 21.9 | 0.0 | 37.6 | 1.1 |
| 5 0 3 | 1.3432 | 69.98 | 2 | 139.4 | 0.7 | 42.4 | 1.3 |

### Limits

Texture, absorption, anomalous scattering and diffuse scattering are left out. Each ordering is periodic, so lines that come only from its order would be weaker, broader or absent in a disordered sample. The neutron pattern is the nuclei's alone, with no magnetic lines. No separate long-range electric term is added to the phonons, so the splitting of longitudinal from transverse optical modes is missing at Γ and rough near it.

## Local structure and the atoms' vibrations of polymorph F1

The phonons here are calculated in the learned interatomic potential that was used for the structure search.

Total scattering and X-ray absorption fine structure see distances between atoms, blurred by vibration. Neighbours tend to move together, so the blur is less than their separate motions would give. For two atoms joined by the unit vector d, the mean square relative displacement is σ² = d·U₁·d + d·U₂·d − 2⟨(d·u₁)(d·u₂)⟩, where U is an atom's own mean square displacement and the last term is summed over all the phonons with their phases.

Polymorph F1 is an ensemble of orderings. This covers ordering F1-1 (P-1, 30 atoms) and ordering F1-5 (P1, 60 atoms), which stand for 68% and 28% of its weight at 300 K, each for itself and for any uncalculated orderings that are assigned to it.

### Ordering F1-1

The phonons are the learned potential's, from a supercell of 3570 atoms and a mesh of 10×8×6 wave vectors. Distances are those of its static structure, with no thermal expansion.

#### Near contacts

Each row is a set of contacts that symmetry makes equal, in the first shell of its two elements. Two elements are listed if their shortest distance is within 1.25 times the larger of their nearest-neighbour distances. A shell ends at the widest gap in their distances that begins within 1.35 times the shortest. σ² is in Å². The last column is the share of the two atoms' separate motion at 300 K that their moving together removes.

| Pair | Length (Å) | In the primitive cell | σ² at 20 K | σ² at 100 K | σ² at 200 K | σ² at 300 K | σ² at 450 K | σ² at 600 K | Correlation |
| --- | --- | --- | --- | --- | --- | --- | --- | --- | --- |
| P–O | 1.544 | 2 | 0.0016 | 0.0016 | 0.0016 | 0.0016 | 0.0017 | 0.0019 | 66% |
| P–O | 1.559 | 2 | 0.0017 | 0.0017 | 0.0017 | 0.0017 | 0.0019 | 0.0021 | 68% |
| P–O | 1.673 | 2 | 0.0024 | 0.0024 | 0.0025 | 0.0027 | 0.0032 | 0.0038 | 62% |
| Cr–O | 1.852 | 2 | 0.0021 | 0.0021 | 0.0022 | 0.0024 | 0.0028 | 0.0034 | 58% |
| Cr–O | 1.855 | 2 | 0.0021 | 0.0021 | 0.0022 | 0.0024 | 0.0028 | 0.0034 | 56% |
| Cr–O | 1.946 | 2 | 0.0022 | 0.0022 | 0.0023 | 0.0026 | 0.0032 | 0.0038 | 52% |
| Cr–O | 1.963 | 2 | 0.0023 | 0.0023 | 0.0025 | 0.0028 | 0.0034 | 0.0042 | 50% |
| Cr–O | 2.025 | 2 | 0.0029 | 0.0029 | 0.0033 | 0.0039 | 0.0051 | 0.0064 | 42% |
| Cr–O | 2.028 | 2 | 0.0029 | 0.0030 | 0.0033 | 0.0039 | 0.0051 | 0.0064 | 43% |
| Ga–O | 1.964 | 2 | 0.0027 | 0.0028 | 0.0031 | 0.0037 | 0.0048 | 0.0060 | 45% |
| Ga–O | 1.992 | 2 | 0.0029 | 0.0030 | 0.0034 | 0.0041 | 0.0053 | 0.0067 | 41% |
| Ga–O | 1.994 | 2 | 0.0029 | 0.0030 | 0.0034 | 0.0042 | 0.0055 | 0.0069 | 41% |
| Ga–O | 2.004 | 2 | 0.0030 | 0.0031 | 0.0036 | 0.0044 | 0.0058 | 0.0073 | 39% |
| Ga–O | 2.017 | 2 | 0.0031 | 0.0032 | 0.0038 | 0.0047 | 0.0062 | 0.0079 | 44% |
| Ga–O | 2.072 | 2 | 0.0035 | 0.0037 | 0.0046 | 0.0058 | 0.0079 | 0.0101 | 28% |
| Ru–O | 1.884 | 2 | 0.0016 | 0.0016 | 0.0017 | 0.0018 | 0.0021 | 0.0025 | 60% |
| Ru–O | 1.963 | 2 | 0.0020 | 0.0020 | 0.0021 | 0.0023 | 0.0028 | 0.0034 | 60% |
| Ru–O | 1.972 | 2 | 0.0021 | 0.0021 | 0.0022 | 0.0025 | 0.0030 | 0.0037 | 57% |
| Ru–O | 1.997 | 2 | 0.0020 | 0.0021 | 0.0023 | 0.0026 | 0.0032 | 0.0039 | 53% |
| Ru–O | 1.999 | 2 | 0.0021 | 0.0021 | 0.0022 | 0.0025 | 0.0031 | 0.0038 | 54% |
| Ru–O | 2.008 | 2 | 0.0020 | 0.0020 | 0.0021 | 0.0023 | 0.0029 | 0.0035 | 54% |
| Ru–O | 2.042 | 2 | 0.0023 | 0.0024 | 0.0025 | 0.0029 | 0.0036 | 0.0045 | 50% |
| Ru–O | 2.065 | 2 | 0.0024 | 0.0024 | 0.0026 | 0.0030 | 0.0039 | 0.0048 | 47% |
| Ru–O | 2.093 | 2 | 0.0024 | 0.0024 | 0.0026 | 0.0030 | 0.0038 | 0.0047 | 49% |
| Ru–O | 2.095 | 2 | 0.0025 | 0.0026 | 0.0028 | 0.0032 | 0.0041 | 0.0052 | 47% |
| Ru–O | 2.096 | 2 | 0.0025 | 0.0025 | 0.0028 | 0.0033 | 0.0042 | 0.0052 | 43% |
| Ru–O | 2.100 | 2 | 0.0026 | 0.0026 | 0.0029 | 0.0034 | 0.0044 | 0.0055 | 42% |
| Ru–O | 2.106 | 2 | 0.0025 | 0.0026 | 0.0029 | 0.0035 | 0.0045 | 0.0057 | 41% |
| Ru–O | 2.133 | 2 | 0.0027 | 0.0028 | 0.0031 | 0.0036 | 0.0047 | 0.0059 | 42% |
| Ru–O | 2.174 | 2 | 0.0027 | 0.0028 | 0.0032 | 0.0038 | 0.0050 | 0.0063 | 38% |
| Ru–O | 2.199 | 2 | 0.0028 | 0.0029 | 0.0033 | 0.0040 | 0.0053 | 0.0068 | 34% |
| Ru–O | 2.214 | 2 | 0.0027 | 0.0028 | 0.0033 | 0.0041 | 0.0055 | 0.0070 | 30% |
| P–Ru | 2.281 | 2 | 0.0017 | 0.0018 | 0.0021 | 0.0027 | 0.0036 | 0.0046 | 42% |

Where a shell is narrow, a measurement sees its thermal σ² and the static variance of its lengths added together. By kind, and split at any gap of over 0.2 Å, these are:

| Pair | Contacts in the primitive cell | Mean length (Å) | Static variance (Å²) | Thermal σ² at 20 K (Å²) | At 300 K | Range of lengths (Å) | Range of σ² at 300 K |
| --- | --- | --- | --- | --- | --- | --- | --- |
| P–O | 6 | 1.592 | 0.0033 | 0.0019 | 0.0020 | 1.544 to 1.673 | 0.0016 to 0.0027 |
| Cr–O | 12 | 1.945 | 0.0051 | 0.0024 | 0.0030 | 1.852 to 2.028 | 0.0024 to 0.0039 |
| Ga–O | 12 | 2.007 | 0.0011 | 0.0030 | 0.0045 | 1.964 to 2.072 | 0.0037 to 0.0058 |
| Ru–O | 34 | 2.067 | 0.0075 | 0.0024 | 0.0031 | 1.884 to 2.214 | 0.0018 to 0.0041 |
| P–Ru | 2 | 2.281 | 0.0000 | 0.0017 | 0.0027 | 2.281 to 2.281 | 0.0027 to 0.0027 |

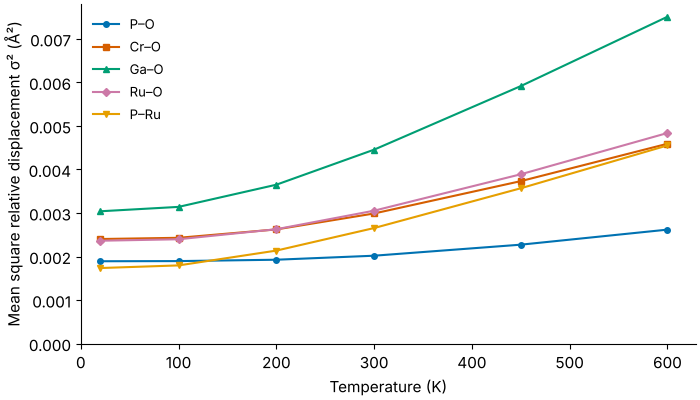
The mean σ² of each kind of near contact in ordering F1-1. A stiff bond has a small value that rises slowly.

#### Pair distribution

Every pair within 13.5 Å adds a Gaussian of variance σ² at its distance. With ρᵢⱼ(r) the pairs of two elements per Å and per atom, each counted from both of its atoms, ρ the atoms per Å³ and w an element's weight, G(r) = Σ wᵢ·wⱼ·ρᵢⱼ(r)/(⟨w⟩²·r) − 4πr·ρ. Here ρ = 1/9.976. For X-rays w is taken as the atomic number, and for neutrons it is the natural element's scattering length in pymatgen's table. At 300 K, in 1/Å²:

| r (Å) | X-rays | neutrons |
| --- | --- | --- |
| 1.20 | −1.51 | −1.51 |
| 1.30 | −1.64 | −1.64 |
| 1.40 | −1.76 | −1.76 |
| 1.50 | −1.61 | −1.23 |
| 1.60 | −1.64 | −1.14 |
| 1.70 | −1.95 | −1.69 |
| 1.80 | −1.74 | −1.69 |
| 1.90 | 0.43 | 0.95 |
| 2.00 | 3.84 | 5.20 |
| 2.10 | 2.30 | 3.05 |
| 2.20 | −0.54 | −0.46 |
| 2.30 | −1.71 | −1.99 |
| 2.40 | −2.67 | −1.75 |
| 2.50 | −1.10 | −0.39 |
| 2.60 | −1.32 | −0.09 |
| 2.70 | −2.48 | 0.39 |
| 2.80 | −2.10 | 0.06 |
| 2.90 | −2.10 | −0.54 |
| 3.00 | −1.97 | −0.55 |
| 3.10 | 2.99 | 1.15 |
| 3.20 | 4.43 | 1.23 |
| 3.30 | 3.32 | 0.77 |
| 3.40 | 3.98 | 0.54 |
| 3.50 | 6.45 | 0.70 |
| 3.60 | 3.29 | 0.09 |
| 3.70 | 0.45 | 0.18 |
| 3.80 | −0.89 | 0.55 |
| 3.90 | −1.67 | 0.00 |
| 4.00 | −2.70 | −0.50 |
| 4.10 | −2.64 | −0.81 |
| 4.20 | −1.69 | −1.36 |
| 4.30 | −1.26 | −0.94 |
| 4.40 | −0.75 | −0.28 |
| 4.50 | −1.50 | −0.72 |
| 4.60 | −1.18 | −0.70 |
| 4.70 | −1.35 | −0.54 |
| 4.80 | −0.46 | 0.24 |
| 4.90 | 0.96 | 1.56 |
| 5.00 | 0.87 | 1.38 |
| 5.10 | −2.05 | 0.07 |
| 5.20 | −0.65 | 0.96 |
| 5.30 | 1.11 | 1.90 |
| 5.40 | 0.75 | 1.24 |
| 5.50 | −0.11 | −0.83 |
| 5.60 | 0.32 | −1.79 |
| 5.70 | 2.92 | −0.85 |
| 5.80 | 1.33 | −1.61 |
| 5.90 | 0.14 | −1.98 |
| 6.00 | −1.00 | −1.25 |
| 6.10 | −1.27 | −0.53 |
| 6.20 | −0.01 | 1.22 |
| 6.30 | 1.77 | 2.07 |
| 6.40 | 1.16 | 0.65 |
| 6.50 | 0.18 | 0.35 |
| 6.60 | −0.52 | 0.46 |
| 6.70 | −2.37 | −0.26 |
| 6.80 | −3.34 | −1.01 |
| 6.90 | −0.43 | 0.03 |
| 7.00 | 3.77 | 2.87 |
| 7.10 | 2.46 | 2.05 |
| 7.20 | −1.75 | −0.46 |
| 7.30 | −1.87 | −1.51 |
| 7.40 | 0.48 | −1.34 |
| 7.50 | 0.41 | −0.36 |
| 7.60 | 0.83 | 0.33 |
| 7.70 | 0.61 | 0.27 |
| 7.80 | 2.83 | 1.26 |
| 7.90 | 1.05 | 0.00 |
| 8.00 | 0.07 | −0.40 |

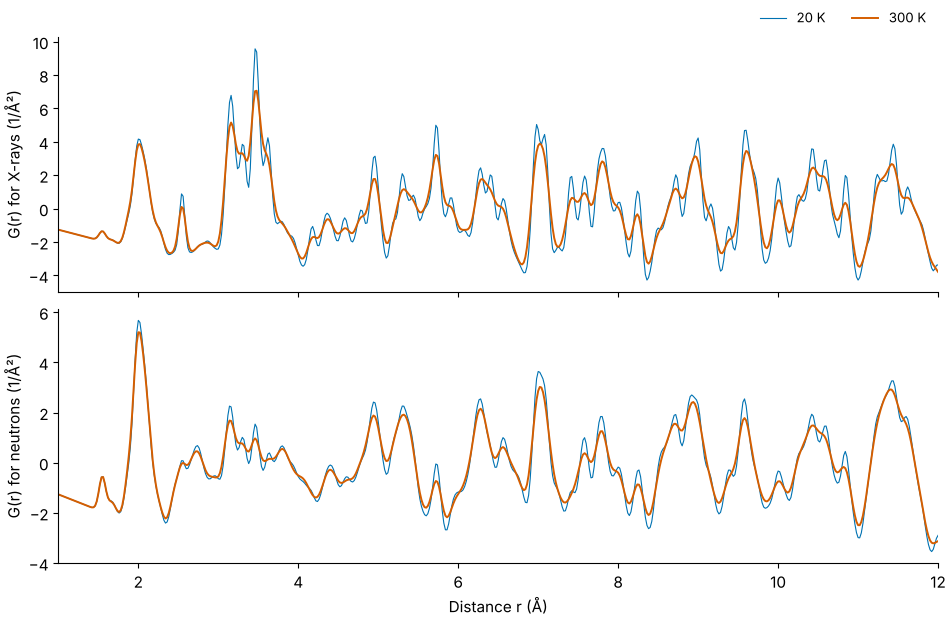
The reduced pair distribution function of ordering F1-1 at 20 and 300 K, weighted for X-rays and for neutrons. The peaks' widths come from harmonic vibration alone, with no instrument's blur.

#### Kinetic energies and isotopes

An atom's kinetic energy K is half of its share of every mode's energy, and its mean force constant is its mass times its mean square angular frequency. K exceeds the classical 3kT/2 by an amount that, when hot, goes as the force constant over the mass, so among one element's sites the stiffest draws the heavy isotopes most. Modes too soft to count elsewhere are given their classical energy here. For a nominal isotope one unit heavier than the element's mean mass m, whether or not it has one, ln β = (K/kT − 3/2)/(m + 1), to first order in the mass. For the first site below at 300 K that is (64.186/25.852 − 1.5)/(16.00 + 1) = 57.82×10⁻³. Between two phases at equilibrium the difference of their 1000 ln β is the vibrational part of the fractionation, per thousand. In the heaviest elements the nucleus's size matters more.

| Element | Atoms | Nearest neighbour (Å) | K at 20 K (meV) | K at 300 K | K at 600 K | Force constant (N/m) | 1000 ln β at 300 K | At 600 K |
| --- | --- | --- | --- | --- | --- | --- | --- | --- |
| O | 2 | 1.544 | 54.345 | 64.186 | 92.372 | 402 | 57.82 | 16.86 |
| O | 2 | 1.852 | 52.563 | 62.138 | 90.761 | 352 | 53.16 | 15.02 |
| O | 2 | 1.992 | 46.484 | 56.375 | 87.043 | 247 | 40.04 | 10.79 |
| O | 2 | 1.963 | 49.722 | 58.986 | 88.614 | 290 | 45.98 | 12.58 |
| O | 2 | 2.042 | 45.682 | 55.787 | 86.697 | 238 | 38.70 | 10.40 |
| O | 2 | 1.964 | 46.057 | 56.092 | 86.880 | 243 | 39.40 | 10.61 |
| O | 2 | 1.559 | 51.911 | 61.968 | 90.839 | 357 | 52.77 | 15.11 |
| O | 2 | 1.997 | 52.136 | 60.442 | 89.432 | 312 | 49.30 | 13.51 |
| O | 2 | 1.673 | 50.301 | 59.505 | 88.953 | 300 | 47.16 | 12.97 |
| P | 2 | 1.544 | 48.433 | 59.718 | 89.538 | 624 | 25.33 | 7.25 |
| Cr | 2 | 1.852 | 31.858 | 48.440 | 82.713 | 436 | 7.05 | 1.88 |
| Ga | 2 | 1.964 | 21.070 | 43.102 | 79.785 | 249 | 2.36 | 0.61 |
| Ru | 2 | 1.972 | 24.871 | 44.882 | 80.751 | 521 | 2.31 | 0.61 |
| Ru | 2 | 1.963 | 24.082 | 44.538 | 80.570 | 491 | 2.18 | 0.57 |
| Ru | 2 | 1.884 | 23.605 | 44.396 | 80.514 | 484 | 2.13 | 0.56 |

### Ordering F1-5

The phonons are the learned potential's, from a supercell of 3540 atoms and a mesh of 8×6×6 wave vectors. Distances are those of its static structure, with no thermal expansion.

#### Near contacts

Each row is a set of contacts that symmetry makes equal, in the first shell of its two elements. Two elements are listed if their shortest distance is within 1.25 times the larger of their nearest-neighbour distances. A shell ends at the widest gap in their distances that begins within 1.35 times the shortest. σ² is in Å². The last column is the share of the two atoms' separate motion at 300 K that their moving together removes.

| Pair | Length (Å) | In the primitive cell | σ² at 20 K | σ² at 100 K | σ² at 200 K | σ² at 300 K | σ² at 450 K | σ² at 600 K | Correlation |
| --- | --- | --- | --- | --- | --- | --- | --- | --- | --- |
| P–O | 1.542 | 1 | 0.0016 | 0.0016 | 0.0016 | 0.0016 | 0.0017 | 0.0019 | 67% |
| P–O | 1.543 | 1 | 0.0016 | 0.0016 | 0.0016 | 0.0016 | 0.0017 | 0.0019 | 67% |
| P–O | 1.548 | 1 | 0.0016 | 0.0016 | 0.0016 | 0.0016 | 0.0017 | 0.0019 | 66% |
| P–O | 1.553 | 1 | 0.0016 | 0.0016 | 0.0016 | 0.0016 | 0.0018 | 0.0020 | 66% |
| P–O | 1.558 | 1 | 0.0017 | 0.0017 | 0.0017 | 0.0017 | 0.0019 | 0.0021 | 68% |
| P–O | 1.559 | 1 | 0.0017 | 0.0017 | 0.0017 | 0.0017 | 0.0019 | 0.0021 | 68% |
| P–O | 1.559 | 1 | 0.0017 | 0.0017 | 0.0017 | 0.0017 | 0.0019 | 0.0021 | 68% |
| P–O | 1.560 | 1 | 0.0017 | 0.0017 | 0.0017 | 0.0017 | 0.0019 | 0.0021 | 68% |
| P–O | 1.670 | 1 | 0.0024 | 0.0024 | 0.0025 | 0.0027 | 0.0031 | 0.0037 | 63% |
| P–O | 1.672 | 1 | 0.0024 | 0.0024 | 0.0025 | 0.0027 | 0.0032 | 0.0038 | 62% |
| P–O | 1.672 | 1 | 0.0024 | 0.0024 | 0.0025 | 0.0027 | 0.0032 | 0.0038 | 62% |
| P–O | 1.673 | 1 | 0.0024 | 0.0024 | 0.0025 | 0.0027 | 0.0032 | 0.0038 | 62% |
| Cr–O | 1.850 | 1 | 0.0021 | 0.0021 | 0.0022 | 0.0023 | 0.0028 | 0.0033 | 58% |
| Cr–O | 1.850 | 1 | 0.0020 | 0.0020 | 0.0021 | 0.0023 | 0.0028 | 0.0033 | 56% |
| Cr–O | 1.853 | 1 | 0.0020 | 0.0020 | 0.0021 | 0.0023 | 0.0028 | 0.0033 | 56% |
| Cr–O | 1.853 | 1 | 0.0021 | 0.0021 | 0.0022 | 0.0024 | 0.0028 | 0.0034 | 58% |
| Cr–O | 1.854 | 1 | 0.0021 | 0.0021 | 0.0022 | 0.0023 | 0.0028 | 0.0033 | 58% |
| Cr–O | 1.855 | 1 | 0.0021 | 0.0021 | 0.0022 | 0.0024 | 0.0028 | 0.0034 | 56% |
| Cr–O | 1.945 | 1 | 0.0022 | 0.0022 | 0.0023 | 0.0026 | 0.0031 | 0.0038 | 53% |
| Cr–O | 1.945 | 1 | 0.0022 | 0.0022 | 0.0023 | 0.0026 | 0.0031 | 0.0038 | 52% |
| Cr–O | 1.951 | 1 | 0.0022 | 0.0022 | 0.0023 | 0.0026 | 0.0032 | 0.0038 | 52% |
| Cr–O | 1.960 | 1 | 0.0023 | 0.0023 | 0.0025 | 0.0028 | 0.0034 | 0.0041 | 50% |
| Cr–O | 1.963 | 1 | 0.0023 | 0.0023 | 0.0025 | 0.0028 | 0.0034 | 0.0041 | 50% |
| Cr–O | 1.968 | 1 | 0.0023 | 0.0024 | 0.0025 | 0.0028 | 0.0034 | 0.0042 | 49% |
| Cr–O | 1.977 | 1 | 0.0028 | 0.0028 | 0.0031 | 0.0036 | 0.0045 | 0.0057 | 51% |
| Cr–O | 1.981 | 1 | 0.0026 | 0.0027 | 0.0028 | 0.0032 | 0.0041 | 0.0050 | 48% |
| Cr–O | 1.991 | 1 | 0.0027 | 0.0027 | 0.0029 | 0.0033 | 0.0042 | 0.0052 | 47% |
| Cr–O | 1.995 | 1 | 0.0027 | 0.0027 | 0.0030 | 0.0034 | 0.0043 | 0.0053 | 47% |
| Cr–O | 2.008 | 1 | 0.0028 | 0.0028 | 0.0031 | 0.0035 | 0.0045 | 0.0056 | 45% |
| Cr–O | 2.021 | 1 | 0.0029 | 0.0029 | 0.0033 | 0.0039 | 0.0051 | 0.0063 | 43% |
| Cr–O | 2.022 | 1 | 0.0029 | 0.0029 | 0.0033 | 0.0039 | 0.0051 | 0.0064 | 42% |
| Cr–O | 2.026 | 1 | 0.0029 | 0.0029 | 0.0033 | 0.0039 | 0.0051 | 0.0064 | 42% |
| Cr–O | 2.026 | 1 | 0.0029 | 0.0029 | 0.0033 | 0.0039 | 0.0051 | 0.0064 | 43% |
| Cr–O | 2.026 | 1 | 0.0029 | 0.0030 | 0.0033 | 0.0040 | 0.0052 | 0.0065 | 42% |
| Cr–O | 2.028 | 1 | 0.0029 | 0.0030 | 0.0033 | 0.0040 | 0.0052 | 0.0065 | 42% |
| Cr–O | 2.082 | 1 | 0.0033 | 0.0033 | 0.0038 | 0.0045 | 0.0060 | 0.0076 | 37% |
| Ga–O | 1.861 | 1 | 0.0021 | 0.0021 | 0.0023 | 0.0025 | 0.0031 | 0.0038 | 55% |
| Ga–O | 1.869 | 1 | 0.0022 | 0.0022 | 0.0023 | 0.0026 | 0.0032 | 0.0039 | 58% |
| Ga–O | 1.911 | 1 | 0.0022 | 0.0022 | 0.0025 | 0.0028 | 0.0036 | 0.0044 | 50% |
| Ga–O | 1.946 | 1 | 0.0025 | 0.0025 | 0.0028 | 0.0032 | 0.0041 | 0.0051 | 45% |
| Ga–O | 1.954 | 1 | 0.0027 | 0.0027 | 0.0030 | 0.0036 | 0.0046 | 0.0057 | 47% |
| Ga–O | 1.963 | 1 | 0.0027 | 0.0028 | 0.0031 | 0.0037 | 0.0048 | 0.0060 | 45% |
| Ga–O | 1.972 | 1 | 0.0028 | 0.0028 | 0.0032 | 0.0038 | 0.0050 | 0.0063 | 44% |
| Ga–O | 1.987 | 1 | 0.0029 | 0.0029 | 0.0033 | 0.0040 | 0.0052 | 0.0066 | 42% |
| Ga–O | 1.990 | 1 | 0.0029 | 0.0030 | 0.0034 | 0.0040 | 0.0053 | 0.0067 | 41% |
| Ga–O | 1.992 | 1 | 0.0029 | 0.0030 | 0.0034 | 0.0041 | 0.0054 | 0.0069 | 42% |
| Ga–O | 1.993 | 1 | 0.0030 | 0.0031 | 0.0035 | 0.0043 | 0.0056 | 0.0071 | 41% |
| Ga–O | 1.993 | 1 | 0.0029 | 0.0030 | 0.0034 | 0.0041 | 0.0055 | 0.0069 | 42% |
| Ga–O | 1.994 | 1 | 0.0029 | 0.0030 | 0.0034 | 0.0041 | 0.0054 | 0.0069 | 41% |
| Ga–O | 1.995 | 1 | 0.0030 | 0.0031 | 0.0035 | 0.0042 | 0.0056 | 0.0071 | 41% |
| Ga–O | 2.008 | 1 | 0.0030 | 0.0031 | 0.0036 | 0.0044 | 0.0059 | 0.0074 | 38% |
| Ga–O | 2.010 | 1 | 0.0031 | 0.0032 | 0.0037 | 0.0045 | 0.0059 | 0.0075 | 38% |
| Ga–O | 2.016 | 1 | 0.0031 | 0.0032 | 0.0038 | 0.0046 | 0.0062 | 0.0079 | 45% |
| Ga–O | 2.017 | 1 | 0.0031 | 0.0032 | 0.0038 | 0.0047 | 0.0063 | 0.0080 | 44% |
| Ga–O | 2.020 | 1 | 0.0032 | 0.0033 | 0.0038 | 0.0047 | 0.0063 | 0.0080 | 44% |
| Ga–O | 2.033 | 1 | 0.0033 | 0.0037 | 0.0048 | 0.0061 | 0.0084 | 0.0109 | 34% |
| Ga–O | 2.039 | 1 | 0.0034 | 0.0037 | 0.0048 | 0.0062 | 0.0086 | 0.0111 | 32% |
| Ga–O | 2.070 | 1 | 0.0035 | 0.0037 | 0.0045 | 0.0057 | 0.0078 | 0.0101 | 29% |
| Ga–O | 2.072 | 1 | 0.0035 | 0.0037 | 0.0046 | 0.0058 | 0.0079 | 0.0102 | 28% |
| Ga–O | 2.073 | 1 | 0.0035 | 0.0037 | 0.0046 | 0.0058 | 0.0079 | 0.0102 | 28% |
| Ru–O | 1.883 | 1 | 0.0016 | 0.0016 | 0.0017 | 0.0018 | 0.0021 | 0.0025 | 60% |
| Ru–O | 1.884 | 1 | 0.0016 | 0.0016 | 0.0017 | 0.0018 | 0.0021 | 0.0025 | 60% |
| Ru–O | 1.886 | 1 | 0.0016 | 0.0016 | 0.0017 | 0.0018 | 0.0021 | 0.0024 | 59% |
| Ru–O | 1.888 | 1 | 0.0016 | 0.0016 | 0.0017 | 0.0018 | 0.0021 | 0.0025 | 59% |
| Ru–O | 1.962 | 1 | 0.0020 | 0.0020 | 0.0021 | 0.0023 | 0.0028 | 0.0034 | 60% |
| Ru–O | 1.963 | 1 | 0.0020 | 0.0020 | 0.0021 | 0.0023 | 0.0028 | 0.0034 | 60% |
| Ru–O | 1.964 | 1 | 0.0020 | 0.0020 | 0.0021 | 0.0023 | 0.0028 | 0.0034 | 60% |
| Ru–O | 1.972 | 1 | 0.0021 | 0.0021 | 0.0022 | 0.0025 | 0.0030 | 0.0037 | 58% |
| Ru–O | 1.973 | 1 | 0.0021 | 0.0021 | 0.0022 | 0.0025 | 0.0031 | 0.0037 | 57% |
| Ru–O | 1.973 | 1 | 0.0021 | 0.0021 | 0.0022 | 0.0025 | 0.0030 | 0.0037 | 57% |
| Ru–O | 1.973 | 1 | 0.0021 | 0.0021 | 0.0022 | 0.0024 | 0.0030 | 0.0036 | 59% |
| Ru–O | 1.975 | 1 | 0.0022 | 0.0022 | 0.0023 | 0.0025 | 0.0031 | 0.0038 | 57% |
| Ru–O | 1.997 | 1 | 0.0020 | 0.0021 | 0.0023 | 0.0026 | 0.0032 | 0.0039 | 53% |
| Ru–O | 1.997 | 1 | 0.0021 | 0.0021 | 0.0023 | 0.0026 | 0.0032 | 0.0039 | 53% |
| Ru–O | 1.999 | 1 | 0.0021 | 0.0021 | 0.0022 | 0.0025 | 0.0031 | 0.0038 | 55% |
| Ru–O | 1.999 | 1 | 0.0021 | 0.0021 | 0.0022 | 0.0025 | 0.0031 | 0.0038 | 55% |
| Ru–O | 1.999 | 1 | 0.0021 | 0.0021 | 0.0023 | 0.0026 | 0.0032 | 0.0040 | 53% |
| Ru–O | 1.999 | 1 | 0.0021 | 0.0021 | 0.0023 | 0.0026 | 0.0032 | 0.0039 | 53% |
| Ru–O | 1.999 | 1 | 0.0021 | 0.0021 | 0.0022 | 0.0025 | 0.0031 | 0.0038 | 54% |
| Ru–O | 2.001 | 1 | 0.0021 | 0.0021 | 0.0022 | 0.0025 | 0.0031 | 0.0038 | 54% |
| Ru–O | 2.004 | 1 | 0.0020 | 0.0020 | 0.0021 | 0.0023 | 0.0028 | 0.0034 | 54% |
| Ru–O | 2.009 | 1 | 0.0020 | 0.0020 | 0.0021 | 0.0024 | 0.0029 | 0.0035 | 53% |
| Ru–O | 2.012 | 1 | 0.0020 | 0.0020 | 0.0021 | 0.0024 | 0.0029 | 0.0035 | 53% |
| Ru–O | 2.012 | 1 | 0.0020 | 0.0020 | 0.0021 | 0.0024 | 0.0029 | 0.0035 | 53% |
| Ru–O | 2.041 | 1 | 0.0023 | 0.0024 | 0.0025 | 0.0029 | 0.0036 | 0.0045 | 50% |
| Ru–O | 2.041 | 1 | 0.0023 | 0.0024 | 0.0025 | 0.0029 | 0.0036 | 0.0045 | 50% |
| Ru–O | 2.043 | 1 | 0.0024 | 0.0024 | 0.0025 | 0.0029 | 0.0037 | 0.0045 | 50% |
| Ru–O | 2.043 | 1 | 0.0024 | 0.0024 | 0.0025 | 0.0029 | 0.0037 | 0.0045 | 50% |
| Ru–O | 2.063 | 1 | 0.0024 | 0.0024 | 0.0026 | 0.0030 | 0.0039 | 0.0048 | 47% |
| Ru–O | 2.066 | 1 | 0.0024 | 0.0024 | 0.0026 | 0.0031 | 0.0039 | 0.0048 | 47% |
| Ru–O | 2.067 | 1 | 0.0024 | 0.0024 | 0.0026 | 0.0031 | 0.0039 | 0.0049 | 47% |
| Ru–O | 2.067 | 1 | 0.0024 | 0.0024 | 0.0026 | 0.0031 | 0.0039 | 0.0048 | 46% |
| Ru–O | 2.093 | 1 | 0.0025 | 0.0025 | 0.0027 | 0.0032 | 0.0040 | 0.0050 | 48% |
| Ru–O | 2.093 | 1 | 0.0024 | 0.0024 | 0.0026 | 0.0030 | 0.0038 | 0.0047 | 49% |
| Ru–O | 2.094 | 1 | 0.0025 | 0.0025 | 0.0028 | 0.0032 | 0.0041 | 0.0051 | 47% |
| Ru–O | 2.094 | 1 | 0.0024 | 0.0024 | 0.0026 | 0.0030 | 0.0038 | 0.0047 | 49% |
| Ru–O | 2.094 | 1 | 0.0025 | 0.0026 | 0.0028 | 0.0032 | 0.0041 | 0.0051 | 47% |
| Ru–O | 2.094 | 1 | 0.0025 | 0.0025 | 0.0028 | 0.0033 | 0.0042 | 0.0052 | 43% |
| Ru–O | 2.094 | 1 | 0.0024 | 0.0024 | 0.0026 | 0.0030 | 0.0038 | 0.0047 | 49% |
| Ru–O | 2.095 | 1 | 0.0025 | 0.0026 | 0.0028 | 0.0032 | 0.0041 | 0.0052 | 47% |
| Ru–O | 2.095 | 1 | 0.0024 | 0.0024 | 0.0026 | 0.0030 | 0.0038 | 0.0048 | 49% |
| Ru–O | 2.096 | 1 | 0.0025 | 0.0025 | 0.0028 | 0.0033 | 0.0042 | 0.0052 | 43% |
| Ru–O | 2.098 | 1 | 0.0026 | 0.0026 | 0.0030 | 0.0035 | 0.0046 | 0.0057 | 41% |
| Ru–O | 2.098 | 1 | 0.0025 | 0.0025 | 0.0028 | 0.0033 | 0.0042 | 0.0053 | 43% |
| Ru–O | 2.098 | 1 | 0.0025 | 0.0026 | 0.0028 | 0.0033 | 0.0043 | 0.0053 | 43% |
| Ru–O | 2.100 | 1 | 0.0026 | 0.0027 | 0.0029 | 0.0034 | 0.0044 | 0.0055 | 43% |
| Ru–O | 2.101 | 1 | 0.0026 | 0.0026 | 0.0029 | 0.0034 | 0.0044 | 0.0055 | 43% |
| Ru–O | 2.101 | 1 | 0.0026 | 0.0027 | 0.0029 | 0.0034 | 0.0044 | 0.0055 | 43% |
| Ru–O | 2.102 | 1 | 0.0026 | 0.0027 | 0.0029 | 0.0034 | 0.0044 | 0.0055 | 43% |
| Ru–O | 2.103 | 1 | 0.0025 | 0.0026 | 0.0029 | 0.0035 | 0.0045 | 0.0057 | 41% |
| Ru–O | 2.105 | 1 | 0.0025 | 0.0026 | 0.0029 | 0.0035 | 0.0045 | 0.0057 | 41% |
| Ru–O | 2.107 | 1 | 0.0025 | 0.0026 | 0.0029 | 0.0035 | 0.0045 | 0.0057 | 41% |
| Ru–O | 2.130 | 1 | 0.0027 | 0.0028 | 0.0030 | 0.0036 | 0.0047 | 0.0059 | 43% |
| Ru–O | 2.130 | 1 | 0.0027 | 0.0028 | 0.0031 | 0.0036 | 0.0047 | 0.0059 | 43% |
| Ru–O | 2.132 | 1 | 0.0027 | 0.0028 | 0.0030 | 0.0036 | 0.0047 | 0.0059 | 43% |
| Ru–O | 2.133 | 1 | 0.0027 | 0.0028 | 0.0031 | 0.0036 | 0.0047 | 0.0059 | 43% |
| Ru–O | 2.168 | 1 | 0.0027 | 0.0028 | 0.0031 | 0.0038 | 0.0049 | 0.0062 | 39% |
| Ru–O | 2.174 | 1 | 0.0027 | 0.0028 | 0.0032 | 0.0038 | 0.0049 | 0.0062 | 39% |
| Ru–O | 2.174 | 1 | 0.0027 | 0.0028 | 0.0032 | 0.0038 | 0.0050 | 0.0063 | 39% |
| Ru–O | 2.176 | 1 | 0.0027 | 0.0028 | 0.0032 | 0.0038 | 0.0050 | 0.0063 | 38% |
| Ru–O | 2.195 | 1 | 0.0028 | 0.0028 | 0.0033 | 0.0040 | 0.0053 | 0.0067 | 35% |
| Ru–O | 2.199 | 1 | 0.0028 | 0.0029 | 0.0033 | 0.0040 | 0.0053 | 0.0068 | 34% |
| Ru–O | 2.200 | 1 | 0.0028 | 0.0029 | 0.0033 | 0.0040 | 0.0053 | 0.0067 | 34% |
| Ru–O | 2.206 | 1 | 0.0028 | 0.0029 | 0.0034 | 0.0041 | 0.0054 | 0.0069 | 33% |
| Ru–O | 2.213 | 1 | 0.0027 | 0.0028 | 0.0033 | 0.0041 | 0.0055 | 0.0070 | 31% |
| Ru–O | 2.216 | 1 | 0.0027 | 0.0028 | 0.0033 | 0.0041 | 0.0055 | 0.0070 | 31% |
| Ru–O | 2.219 | 1 | 0.0028 | 0.0029 | 0.0034 | 0.0042 | 0.0056 | 0.0071 | 30% |
| Ru–O | 2.220 | 1 | 0.0028 | 0.0029 | 0.0034 | 0.0042 | 0.0056 | 0.0071 | 30% |
| P–Ru | 2.277 | 1 | 0.0017 | 0.0018 | 0.0021 | 0.0026 | 0.0035 | 0.0045 | 43% |
| P–Ru | 2.279 | 1 | 0.0017 | 0.0018 | 0.0021 | 0.0026 | 0.0036 | 0.0045 | 43% |
| P–Ru | 2.280 | 1 | 0.0017 | 0.0018 | 0.0021 | 0.0027 | 0.0036 | 0.0045 | 42% |
| P–Ru | 2.283 | 1 | 0.0017 | 0.0018 | 0.0022 | 0.0027 | 0.0036 | 0.0046 | 42% |

Where a shell is narrow, a measurement sees its thermal σ² and the static variance of its lengths added together. By kind, and split at any gap of over 0.2 Å, these are:

| Pair | Contacts in the primitive cell | Mean length (Å) | Static variance (Å²) | Thermal σ² at 20 K (Å²) | At 300 K | Range of lengths (Å) | Range of σ² at 300 K |
| --- | --- | --- | --- | --- | --- | --- | --- |
| P–O | 12 | 1.592 | 0.0032 | 0.0019 | 0.0020 | 1.542 to 1.673 | 0.0016 to 0.0027 |
| Cr–O | 24 | 1.960 | 0.0048 | 0.0025 | 0.0031 | 1.850 to 2.082 | 0.0023 to 0.0045 |
| Ga–O | 24 | 1.991 | 0.0029 | 0.0029 | 0.0043 | 1.861 to 2.073 | 0.0025 to 0.0062 |
| Ru–O | 68 | 2.068 | 0.0074 | 0.0024 | 0.0031 | 1.883 to 2.220 | 0.0018 to 0.0042 |
| P–Ru | 4 | 2.280 | 0.0000 | 0.0017 | 0.0026 | 2.277 to 2.283 | 0.0026 to 0.0027 |

#### Pair distribution

Every pair within 13.5 Å adds a Gaussian of variance σ² at its distance. With ρᵢⱼ(r) the pairs of two elements per Å and per atom, each counted from both of its atoms, ρ the atoms per Å³ and w an element's weight, G(r) = Σ wᵢ·wⱼ·ρᵢⱼ(r)/(⟨w⟩²·r) − 4πr·ρ. Here ρ = 1/9.978. For X-rays w is taken as the atomic number, and for neutrons it is the natural element's scattering length in pymatgen's table. At 300 K, in 1/Å²:

| r (Å) | X-rays | neutrons |
| --- | --- | --- |
| 1.20 | −1.51 | −1.51 |
| 1.30 | −1.64 | −1.64 |
| 1.40 | −1.76 | −1.76 |
| 1.50 | −1.61 | −1.25 |
| 1.60 | −1.63 | −1.11 |
| 1.70 | −1.95 | −1.70 |
| 1.80 | −1.72 | −1.61 |
| 1.90 | 0.52 | 1.15 |
| 2.00 | 3.78 | 5.01 |
| 2.10 | 2.29 | 3.00 |
| 2.20 | −0.54 | −0.47 |
| 2.30 | −1.71 | −1.99 |
| 2.40 | −2.68 | −1.76 |
| 2.50 | −1.11 | −0.37 |
| 2.60 | −1.31 | −0.13 |
| 2.70 | −2.49 | 0.39 |
| 2.80 | −2.09 | 0.07 |
| 2.90 | −2.12 | −0.54 |
| 3.00 | −1.94 | −0.57 |
| 3.10 | 2.85 | 0.95 |
| 3.20 | 4.21 | 1.05 |
| 3.30 | 3.30 | 0.79 |
| 3.40 | 4.13 | 0.71 |
| 3.50 | 6.53 | 0.88 |
| 3.60 | 3.28 | 0.12 |
| 3.70 | 0.53 | 0.23 |
| 3.80 | −0.88 | 0.63 |
| 3.90 | −1.67 | 0.03 |
| 4.00 | −2.67 | −0.47 |
| 4.10 | −2.65 | −0.90 |
| 4.20 | −1.72 | −1.44 |
| 4.30 | −1.20 | −0.85 |
| 4.40 | −0.72 | −0.17 |
| 4.50 | −1.47 | −0.74 |
| 4.60 | −1.15 | −0.70 |
| 4.70 | −1.24 | −0.52 |
| 4.80 | −0.52 | 0.22 |
| 4.90 | 0.85 | 1.36 |
| 5.00 | 0.89 | 1.24 |
| 5.10 | −2.08 | 0.00 |
| 5.20 | −0.72 | 0.91 |
| 5.30 | 1.02 | 1.90 |
| 5.40 | 0.82 | 1.35 |
| 5.50 | 0.00 | −0.74 |
| 5.60 | 0.24 | −1.81 |
| 5.70 | 2.93 | −0.86 |
| 5.80 | 1.42 | −1.54 |
| 5.90 | 0.22 | −1.83 |
| 6.00 | −1.00 | −1.19 |
| 6.10 | −1.29 | −0.55 |
| 6.20 | −0.02 | 1.18 |
| 6.30 | 1.67 | 2.10 |
| 6.40 | 1.13 | 0.65 |
| 6.50 | 0.22 | 0.31 |
| 6.60 | −0.54 | 0.45 |
| 6.70 | −2.34 | −0.15 |
| 6.80 | −3.25 | −0.92 |
| 6.90 | −0.53 | −0.07 |
| 7.00 | 3.73 | 2.65 |
| 7.10 | 2.46 | 1.90 |
| 7.20 | −1.79 | −0.51 |
| 7.30 | −1.89 | −1.46 |
| 7.40 | 0.57 | −1.26 |
| 7.50 | 0.49 | −0.33 |
| 7.60 | 0.74 | 0.26 |
| 7.70 | 0.50 | 0.17 |
| 7.80 | 2.85 | 1.26 |
| 7.90 | 1.05 | 0.11 |
| 8.00 | 0.08 | −0.24 |

#### Kinetic energies and isotopes

An atom's kinetic energy K is half of its share of every mode's energy, and its mean force constant is its mass times its mean square angular frequency. K exceeds the classical 3kT/2 by an amount that, when hot, goes as the force constant over the mass, so among one element's sites the stiffest draws the heavy isotopes most. Modes too soft to count elsewhere are given their classical energy here. For a nominal isotope one unit heavier than the element's mean mass m, whether or not it has one, ln β = (K/kT − 3/2)/(m + 1), to first order in the mass. For the first site below at 300 K that is (63.987/25.852 − 1.5)/(16.00 + 1) = 57.36×10⁻³. Between two phases at equilibrium the difference of their 1000 ln β is the vibrational part of the fractionation, per thousand. In the heaviest elements the nucleus's size matters more.

| Element | Atoms | Nearest neighbour (Å) | K at 20 K (meV) | K at 300 K | K at 600 K | Force constant (N/m) | 1000 ln β at 300 K | At 600 K |
| --- | --- | --- | --- | --- | --- | --- | --- | --- |
| O | 1 | 1.548 | 54.195 | 63.987 | 92.233 | 398 | 57.36 | 16.70 |
| O | 1 | 1.853 | 52.066 | 61.901 | 90.646 | 349 | 52.62 | 14.89 |
| O | 1 | 1.990 | 46.422 | 56.334 | 87.019 | 247 | 39.95 | 10.77 |
| O | 1 | 1.964 | 49.584 | 58.888 | 88.555 | 289 | 45.76 | 12.51 |
| O | 1 | 2.043 | 45.370 | 55.549 | 86.555 | 234 | 38.16 | 10.24 |
| O | 1 | 1.954 | 46.065 | 56.104 | 86.892 | 244 | 39.43 | 10.62 |
| O | 1 | 1.850 | 52.619 | 62.196 | 90.800 | 353 | 53.29 | 15.07 |
| O | 1 | 1.553 | 54.163 | 63.927 | 92.170 | 396 | 57.23 | 16.63 |
| O | 1 | 1.962 | 49.709 | 58.979 | 88.610 | 290 | 45.97 | 12.58 |
| O | 1 | 1.991 | 46.706 | 56.520 | 87.123 | 250 | 40.37 | 10.89 |
| O | 1 | 1.972 | 46.027 | 56.072 | 86.869 | 243 | 39.35 | 10.60 |
| O | 1 | 2.041 | 45.599 | 55.732 | 86.666 | 237 | 38.58 | 10.36 |
| O | 1 | 1.559 | 51.730 | 61.826 | 90.751 | 355 | 52.45 | 15.01 |
| O | 1 | 1.558 | 51.908 | 61.975 | 90.851 | 358 | 52.79 | 15.13 |
| O | 1 | 1.997 | 51.985 | 60.332 | 89.367 | 310 | 49.05 | 13.44 |
| O | 1 | 1.997 | 51.897 | 60.273 | 89.333 | 309 | 48.91 | 13.40 |
| O | 1 | 1.672 | 50.216 | 59.446 | 88.919 | 299 | 47.03 | 12.93 |
| O | 1 | 1.673 | 50.346 | 59.541 | 88.976 | 301 | 47.25 | 12.99 |
| O | 1 | 1.543 | 54.480 | 64.314 | 92.462 | 405 | 58.11 | 16.96 |
| O | 1 | 1.850 | 52.651 | 62.224 | 90.819 | 354 | 53.35 | 15.09 |
| O | 1 | 1.994 | 46.686 | 56.511 | 87.116 | 249 | 40.35 | 10.88 |
| O | 1 | 1.963 | 49.718 | 58.986 | 88.614 | 290 | 45.98 | 12.58 |
| O | 1 | 2.041 | 45.661 | 55.778 | 86.693 | 238 | 38.68 | 10.40 |
| O | 1 | 1.981 | 46.123 | 56.151 | 86.913 | 244 | 39.53 | 10.65 |
| O | 1 | 1.854 | 52.203 | 62.011 | 90.708 | 351 | 52.87 | 14.96 |
| O | 1 | 1.542 | 54.466 | 64.314 | 92.468 | 405 | 58.11 | 16.97 |
| O | 1 | 1.973 | 49.489 | 58.754 | 88.458 | 286 | 45.46 | 12.40 |
| O | 1 | 1.987 | 46.458 | 56.355 | 87.030 | 247 | 40.00 | 10.78 |
| O | 1 | 1.963 | 46.422 | 56.329 | 87.010 | 247 | 39.94 | 10.76 |
| O | 1 | 2.043 | 45.557 | 55.715 | 86.658 | 237 | 38.54 | 10.36 |
| O | 1 | 1.560 | 52.001 | 62.028 | 90.871 | 358 | 52.91 | 15.15 |
| O | 1 | 1.559 | 51.716 | 61.844 | 90.766 | 355 | 52.49 | 15.03 |
| O | 1 | 1.999 | 51.975 | 60.321 | 89.359 | 310 | 49.02 | 13.43 |
| O | 1 | 1.999 | 52.071 | 60.392 | 89.402 | 311 | 49.18 | 13.48 |
| O | 1 | 1.670 | 50.367 | 59.561 | 88.988 | 301 | 47.29 | 13.01 |
| O | 1 | 1.672 | 50.300 | 59.511 | 88.958 | 300 | 47.18 | 12.97 |
| P | 1 | 1.548 | 48.518 | 59.778 | 89.572 | 626 | 25.41 | 7.27 |
| P | 1 | 1.553 | 48.302 | 59.605 | 89.461 | 620 | 25.20 | 7.20 |
| P | 1 | 1.543 | 48.479 | 59.754 | 89.560 | 625 | 25.38 | 7.26 |
| P | 1 | 1.542 | 48.644 | 59.881 | 89.640 | 630 | 25.53 | 7.31 |
| Cr | 1 | 1.977 | 29.341 | 46.781 | 81.752 | 352 | 5.84 | 1.53 |
| Cr | 1 | 1.850 | 32.070 | 48.572 | 82.789 | 443 | 7.15 | 1.91 |
| Cr | 1 | 1.853 | 32.080 | 48.583 | 82.795 | 443 | 7.16 | 1.91 |
| Cr | 1 | 1.853 | 31.792 | 48.409 | 82.697 | 435 | 7.03 | 1.88 |
| Ga | 1 | 1.963 | 20.961 | 43.054 | 79.760 | 246 | 2.34 | 0.60 |
| Ga | 1 | 1.861 | 22.629 | 44.130 | 80.365 | 316 | 2.93 | 0.77 |
| Ga | 1 | 1.954 | 21.167 | 43.153 | 79.813 | 252 | 2.39 | 0.62 |
| Ga | 1 | 1.972 | 21.002 | 43.078 | 79.773 | 248 | 2.35 | 0.61 |
| Ru | 1 | 1.972 | 24.688 | 44.800 | 80.707 | 514 | 2.28 | 0.60 |
| Ru | 1 | 1.975 | 24.618 | 44.754 | 80.681 | 509 | 2.26 | 0.59 |
| Ru | 1 | 1.973 | 23.905 | 44.443 | 80.516 | 482 | 2.15 | 0.56 |
| Ru | 1 | 1.963 | 24.088 | 44.544 | 80.573 | 492 | 2.19 | 0.57 |
| Ru | 1 | 1.883 | 23.522 | 44.358 | 80.494 | 480 | 2.11 | 0.56 |
| Ru | 1 | 1.886 | 23.556 | 44.368 | 80.499 | 481 | 2.12 | 0.56 |
| Ru | 1 | 1.973 | 24.852 | 44.878 | 80.749 | 520 | 2.31 | 0.60 |
| Ru | 1 | 1.973 | 24.860 | 44.878 | 80.749 | 520 | 2.31 | 0.61 |
| Ru | 1 | 1.962 | 24.073 | 44.536 | 80.569 | 491 | 2.18 | 0.57 |
| Ru | 1 | 1.964 | 23.888 | 44.449 | 80.522 | 483 | 2.15 | 0.56 |
| Ru | 1 | 1.888 | 23.683 | 44.431 | 80.533 | 487 | 2.14 | 0.56 |
| Ru | 1 | 1.884 | 23.591 | 44.391 | 80.511 | 483 | 2.13 | 0.56 |

### Limits

The motion is harmonic, so the peaks are symmetric. These values have no error bar of their own. The potential has no spins, so magnetic order, its heat capacity and its coupling to the lattice are left out. No separate long-range electric term is added to the phonons, so the splitting of longitudinal from transverse optical modes is missing at Γ and rough near it.

## Optical properties of CrGaPRu3O9 in polymorph F1

Values are weighted means over 2 orderings of this polymorph, ordering F1-1 (P-1) (68%) and ordering F1-5 (P1) (28%), which together stand for 96% of its weight at 300 K. Each one's share includes the orderings that it stands for, which have no DFT of their own. Their spin orders differ, so the means and the spread mix the effect of that with the effect of the atoms' order.

### Ordering F1-1 (P-1)

#### Set-up

The cell has 30 atoms, and these vectors in Å, which fix the axes x, y and z and all fractional coordinates: a₁ = (5.7612, -0.0086, -0.0036); a₂ = (2.7376, 6.4172, 0.0263); a₃ = (1.5052, 2.7970, 8.1870). The ground state is that of r²SCAN+rVV10 in VASP, at 600 eV on a 3×3×2 mesh, with 268 valence electrons. A Hubbard U − J of 2.3 eV on the d shell of Cr and 1.2 eV on the d shell of Ru is added, as calculated in VASP for this composition (for Cr chosen within the range tried to match HSE06's moment; for Ru chosen within the range tried to match half of HSE06's gap), and the structure is kept as it was relaxed, without a U and with the relaxation's own spins. The spins are in the lowest collinear order that was found for a cell of 30 atoms, with opposed sublattices.

```
       N       E                     dE             d eps       ncg     rms          rms(c)
DAV:   1     0.719164422873E+04    0.71916E+04   -0.13852E+05  6832   0.244E+03
DAV:   2     0.957922442868E+03   -0.62337E+04   -0.59982E+04  7664   0.124E+03
DAV:   3    -0.341063596252E+03   -0.12990E+04   -0.12192E+04 11612   0.560E+02
DAV:   4    -0.504929747588E+03   -0.16387E+03   -0.15479E+03 13048   0.237E+02
DAV:   5    -0.521726572968E+03   -0.16797E+02   -0.15379E+02 12112   0.569E+01
DAV:   6    -0.525222377769E+03   -0.34958E+01   -0.32093E+01 13096   0.252E+01    0.543E+01
DAV:   7    -0.364469362432E+03    0.16075E+03   -0.12357E+02 11712   0.868E+01    0.291E+01
DAV:   8    -0.361623238694E+03    0.28461E+01   -0.40724E+01 12344   0.373E+01    0.203E+01
DAV:   9    -0.363264910353E+03   -0.16417E+01   -0.78648E+00 12336   0.188E+01    0.159E+01
DAV:  10    -0.364422327588E+03   -0.11574E+01   -0.17377E+00 12456   0.105E+01    0.859E+00
DAV:  11    -0.364813006784E+03   -0.39068E+00   -0.12095E+00 12400   0.733E+00    0.294E+00
DAV:  12    -0.364912529739E+03   -0.99523E-01   -0.30363E-01 12040   0.569E+00    0.151E+00
DAV:  13    -0.364909868890E+03    0.26608E-02   -0.65047E-02 12416   0.186E+00    0.105E+00
DAV:  14    -0.364909546942E+03    0.32195E-03   -0.11097E-02 12608   0.957E-01    0.106E+00
DAV:  15    -0.364909743097E+03   -0.19616E-03   -0.18262E-03 12128   0.189E-01    0.118E+00
DAV:  16    -0.364909192809E+03    0.55029E-03   -0.80984E-03 11424   0.134E+00    0.923E-01
DAV:  17    -0.364909643886E+03   -0.45108E-03   -0.27131E-03 12528   0.318E-01    0.939E-01
DAV:  18    -0.364909601814E+03    0.42072E-04   -0.84512E-04 12096   0.454E-01    0.104E+00
DAV:  19    -0.364909604189E+03   -0.23742E-05   -0.22686E-04 11264   0.103E-01    0.108E+00
DAV:  20    -0.364909663730E+03   -0.59541E-04   -0.49441E-05  6888   0.557E-02    0.114E+00
DAV:  21    -0.364909711428E+03   -0.47698E-04   -0.34988E-05  6920   0.451E-02    0.119E+00
DAV:  22    -0.364909741250E+03   -0.29822E-04   -0.75058E-06  5016   0.393E-02    0.123E+00
DAV:  23    -0.364909781350E+03   -0.40100E-04   -0.61925E-06  4936   0.315E-02    0.128E+00
DAV:  24    -0.364909797267E+03   -0.15917E-04   -0.45764E-06  4792   0.332E-02    0.130E+00
DAV:  25    -0.364909785491E+03    0.11776E-04   -0.31862E-06  4656   0.259E-02    0.128E+00
DAV:  26    -0.364909751289E+03    0.34203E-04   -0.21698E-06  4592   0.250E-02    0.124E+00
DAV:  27    -0.364909655295E+03    0.95994E-04   -0.37830E-06  4496   0.275E-02    0.113E+00
DAV:  28    -0.364909462952E+03    0.19234E-03   -0.64188E-05  7168   0.444E-02    0.968E-01
DAV:  29    -0.364909379789E+03    0.83163E-04   -0.23764E-05  5680   0.426E-02    0.888E-01
DAV:  30    -0.364909255868E+03    0.12392E-03   -0.61995E-05  6704   0.397E-02    0.801E-01
DAV:  31    -0.364909239201E+03    0.16666E-04   -0.14435E-05  5048   0.411E-02    0.786E-01
DAV:  32    -0.364909186506E+03    0.52696E-04   -0.82274E-06  4472   0.303E-02    0.733E-01
DAV:  33    -0.364908789162E+03    0.39734E-03   -0.24156E-04  9728   0.555E-02    0.480E-01
DAV:  34    -0.364908766909E+03    0.22253E-04   -0.33511E-05  7120   0.431E-02    0.461E-01
DAV:  35    -0.364908705497E+03    0.61412E-04   -0.51539E-06  4432   0.268E-02    0.406E-01
DAV:  36    -0.364908423019E+03    0.28248E-03   -0.46980E-05  5304   0.375E-02    0.205E-01
DAV:  37    -0.364908285647E+03    0.13737E-03   -0.23353E-05  5280   0.383E-02    0.979E-02
DAV:  38    -0.364908209274E+03    0.76373E-04   -0.10795E-05  4592   0.405E-02    0.375E-02
DAV:  39    -0.364908160809E+03    0.48465E-04   -0.13044E-05  4520   0.382E-02    0.445E-03
DAV:  40    -0.364908153967E+03    0.68423E-05   -0.74822E-06  4352   0.386E-02
   1 F= -.36490815E+03 E0= -.36490815E+03  d E =-.530634E-35  mag=     4.0000
```

Its density was then held while many empty bands were found on other meshes. ε₂ is the sum of the squared dipoles of all the vertical transitions at each energy, broadened by Gaussians of 0.1 eV, since tetrahedra need too much memory in so large a cell. This treats electrons and holes as independent, so it has no excitons, no local fields and no transitions that need a phonon. These are the optical run's main settings.

```
ENCUT = 600
NBANDS = 235
ISMEAR = 0
SIGMA = 0.1
ISPIN = 2
LDAU = True
LDAUL = -1 -1 2 -1 2
LDAUU = 0.0 0.0 2.3 0.0 1.2
METAGGA = R2SCAN
LUSE_VDW = True
BPARAM = 11.95
CPARAM = 0.0093
ICHARG = 11
LOPTICS = True
OMEGAMAX = 120
NEDOS = 12001
CSHIFT = 1e-06
```

#### Convergence

On the 3×3×2 mesh VASP's real part begins with the static tensor:

```
  frequency dependent      REAL DIELECTRIC FUNCTION (independent particle, no local field effects) density-density
     E(ev)        X           Y           Z
    0.000000    8.788533    7.426418    7.500392
```

On the 4×4×3 mesh VASP's real part begins with the static tensor:

```
  frequency dependent      REAL DIELECTRIC FUNCTION (independent particle, no local field effects) density-density
     E(ev)        X           Y           Z
    0.000000    8.951351    7.443739    7.503849
```

| Mesh | Distinct points | Bands | Complete to (eV) | Least direct gap (eV) | ε₁(0) along x | Along y | Along z | Mean |
| --- | --- | --- | --- | --- | --- | --- | --- | --- |
| 3×3×2 | 10 | 240 | 23.63 | 1.076 | 8.785 | 7.423 | 7.497 | 7.902 |
| 4×4×3 | 26 | 240 | 23.26 | 1.003 | 8.947 | 7.440 | 7.500 | 7.963 |

A run is complete up to its top band's lowest level, measured from the valence top. VASP rounds the number of bands up to suit its processors, so two meshes can have unlike numbers. The finer mesh is the one used from here on. As a check, the static limit was also summed directly from the dipoles at the mesh's points, as ε = 1 + (8π e²/V) Σ w r²/ΔE, where r² is the squared dipole as a mean over x, y and z, with e² = 14.400 eV Å, V = 302.45 Å³ and w each point's weight with its spins. That gives 7.963, against 7.966 from VASP. Up to 21 eV, where both runs are complete, this sum is 7.660 on the coarser mesh and 7.720 on the finer. The table shows how this sum and the oscillator strengths build up with the transitions' energy.

| Up to (eV) | ε₁(0) so far | Electrons' worth of strength |
| --- | --- | --- |
| 2 | 1.785 | 0.45 |
| 3 | 2.925 | 2.08 |
| 4 | 3.689 | 4.10 |
| 5 | 4.338 | 6.99 |
| 6 | 4.924 | 10.90 |
| 7 | 5.606 | 17.26 |
| 8 | 6.140 | 23.79 |
| 9 | 6.458 | 28.79 |
| 10 | 6.670 | 32.95 |
| 12 | 6.961 | 40.61 |
| 14 | 7.172 | 48.36 |
| 16 | 7.353 | 57.29 |
| 18 | 7.529 | 68.44 |
| 20 | 7.665 | 79.21 |
| 22 | 7.768 | 89.09 |
| 24 | 7.842 | 97.65 |
| 26 | 7.884 | 103.44 |
| 28 | 7.907 | 106.95 |
| 30 | 7.916 | 108.60 |
| all | 7.963 | 130.87 |

A complete set of bands would give about the cell's 268 electrons, so 137 are missing, all in transitions above 23.26 eV. One electron's strength at the energy ΔE adds (4π e² ħ²/mV)/ΔE² = 4.56 eV²/ΔE² to the static permittivity. So the permittivity here is too low, by at most 137 × 4.56/23.26² = 1.16, and by less as far as those transitions lie higher.

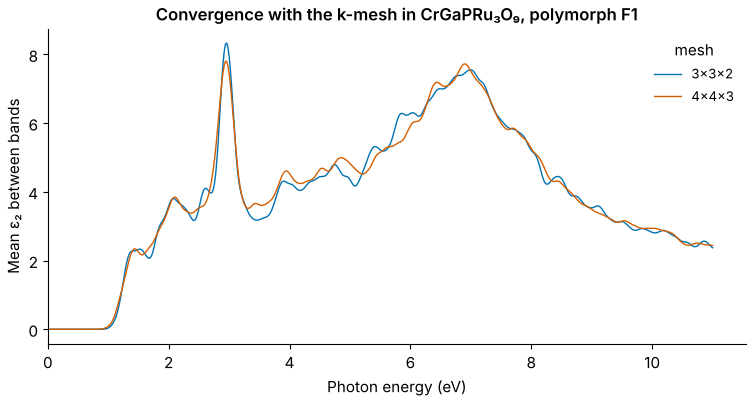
Ordering F1-1 (P-1). The mean ε₂ of transitions between bands on each k-mesh, as calculated, with no shift and no further smoothing.

#### The gap

The band edges were sought on the finer mesh and in a further run at the held density, at Γ and at the points where the band edges lay without a U. These are VASP's levels in eV round the gap, where the edges and the least direct gap lie.

```
 spin component 2
 k-point     2 :       0.0000    0.5000    0.3333
  band No.  band energies     occupation
    131       7.8629      1.00000
    132       8.0376      1.00000
    133       9.2438      0.00000
    134       9.3015      0.00000
 spin component 2
 k-point     1 :       0.5000    0.0000    0.0000
  band No.  band energies     occupation
    131       7.7613      1.00000
    132       7.8235      1.00000
    133       8.8263      0.00000
    134       9.0094      0.00000
```

So r²SCAN+rVV10+U has the valence top at (0, 0.5, 0.333), spin 2 and the conduction bottom at (0.5, 0, 0), spin 2, and its gap is 8.8263 − 8.0376 = 0.789 eV. The least direct gap is 1.003 eV, at (0.5, 0, 0), spin 2.

A semilocal functional tends to make gaps too narrow, so the levels were calculated again in the hybrid HSE06, with no U. A gap needs fewer k-points than a spectrum does. It was run at 500 eV on a 3×2×2 mesh, with the points where the band edges lay without a U added at no weight where the mesh lacks them. r²SCAN+U was run first with the same settings and no rVV10, to give the starting orbitals and a gap to compare with.

```
 spin component 1
 k-point     1 :       0.0000    0.0000    0.0000
  band No.  band energies     occupation
    135       7.8138      1.00000
    136       7.9342      1.00000
    137       9.2432      0.00000
    138       9.2625      0.00000
 k-point     2 :       0.3333    0.0000    0.0000
  band No.  band energies     occupation
    135       7.7488      1.00000
    136       7.8083      1.00000
    137       8.9678      0.00000
    138       9.0734      0.00000
 k-point     3 :       0.0000    0.5000    0.0000
  band No.  band energies     occupation
    135       7.8448      1.00000
    136       7.8605      1.00000
    137       9.2208      0.00000
    138       9.3172      0.00000
 k-point     4 :       0.3333    0.5000    0.0000
  band No.  band energies     occupation
    135       7.7933      1.00000
    136       7.8252      1.00000
    137       9.0620      0.00000
    138       9.1898      0.00000
 k-point     5 :       0.0000    0.0000    0.5000
  band No.  band energies     occupation
    135       7.8940      1.00000
    136       7.9806      1.00000
    137       9.2620      0.00000
    138       9.2838      0.00000
 k-point     6 :       0.3333    0.0000    0.5000
  band No.  band energies     occupation
    135       7.7693      1.00000
    136       7.8266      1.00000
    137       8.9863      0.00000
    138       9.0859      0.00000
 k-point     7 :       0.0000    0.5000    0.5000
  band No.  band energies     occupation
    135       7.9027      1.00000
    136       7.9053      1.00000
    137       9.2377      0.00000
    138       9.3050      0.00000
 k-point     8 :       0.3333    0.5000    0.5000
  band No.  band energies     occupation
    135       7.8029      1.00000
    136       7.9146      1.00000
    137       9.0776      0.00000
    138       9.1954      0.00000
 k-point     9 :       0.0000    0.5000    0.3333
  band No.  band energies     occupation
    135       7.8602      1.00000
    136       7.8948      1.00000
    137       9.2336      0.00000
    138       9.3084      0.00000
 k-point    10 :      -0.5000    0.0000    0.0000
  band No.  band energies     occupation
    135       7.7194      1.00000
    136       7.7998      1.00000
    137       8.8578      0.00000
    138       8.9613      0.00000
 spin component 2
 k-point     1 :       0.0000    0.0000    0.0000
  band No.  band energies     occupation
    131       7.8003      1.00000
    132       7.8311      1.00000
    133       9.2559      0.00000
    134       9.3405      0.00000
 k-point     2 :       0.3333    0.0000    0.0000
  band No.  band energies     occupation
    131       7.7807      1.00000
    132       7.8218      1.00000
    133       8.9761      0.00000
    134       9.1430      0.00000
 k-point     3 :       0.0000    0.5000    0.0000
  band No.  band energies     occupation
    131       7.8475      1.00000
    132       7.9286      1.00000
    133       9.2418      0.00000
    134       9.3179      0.00000
 k-point     4 :       0.3333    0.5000    0.0000
  band No.  band energies     occupation
    131       7.7730      1.00000
    132       7.8021      1.00000
    133       9.1065      0.00000
    134       9.1796      0.00000
 k-point     5 :       0.0000    0.0000    0.5000
  band No.  band energies     occupation
    131       7.8612      1.00000
    132       7.8714      1.00000
    133       9.2778      0.00000
    134       9.3248      0.00000
 k-point     6 :       0.3333    0.0000    0.5000
  band No.  band energies     occupation
    131       7.7780      1.00000
    132       7.8149      1.00000
    133       9.0106      0.00000
    134       9.1478      0.00000
 k-point     7 :       0.0000    0.5000    0.5000
  band No.  band energies     occupation
    131       7.8736      1.00000
    132       8.0768      1.00000
    133       9.2579      0.00000
    134       9.3087      0.00000
 k-point     8 :       0.3333    0.5000    0.5000
  band No.  band energies     occupation
    131       7.7735      1.00000
    132       7.9537      1.00000
    133       9.1131      0.00000
    134       9.1794      0.00000
 k-point     9 :       0.0000    0.5000    0.3333
  band No.  band energies     occupation
    131       7.8711      1.00000
    132       8.0480      1.00000
    133       9.2537      0.00000
    134       9.3113      0.00000
 k-point    10 :      -0.5000    0.0000    0.0000
  band No.  band energies     occupation
    131       7.7710      1.00000
    132       7.8341      1.00000
    133       8.8404      0.00000
    134       9.0227      0.00000
```

Its gap is 8.8404 − 8.0768 = 0.764 eV, and its least direct gap among these few points 1.006 eV. The hybrid then took these settings and cycles.

```
ENCUT = 500
NBANDS = 152
ISPIN = 2
GGA = PE
LHFCALC = True
HFSCREEN = 0.20787
PRECFOCK = Fast
```

```
       N       E                     dE             d eps       ncg     rms          rms(c)
DAV:   1    -0.278090836320E+03   -0.27809E+03   -0.47476E+00 10536   0.167E+01    0.262E+00
DAV:   2    -0.278156750941E+03   -0.65915E-01   -0.46318E-01 10456   0.524E+00    0.253E+00
DAV:   3    -0.278149740296E+03    0.70106E-02   -0.10078E-01 10848   0.183E+00    0.224E+00
DAV:   4    -0.278147552039E+03    0.21883E-02   -0.23515E-02 10944   0.886E-01    0.180E+00
DAV:   5    -0.278146680169E+03    0.87187E-03   -0.48811E-03  7184   0.471E-01    0.140E+00
DAV:   6    -0.278146215459E+03    0.46471E-03   -0.16981E-03  5056   0.347E-01    0.106E+00
DAV:   7    -0.278145981501E+03    0.23396E-03   -0.74748E-04  4224   0.351E-01
   1 F= -.27814598E+03 E0= -.27814598E+03  d E =-.209402E-39  mag=     4.0000
```

These are its levels at every point that was run.

```
 spin component 1
 k-point     1 :       0.0000    0.0000    0.0000
  band No.  band energies     occupation
    135       7.0662      1.00000
    136       7.2051      1.00000
    137       9.5096      0.00000
    138       9.5222      0.00000
 k-point     2 :       0.3333    0.0000    0.0000
  band No.  band energies     occupation
    135       6.9995      1.00000
    136       7.0673      1.00000
    137       9.1687      0.00000
    138       9.2753      0.00000
 k-point     3 :       0.0000    0.5000    0.0000
  band No.  band energies     occupation
    135       7.1039      1.00000
    136       7.1243      1.00000
    137       9.4893      0.00000
    138       9.5901      0.00000
 k-point     4 :       0.3333    0.5000    0.0000
  band No.  band energies     occupation
    135       7.0786      1.00000
    136       7.0826      1.00000
    137       9.2804      0.00000
    138       9.4083      0.00000
 k-point     5 :       0.0000    0.0000    0.5000
  band No.  band energies     occupation
    135       7.1495      1.00000
    136       7.2495      1.00000
    137       9.5302      0.00000
    138       9.5432      0.00000
 k-point     6 :       0.3333    0.0000    0.5000
  band No.  band energies     occupation
    135       7.0250      1.00000
    136       7.0840      1.00000
    137       9.1864      0.00000
    138       9.2885      0.00000
 k-point     7 :       0.0000    0.5000    0.5000
  band No.  band energies     occupation
    135       7.1620      1.00000
    136       7.1904      1.00000
    137       9.5051      0.00000
    138       9.5764      0.00000
 k-point     8 :       0.3333    0.5000    0.5000
  band No.  band energies     occupation
    135       7.0608      1.00000
    136       7.1883      1.00000
    137       9.2961      0.00000
    138       9.4158      0.00000
 k-point     9 :       0.0000    0.5000    0.3333
  band No.  band energies     occupation
    135       7.1394      1.00000
    136       7.1548      1.00000
    137       9.5011      0.00000
    138       9.5800      0.00000
 k-point    10 :      -0.5000    0.0000    0.0000
  band No.  band energies     occupation
    135       6.9675      1.00000
    136       7.0592      1.00000
    137       9.0324      0.00000
    138       9.1401      0.00000
 spin component 2
 k-point     1 :       0.0000    0.0000    0.0000
  band No.  band energies     occupation
    131       7.0508      1.00000
    132       7.0827      1.00000
    133       9.5186      0.00000
    134       9.6150      0.00000
 k-point     2 :       0.3333    0.0000    0.0000
  band No.  band energies     occupation
    131       7.0389      1.00000
    132       7.0765      1.00000
    133       9.1814      0.00000
    134       9.3546      0.00000
 k-point     3 :       0.0000    0.5000    0.0000
  band No.  band energies     occupation
    131       7.1107      1.00000
    132       7.2140      1.00000
    133       9.5066      0.00000
    134       9.5929      0.00000
 k-point     4 :       0.3333    0.5000    0.0000
  band No.  band energies     occupation
    131       7.0361      1.00000
    132       7.0763      1.00000
    133       9.3231      0.00000
    134       9.4003      0.00000
 k-point     5 :       0.0000    0.0000    0.5000
  band No.  band energies     occupation
    131       7.1154      1.00000
    132       7.1292      1.00000
    133       9.5414      0.00000
    134       9.5971      0.00000
 k-point     6 :       0.3333    0.0000    0.5000
  band No.  band energies     occupation
    131       7.0357      1.00000
    132       7.0726      1.00000
    133       9.2162      0.00000
    134       9.3591      0.00000
 k-point     7 :       0.0000    0.5000    0.5000
  band No.  band energies     occupation
    131       7.1335      1.00000
    132       7.3592      1.00000
    133       9.5226      0.00000
    134       9.5828      0.00000
 k-point     8 :       0.3333    0.5000    0.5000
  band No.  band energies     occupation
    131       7.0302      1.00000
    132       7.2255      1.00000
    133       9.3335      0.00000
    134       9.4019      0.00000
 k-point     9 :       0.0000    0.5000    0.3333
  band No.  band energies     occupation
    131       7.1310      1.00000
    132       7.3301      1.00000
    133       9.5184      0.00000
    134       9.5857      0.00000
 k-point    10 :      -0.5000    0.0000    0.0000
  band No.  band energies     occupation
    131       7.0323      1.00000
    132       7.0912      1.00000
    133       9.0245      0.00000
    134       9.2086      0.00000
```

The valence top lies at (0, 0.5, 0.5) in spin 2 and the conduction bottom at (-0.5, 0, 0) in spin 2, so the gap is 9.0245 − 7.3592 = 1.665 eV. Among these points the least direct gap is 1.933 eV, at (-0.5, 0, 0). At the same settings the hybrid thus changes the gap by +0.902 eV. Those settings, with no rVV10, a lower cutoff and fewer points, take the gap from r²SCAN+rVV10+U's 0.789 to 0.764 eV, which no error bar here covers. Against the gap of the spectrum's own bands, HSE06's lies 1.6653 − 0.7887 = 0.8766 eV higher. Moving all their empty levels up by that puts their least direct gap at 1.003 + 0.877 = 1.88 eV.

HSE06's gap in this composition was used in choosing U, so the two gaps aren't independent.

These are the gaps within each spin, from the levels of those two runs.

| Spin | r²SCAN+U (eV) | HSE06 (eV) | Change |
| --- | --- | --- | --- |
| 1 | 0.877 | 1.783 | +0.906 |
| 2 | 0.764 | 1.665 | +0.901 |

For an error bar both were run again on a 2×2×1 mesh. First r²SCAN+U, then HSE06:

```
 spin component 2
 k-point     5 :       0.0000    0.5000    0.3333
  band No.  band energies     occupation
    131       7.8607      1.00000
    132       8.0418      0.82097
    133       9.2479      0.00000
    134       9.3033      0.00000
 spin component 2
 k-point     2 :       0.5000    0.0000    0.0000
  band No.  band energies     occupation
    131       7.7617      1.00000
    132       7.8278      1.00000
    133       8.8369      0.00000
    134       9.0184      0.00000
```

```
 spin component 2
 k-point     5 :       0.0000    0.5000    0.3333
  band No.  band energies     occupation
    131       7.1295      1.00000
    132       7.3348      0.98357
    133       9.5218      0.00000
    134       9.5870      0.00000
 spin component 2
 k-point     2 :       0.5000    0.0000    0.0000
  band No.  band energies     occupation
    131       7.0238      1.00000
    132       7.0870      1.00000
    133       9.0293      0.00000
    134       9.2135      0.00000
```

Filled bands are counted from the number of electrons, so the lower half of each point's levels is filled. VASP prints other occupations for some, since it smears them, and points of no weight don't set its Fermi level.

Here the gaps are 8.8369 − 8.0418 = 0.795 eV and 9.0293 − 7.3348 = 1.694 eV, so the hybrid's change is +0.899 eV. HSE06's gaps on the two meshes differ by |1.6653 − 1.6945| = 0.0292 eV.

Heavy atoms' orbitals make up part of the band edges, so r²SCAN+U was also run with spinors and spin–orbit coupling, self-consistently on a 2×2×2 mesh with the points where the band edges lay without a U added, and with the spins along z. These are the edges without the coupling, and then with it, where each level holds one electron.

```
 spin component 2
 k-point     7 :       0.0000    0.5000    0.5000
  band No.  band energies     occupation
    131       7.8659      1.00000
    132       8.0728      1.00000
    133       9.2519      0.00000
    134       9.3024      0.00000
 spin component 2
 k-point     2 :       0.5000    0.0000    0.0000
  band No.  band energies     occupation
    131       7.7646      1.00000
    132       7.8306      1.00000
    133       8.8380      0.00000
    134       9.0195      0.00000
```

```
 k-point     7 :       0.0000    0.5000    0.5000
  band No.  band energies     occupation
    265       7.8768      1.00000
    266       7.9025      1.00000
    267       7.9429      1.00000
    268       8.0944      1.00000
    269       9.2335      0.00000
    270       9.2443      0.00000
    271       9.2937      0.00000
    272       9.3005      0.00000
 k-point     2 :       0.5000    0.0000    0.0000
  band No.  band energies     occupation
    265       7.7563      1.00000
    266       7.7857      1.00000
    267       7.8114      1.00000
    268       7.8559      1.00000
    269       8.8390      0.00000
    270       8.8630      0.00000
    271       8.9543      0.00000
    272       9.0264      0.00000
```

The gap goes from 8.8380 − 8.0728 = 0.765 eV to 8.8390 − 8.0944 = 0.745 eV, a change of -0.021 eV. Added to HSE06's gap, that gives 1.64 eV. The spectrum below leaves the coupling out.

#### Which transitions are allowed

A transition's oscillator strength along an axis is f = ΔE |r|² / (ħ²/2m), with r the dipole between its two states, read from VASP's file WAVEDER. It is added up over degenerate levels, for one spin. ħ²/2m is 3.810 eV Å². Here and below, physical constants are CODATA's. V1 is the highest filled band and C1 the lowest empty one. Here a transition counts as allowed if f reaches 0.05 along some axis, as forbidden if it stays under 0.001, and as weak in between. These are the lowest at the points of the further run, among those from at most the 11 highest filled bands to at most the 7 lowest empty ones, with r²SCAN+rVV10+U's own energies.

At (0.5, 0, 0):

| ΔE (eV) | Spin | From | To | r² along x, y, z (Å²) | f along x | f along y | f along z | Kind |
| --- | --- | --- | --- | --- | --- | --- | --- | --- |
| 1.003 | 2 | V1 (Ru d 73% and O p 24%) | C1 (Ru d 78% and O p 17%) | 0.0059, 0.2375, 0.0189 | 0.0015 | 0.0625 | 0.0050 | allowed |
| 1.052 | 1 | V1 (Ru d 84% and O p 12%) | C1 (Ru d 76% and O p 20%) | 0.0000, 0.0000, 0.0000 | 0.0000 | 0.0000 | 0.0000 | forbidden |
| 1.065 | 2 | V2 (Ru d 85% and O p 12%) | C1 (Ru d 78% and O p 17%) | 0.0000, 0.0000, 0.0000 | 0.0000 | 0.0000 | 0.0000 | forbidden |
| 1.134 | 1 | V2 (Ru d 75% and O p 21%) | C1 (Ru d 76% and O p 20%) | 0.1244, 0.0469, 0.1631 | 0.0370 | 0.0140 | 0.0486 | weak |
| 1.155 | 1 | V1 (Ru d 84% and O p 12%) | C2 (Ru d 75% and O p 21%) | 0.0001, 0.0191, 0.1000 | 0.0000 | 0.0058 | 0.0303 | weak |
| 1.173 | 1 | V3 (Ru d 73% and O p 20%) | C1 (Ru d 76% and O p 20%) | 0.0000, 0.0000, 0.0000 | 0.0000 | 0.0000 | 0.0000 | forbidden |
| 1.186 | 2 | V1 (Ru d 73% and O p 24%) | C2 (Ru d 76% and O p 19%) | 0.0000, 0.0000, 0.0000 | 0.0000 | 0.0000 | 0.0000 | forbidden |
| 1.225 | 2 | V3 (Ru d 85% and O p 12%) | C1 (Ru d 78% and O p 17%) | 0.0010, 0.0359, 0.0526 | 0.0003 | 0.0115 | 0.0169 | weak |
| 1.233 | 1 | V4 (Ru d 80% and O p 13%) | C1 (Ru d 76% and O p 20%) | 0.0323, 0.0537, 0.0176 | 0.0104 | 0.0174 | 0.0057 | weak |
| 1.238 | 1 | V2 (Ru d 75% and O p 21%) | C2 (Ru d 75% and O p 21%) | 0.0000, 0.0000, 0.0000 | 0.0000 | 0.0000 | 0.0000 | forbidden |
| 1.248 | 2 | V2 (Ru d 85% and O p 12%) | C2 (Ru d 76% and O p 19%) | 0.0002, 0.0363, 0.1135 | 0.0001 | 0.0119 | 0.0372 | weak |
| 1.256 | 2 | V4 (Ru d 70% and O p 26%) | C1 (Ru d 78% and O p 17%) | 0.0000, 0.0000, 0.0000 | 0.0000 | 0.0000 | 0.0000 | forbidden |

At (0, 0.5, 0.333):

| ΔE (eV) | Spin | From | To | r² along x, y, z (Å²) | f along x | f along y | f along z | Kind |
| --- | --- | --- | --- | --- | --- | --- | --- | --- |
| 1.206 | 2 | V1 (Ru d 70% and O p 25%) | C1 (Ru d 84% and O p 15%) | 0.2393, 0.0190, 0.0001 | 0.0757 | 0.0060 | 0.0000 | allowed |
| 1.264 | 2 | V1 (Ru d 70% and O p 25%) | C2 (Ru d 83% and O p 16%) | 0.0052, 0.0004, 0.0022 | 0.0017 | 0.0001 | 0.0007 | weak |
| 1.335 | 1 | V1 (Ru d 83% and O p 15%) | C1 (Ru d 84% and O p 15%) | 0.0017, 0.0032, 0.0161 | 0.0006 | 0.0011 | 0.0056 | weak |
| 1.372 | 1 | V2 (Ru d 73% and O p 22%) | C1 (Ru d 84% and O p 15%) | 0.0442, 0.0607, 0.0260 | 0.0159 | 0.0219 | 0.0094 | weak |
| 1.381 | 2 | V2 (Ru d 83% and O p 15%) | C1 (Ru d 84% and O p 15%) | 0.0014, 0.0117, 0.0327 | 0.0005 | 0.0042 | 0.0119 | weak |
| 1.410 | 1 | V1 (Ru d 83% and O p 15%) | C2 (Ru d 83% and O p 16%) | 0.0657, 0.0202, 0.1008 | 0.0243 | 0.0075 | 0.0373 | weak |
| 1.425 | 1 | V3 (Ru d 79% and O p 16%) | C1 (Ru d 84% and O p 15%) | 0.0035, 0.0286, 0.0961 | 0.0013 | 0.0107 | 0.0360 | weak |
| 1.439 | 2 | V2 (Ru d 83% and O p 15%) | C2 (Ru d 83% and O p 16%) | 0.0249, 0.0139, 0.0790 | 0.0094 | 0.0053 | 0.0298 | weak |
| 1.447 | 1 | V2 (Ru d 73% and O p 22%) | C2 (Ru d 83% and O p 16%) | 0.0047, 0.0001, 0.0005 | 0.0018 | 0.0000 | 0.0002 | weak |
| 1.483 | 2 | V3 (Ru d 88% and O p 11%) | C1 (Ru d 84% and O p 15%) | 0.0189, 0.0436, 0.0970 | 0.0074 | 0.0169 | 0.0378 | weak |
| 1.501 | 1 | V3 (Ru d 79% and O p 16%) | C2 (Ru d 83% and O p 16%) | 0.0004, 0.0001, 0.0172 | 0.0001 | 0.0000 | 0.0068 | weak |
| 1.541 | 2 | V3 (Ru d 88% and O p 11%) | C2 (Ru d 83% and O p 16%) | 0.0022, 0.0019, 0.0216 | 0.0009 | 0.0008 | 0.0087 | weak |

At Γ:

| ΔE (eV) | Spin | From | To | r² along x, y, z (Å²) | f along x | f along y | f along z | Kind |
| --- | --- | --- | --- | --- | --- | --- | --- | --- |
| 1.305 | 1 | V1 (Ru d 71% and O p 22%) | C1 (Ru d 84% and O p 15%) | 0.0002, 0.0147, 0.1687 | 0.0001 | 0.0050 | 0.0578 | allowed |
| 1.322 | 1 | V1 (Ru d 71% and O p 22%) | C2 (Ru d 78% and O p 17%) | 0.0000, 0.0000, 0.0000 | 0.0000 | 0.0000 | 0.0000 | forbidden |
| 1.423 | 2 | V1 (Ru d 83% and O p 15%) | C1 (Ru d 84% and O p 14%) | 0.0014, 0.0285, 0.1285 | 0.0005 | 0.0106 | 0.0480 | weak |
| 1.425 | 1 | V2 (Ru d 89%) | C1 (Ru d 84% and O p 15%) | 0.0000, 0.0000, 0.0000 | 0.0000 | 0.0000 | 0.0000 | forbidden |
| 1.442 | 1 | V2 (Ru d 89%) | C2 (Ru d 78% and O p 17%) | 0.0403, 0.0002, 0.1399 | 0.0152 | 0.0001 | 0.0530 | allowed |
| 1.454 | 2 | V2 (Ru d 83% and O p 15%) | C1 (Ru d 84% and O p 14%) | 0.0000, 0.0000, 0.0000 | 0.0000 | 0.0000 | 0.0000 | forbidden |
| 1.468 | 1 | V1 (Ru d 71% and O p 22%) | C3 (Ru d 75% and O p 19%) | 0.0039, 0.0000, 0.0003 | 0.0015 | 0.0000 | 0.0001 | weak |
| 1.477 | 1 | V1 (Ru d 71% and O p 22%) | C4 (Ru d 79% and O p 17%) | 0.0000, 0.0000, 0.0000 | 0.0000 | 0.0000 | 0.0000 | forbidden |
| 1.508 | 2 | V1 (Ru d 83% and O p 15%) | C2 (Ru d 83% and O p 16%) | 0.0000, 0.0000, 0.0000 | 0.0000 | 0.0000 | 0.0000 | forbidden |
| 1.514 | 2 | V3 (Ru d 77% and O p 21%) | C1 (Ru d 84% and O p 14%) | 0.0000, 0.0000, 0.0000 | 0.0000 | 0.0000 | 0.0000 | forbidden |
| 1.525 | 1 | V3 (Ru d 71% and O p 22%) | C1 (Ru d 84% and O p 15%) | 0.0308, 0.0036, 0.0014 | 0.0123 | 0.0014 | 0.0006 | weak |
| 1.539 | 2 | V2 (Ru d 83% and O p 15%) | C2 (Ru d 83% and O p 16%) | 0.0011, 0.0091, 0.0569 | 0.0004 | 0.0037 | 0.0230 | weak |

The lowest transition, at (0.5, 0, 0), goes from Ru d 73% and O p 24% to Ru d 78% and O p 17%. It is allowed, with f = 0.063 along y.

#### The spectrum

These are rows of VASP's imaginary part, every 0.1 eV and then every 0.5, on the 4×4×3 mesh, from just under the gap, before any shift.

```
  frequency dependent IMAGINARY DIELECTRIC FUNCTION (independent particle, no local field effects) density-density
     E(ev)      X         Y         Z
    0.800000    0.000066    0.001099    0.000101
    0.900000    0.003652    0.029436    0.004209
    1.000000    0.052945    0.152280    0.062616
    1.100000    0.263935    0.404817    0.459673
    1.200000    0.573668    0.927643    1.420195
    1.300000    1.028933    1.400672    2.619769
    1.400000    1.612394    1.845567    3.363881
    1.500000    1.889000    2.021310    2.836769
    1.600000    1.802092    2.545229    2.296729
    1.700000    1.883321    3.217784    2.194081
    1.800000    2.359418    3.606506    2.253996
    1.900000    2.799353    3.800670    2.603670
    2.000000    3.274642    3.943566    3.347648
    2.100000    3.635365    4.056324    3.865041
    2.200000    3.316809    3.399700    4.237802
    2.300000    2.856485    3.052025    4.394646
    2.400000    2.726868    3.322149    4.093397
    2.500000    3.073941    3.575138    3.933943
    2.600000    3.965517    3.513481    3.473578
    2.700000    6.474898    3.601076    2.557373
    2.800000   12.202610    3.106015    1.749702
    2.900000   18.426326    2.729398    1.487010
    3.000000   18.339807    2.485098    1.437649
    3.100000   12.231256    2.536463    1.607560
    3.200000    6.999996    3.023076    1.811499
    3.300000    5.007000    3.497354    2.082084
    3.400000    5.181187    3.498023    2.225158
    3.500000    5.486591    3.308513    2.017883
    3.600000    5.614976    3.308843    1.989435
    3.700000    5.519668    3.513965    2.282529
    3.800000    5.414657    4.134924    2.763634
    3.900000    5.601231    4.645101    3.369667
    4.000000    5.502466    4.404591    3.695409
    4.100000    5.033309    4.231039    3.685854
    4.200000    4.730694    4.206771    3.818986
    4.300000    4.549082    4.273778    4.110375
    4.400000    4.373463    4.566498    4.279383
    4.500000    4.541435    4.761547    4.614552
    4.600000    4.558678    4.742748    4.601996
    4.700000    4.756029    4.607586    4.720786
    4.800000    5.873376    4.419146    4.525513
    4.900000    6.629023    4.228143    4.055595
    5.000000    6.564428    4.012561    3.930087
    5.100000    6.121244    3.751952    3.981317
    5.200000    5.785385    3.710260    4.101382
    5.300000    5.659002    3.864407    4.419528
    5.400000    5.642616    4.254030    4.927904
    5.500000    5.474364    4.359808    5.611358
    5.600000    5.664700    4.531039    5.648677
    5.700000    6.026010    4.497119    5.448681
    5.800000    6.209083    4.443816    5.614556
    5.900000    6.307060    4.478915    5.911201
    6.000000    6.607881    4.738711    6.418973
    6.100000    6.551820    4.835164    6.745181
    6.200000    6.416720    4.992169    7.308726
    6.300000    6.745201    5.464710    7.938982
    6.400000    7.237222    5.847654    8.300558
    6.500000    7.022319    6.111610    8.275163
    6.600000    6.724161    6.478463    8.040652
    6.700000    6.792332    7.033881    7.834541
    6.800000    6.780025    7.744679    7.956097
    6.900000    6.950139    8.234898    8.006078
    7.000000    7.151620    7.775678    7.615284
    7.100000    7.084274    7.373904    7.265637
    7.200000    7.126232    6.845340    7.146024
    7.300000    6.836614    6.304539    7.117544
    7.400000    6.531927    6.023042    6.440357
    7.500000    6.352925    5.617432    6.046460
    7.600000    5.861252    5.568076    5.998132
    7.700000    5.731192    5.834957    5.991311
    7.800000    5.785630    5.684334    5.585038
    7.900000    5.793663    5.439769    5.316896
    8.000000    5.604640    5.160793    5.018876
    8.100000    5.340843    5.017281    4.809213
    8.200000    4.929331    4.612673    4.735478
    8.300000    4.499953    4.276101    4.395283
    8.400000    4.346568    4.174064    4.405159
    8.500000    4.094366    4.117817    4.512481
    8.600000    3.914029    3.951334    4.335581
    8.700000    4.074108    3.712160    3.917724
    8.800000    3.917651    3.586568    3.601708
    8.900000    3.713392    3.587764    3.486085
    9.000000    3.474476    3.638009    3.339976
    9.100000    3.216573    3.617363    3.356830
    9.200000    3.094666    3.365853    3.497632
    9.300000    2.988358    3.221345    3.458463
    9.400000    2.848825    3.234067    3.268647
    9.500000    2.970185    3.313095    3.160416
    9.600000    3.057445    3.179326    3.122087
    9.700000    3.016109    3.044430    3.014873
    9.800000    2.867955    2.967430    2.998509
    9.900000    2.930348    2.890096    2.985161
   10.000000    3.060083    2.918352    2.847153
   10.100000    3.000840    2.958129    2.797083
   10.200000    2.862888    2.829299    2.899860
   10.300000    2.914292    2.680891    2.854491
   10.400000    2.704929    2.606658    2.750885
   10.500000    2.461190    2.503354    2.569238
   10.600000    2.490915    2.364519    2.487761
   10.700000    2.748347    2.300595    2.445928
   10.800000    2.840754    2.273983    2.350683
   10.900000    2.714990    2.338597    2.293524
   11.000000    2.692079    2.291926    2.340888
   11.500000    2.258710    2.199283    2.444913
   12.000000    2.065783    2.639436    2.748803
   12.500000    2.263517    2.153785    2.340001
   13.000000    2.056530    1.988748    2.284426
   13.500000    2.051071    1.833708    2.085787
   14.000000    1.904061    1.957259    2.437232
   14.500000    2.031997    1.976702    2.295142
   15.000000    2.066446    2.005388    2.309929
   15.500000    2.227517    2.044786    2.213969
   16.000000    2.280521    2.369506    2.250920
   16.500000    2.434547    2.395660    2.323601
   17.000000    2.253073    2.428829    2.399439
   17.500000    2.312720    2.334145    2.312561
   18.000000    2.157402    2.341273    2.449017
   18.500000    1.978883    2.118364    2.168343
   19.000000    1.892370    2.158433    2.062380
   19.500000    1.803637    2.071239    1.967385
   20.000000    1.646284    1.930280    1.949085
   20.500000    1.627218    1.838474    1.668689
   21.000000    1.711447    1.863570    1.720320
   21.500000    1.458783    1.720906    1.661852
   22.000000    1.319683    1.585800    1.548529
   22.500000    1.304614    1.533593    1.384129
   23.000000    1.243649    1.445882    1.247460
```

Every transition under 30 eV was moved up by the 0.877 eV that brings the gap to HSE06's, with its dipole kept, and ε₁ was found again. That takes the mean static permittivity from 7.96 to 6.79, with principal values from 5.87 to 7.60.

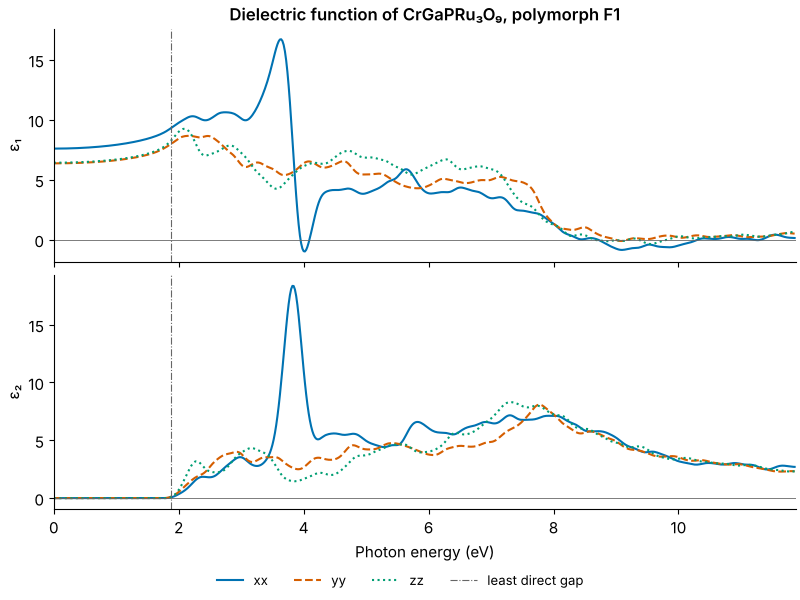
Ordering F1-1 (P-1). The real (top) and imaginary (bottom) diagonal parts of the dielectric tensor from independent transitions in r²SCAN+rVV10+U, moved up by 0.88 eV to HSE06's gap, smoothed by 0.05 eV.

The table gives the tensor that results, in the axes above, each value as a mean over 0.02 eV. The complex index is n + ik = √ε, the absorption coefficient is α = 4πk/λ, and the reflectance face on is |(√ε − 1)/(√ε + 1)|². In the table n, k and α are those of the mean of the tensor's diagonal, and R is the mean over its three principal polarisations.

| Energy (eV) | ε₁ xx | ε₁ yy | ε₁ zz | ε₁ xy | ε₁ xz | ε₁ yz | ε₂ xx | ε₂ yy | ε₂ zz | ε₂ xy | ε₂ xz | ε₂ yz | n | k | α (1/µm) | R (%) |
| --- | --- | --- | --- | --- | --- | --- | --- | --- | --- | --- | --- | --- | --- | --- | --- | --- |
| 0.0 | 7.59 | 6.36 | 6.42 | -0.06 | -0.05 | 0.52 | 0.00 | 0.00 | 0.00 | 0.00 | 0.00 | 0.00 | 2.606 | 0.000 | 0.00 | 19.8 |
| 0.5 | 7.67 | 6.42 | 6.48 | -0.06 | -0.06 | 0.53 | 0.00 | 0.00 | 0.00 | 0.00 | 0.00 | 0.00 | 2.618 | 0.000 | 0.00 | 19.9 |
| 0.9 | 7.84 | 6.57 | 6.63 | -0.08 | -0.06 | 0.56 | 0.00 | 0.00 | 0.00 | 0.00 | 0.00 | 0.00 | 2.648 | 0.000 | 0.00 | 20.3 |
| 1.0 | 7.91 | 6.62 | 6.68 | -0.08 | -0.07 | 0.57 | 0.00 | 0.00 | 0.00 | 0.00 | 0.00 | 0.00 | 2.659 | 0.000 | 0.00 | 20.5 |
| 1.1 | 7.98 | 6.69 | 6.75 | -0.09 | -0.07 | 0.58 | 0.00 | 0.00 | 0.00 | 0.00 | 0.00 | 0.00 | 2.672 | 0.000 | 0.00 | 20.6 |
| 1.2 | 8.07 | 6.76 | 6.83 | -0.10 | -0.08 | 0.59 | 0.00 | 0.00 | 0.00 | 0.00 | 0.00 | 0.00 | 2.687 | 0.000 | 0.00 | 20.8 |
| 1.3 | 8.17 | 6.85 | 6.92 | -0.11 | -0.08 | 0.61 | 0.00 | 0.00 | 0.00 | 0.00 | 0.00 | 0.00 | 2.704 | 0.000 | 0.00 | 21.1 |
| 1.4 | 8.28 | 6.95 | 7.03 | -0.12 | -0.09 | 0.63 | 0.00 | 0.00 | 0.00 | 0.00 | 0.00 | 0.00 | 2.724 | 0.000 | 0.00 | 21.3 |
| 1.5 | 8.41 | 7.08 | 7.16 | -0.13 | -0.10 | 0.65 | 0.00 | 0.00 | 0.00 | 0.00 | 0.00 | 0.00 | 2.748 | 0.000 | 0.00 | 21.7 |
| 1.6 | 8.57 | 7.23 | 7.33 | -0.15 | -0.12 | 0.68 | 0.00 | 0.00 | 0.00 | 0.00 | 0.00 | 0.00 | 2.777 | 0.000 | 0.00 | 22.0 |
| 1.7 | 8.77 | 7.43 | 7.54 | -0.18 | -0.14 | 0.72 | 0.00 | 0.00 | 0.00 | 0.00 | 0.00 | 0.00 | 2.813 | 0.000 | 0.00 | 22.5 |
| 1.8 | 9.03 | 7.72 | 7.86 | -0.23 | -0.18 | 0.78 | 0.00 | 0.00 | 0.00 | 0.00 | 0.00 | 0.00 | 2.864 | 0.000 | 0.00 | 23.2 |
| 1.9 | 9.39 | 8.05 | 8.37 | -0.27 | -0.24 | 0.87 | 0.08 | 0.19 | 0.11 | -0.05 | -0.04 | 0.03 | 2.933 | 0.022 | 0.42 | 24.1 |
| 2.0 | 9.76 | 8.47 | 9.05 | -0.30 | -0.27 | 1.05 | 0.34 | 0.50 | 0.65 | -0.06 | -0.13 | 0.11 | 3.017 | 0.082 | 1.66 | 25.1 |
| 2.1 | 10.07 | 8.65 | 9.33 | -0.44 | -0.29 | 1.17 | 0.65 | 1.05 | 1.70 | -0.09 | -0.24 | 0.42 | 3.063 | 0.185 | 3.95 | 25.8 |
| 2.2 | 10.33 | 8.67 | 8.87 | -0.57 | -0.22 | 1.00 | 1.17 | 1.52 | 2.88 | -0.38 | -0.42 | 0.89 | 3.063 | 0.303 | 6.76 | 26.2 |
| 2.3 | 10.22 | 8.52 | 7.63 | -0.35 | -0.01 | 0.28 | 1.74 | 1.92 | 3.33 | -0.66 | -0.51 | 1.05 | 2.990 | 0.390 | 9.09 | 25.8 |
| 2.4 | 9.91 | 8.57 | 6.93 | -0.12 | 0.25 | -0.18 | 1.87 | 2.09 | 2.63 | -0.62 | -0.42 | 0.34 | 2.935 | 0.375 | 9.11 | 24.9 |
| 2.5 | 10.03 | 8.69 | 7.11 | -0.13 | 0.29 | 0.20 | 1.77 | 2.73 | 2.27 | -0.63 | -0.19 | -0.25 | 2.959 | 0.381 | 9.66 | 25.2 |
| 2.6 | 10.43 | 8.30 | 7.29 | -0.02 | 0.20 | 0.73 | 1.94 | 3.29 | 2.21 | -0.80 | -0.14 | -0.36 | 2.974 | 0.417 | 10.99 | 25.5 |
| 2.7 | 10.64 | 7.88 | 7.59 | 0.27 | 0.29 | 1.24 | 2.49 | 3.71 | 2.29 | -0.92 | -0.15 | -0.14 | 2.988 | 0.474 | 12.96 | 25.9 |
| 2.8 | 10.62 | 7.33 | 7.90 | 0.67 | 0.37 | 1.52 | 2.93 | 3.83 | 2.76 | -0.78 | 0.05 | 0.42 | 2.984 | 0.531 | 15.08 | 26.0 |
| 2.9 | 10.51 | 6.97 | 7.75 | 0.87 | 0.27 | 1.30 | 3.38 | 4.02 | 3.52 | -0.31 | 0.36 | 1.04 | 2.964 | 0.614 | 18.05 | 26.1 |
| 3.0 | 10.07 | 6.17 | 7.23 | 0.57 | -0.28 | 0.76 | 3.63 | 3.91 | 3.94 | 0.03 | 0.45 | 1.30 | 2.876 | 0.665 | 20.24 | 25.5 |
| 3.1 | 9.89 | 6.01 | 6.74 | 0.33 | -0.51 | 0.34 | 3.16 | 3.23 | 4.27 | -0.09 | -0.12 | 1.09 | 2.818 | 0.630 | 19.80 | 24.7 |
| 3.2 | 10.50 | 6.39 | 5.92 | 0.35 | -0.21 | 0.34 | 2.79 | 3.07 | 4.35 | -0.16 | -0.39 | 0.88 | 2.823 | 0.603 | 19.56 | 24.8 |
| 3.3 | 11.49 | 6.46 | 5.41 | 0.42 | -0.02 | 0.33 | 2.77 | 3.44 | 4.05 | -0.23 | -0.42 | 0.95 | 2.854 | 0.599 | 20.03 | 25.1 |
| 3.4 | 12.82 | 6.09 | 4.90 | 0.49 | 0.13 | 0.15 | 3.23 | 3.56 | 3.86 | -0.14 | -0.39 | 1.05 | 2.884 | 0.616 | 21.23 | 25.3 |
| 3.5 | 14.69 | 5.96 | 4.32 | 0.54 | 0.28 | -0.20 | 4.33 | 3.53 | 3.30 | -0.13 | -0.38 | 0.94 | 2.953 | 0.630 | 22.35 | 25.5 |
| 3.6 | 16.85 | 5.51 | 4.20 | 0.59 | 0.46 | -0.32 | 7.58 | 3.53 | 2.34 | -0.07 | -0.22 | 0.58 | 3.064 | 0.732 | 26.69 | 25.5 |
| 3.7 | 16.46 | 5.34 | 4.74 | 0.79 | 0.46 | -0.19 | 13.66 | 3.01 | 1.66 | 0.08 | 0.03 | 0.35 | 3.130 | 0.976 | 36.59 | 26.4 |
| 3.8 | 10.28 | 5.54 | 5.28 | 0.57 | 0.30 | -0.04 | 18.99 | 2.67 | 1.47 | 0.43 | 0.16 | 0.30 | 2.956 | 1.305 | 50.25 | 27.9 |
| 3.9 | 1.70 | 5.89 | 5.78 | 0.39 | 0.17 | -0.05 | 17.33 | 2.45 | 1.45 | 0.35 | 0.12 | 0.30 | 2.532 | 1.398 | 55.25 | 29.1 |
| 4.0 | -1.60 | 6.41 | 6.14 | 0.33 | 0.14 | 0.00 | 10.79 | 2.61 | 1.66 | 0.32 | 0.05 | 0.16 | 2.221 | 1.130 | 45.82 | 29.0 |
| 4.1 | 0.07 | 6.58 | 6.34 | 0.33 | 0.21 | 0.17 | 6.36 | 3.16 | 1.86 | 0.34 | 0.00 | 0.19 | 2.246 | 0.845 | 35.10 | 25.5 |
| 4.2 | 2.51 | 6.27 | 6.44 | 0.29 | 0.29 | 0.17 | 4.89 | 3.53 | 2.14 | 0.36 | 0.08 | 0.28 | 2.371 | 0.742 | 31.60 | 22.2 |
| 4.3 | 3.87 | 5.98 | 6.28 | 0.25 | 0.30 | 0.10 | 5.32 | 3.44 | 2.21 | 0.50 | 0.23 | 0.31 | 2.438 | 0.750 | 32.68 | 22.1 |
| 4.4 | 4.09 | 6.05 | 6.43 | -0.05 | 0.16 | 0.04 | 5.55 | 3.29 | 1.99 | 0.44 | 0.30 | 0.22 | 2.462 | 0.733 | 32.69 | 22.4 |
| 4.5 | 4.15 | 6.26 | 6.88 | -0.05 | 0.12 | 0.07 | 5.63 | 3.34 | 2.02 | 0.10 | 0.35 | 0.11 | 2.509 | 0.729 | 33.27 | 23.0 |
| 4.6 | 4.14 | 6.55 | 7.27 | 0.31 | -0.07 | 0.19 | 5.48 | 3.61 | 2.39 | 0.04 | 0.39 | 0.04 | 2.559 | 0.748 | 34.88 | 23.7 |
| 4.7 | 4.30 | 6.51 | 7.44 | 0.46 | -0.21 | 0.31 | 5.47 | 4.34 | 2.89 | 0.39 | 0.24 | 0.12 | 2.597 | 0.815 | 38.81 | 24.4 |
| 4.8 | 4.16 | 5.79 | 7.31 | 0.21 | -0.18 | 0.25 | 5.61 | 4.66 | 3.51 | 0.70 | 0.09 | 0.18 | 2.561 | 0.896 | 43.61 | 24.6 |
| 4.9 | 3.82 | 5.41 | 6.90 | -0.17 | -0.09 | 0.31 | 5.39 | 4.32 | 3.70 | 0.60 | 0.05 | 0.11 | 2.487 | 0.899 | 44.64 | 23.9 |
| 5.0 | 3.84 | 5.45 | 6.82 | -0.23 | -0.10 | 0.34 | 4.92 | 4.21 | 3.68 | 0.37 | 0.08 | 0.22 | 2.473 | 0.863 | 43.76 | 23.3 |
| 5.1 | 4.07 | 5.44 | 6.89 | -0.17 | -0.06 | 0.28 | 4.68 | 4.19 | 3.90 | 0.23 | -0.01 | 0.17 | 2.490 | 0.855 | 44.18 | 23.2 |
| 5.2 | 4.27 | 5.53 | 6.70 | -0.12 | 0.06 | 0.37 | 4.52 | 4.31 | 4.16 | 0.24 | 0.11 | 0.11 | 2.500 | 0.866 | 45.65 | 23.3 |
| 5.3 | 4.65 | 5.42 | 6.65 | -0.11 | -0.12 | 0.50 | 4.35 | 4.65 | 4.35 | 0.21 | 0.19 | 0.18 | 2.521 | 0.883 | 47.43 | 23.5 |
| 5.4 | 4.96 | 5.03 | 6.29 | -0.07 | -0.13 | 0.52 | 4.62 | 4.77 | 4.65 | 0.29 | 0.06 | 0.36 | 2.510 | 0.932 | 51.04 | 23.9 |
| 5.5 | 5.15 | 4.73 | 6.04 | -0.27 | -0.11 | 0.37 | 4.51 | 4.73 | 4.58 | 0.32 | 0.17 | 0.43 | 2.484 | 0.928 | 51.72 | 23.6 |
| 5.6 | 5.92 | 4.48 | 5.78 | -0.33 | -0.31 | 0.29 | 4.98 | 4.56 | 4.72 | 0.05 | 0.10 | 0.39 | 2.508 | 0.948 | 53.80 | 24.0 |
| 5.7 | 5.80 | 4.34 | 5.37 | -0.13 | -0.32 | 0.29 | 6.13 | 4.39 | 4.42 | 0.01 | -0.06 | 0.39 | 2.485 | 1.002 | 57.89 | 24.3 |
| 5.8 | 4.90 | 4.28 | 5.51 | -0.21 | -0.27 | 0.12 | 6.67 | 4.17 | 3.99 | 0.04 | -0.24 | 0.39 | 2.435 | 1.015 | 59.67 | 24.0 |
| 5.9 | 4.15 | 4.29 | 5.84 | -0.12 | -0.06 | 0.09 | 6.48 | 3.93 | 3.93 | -0.15 | -0.29 | 0.13 | 2.399 | 0.996 | 59.59 | 23.8 |
| 6.0 | 3.82 | 4.50 | 6.06 | 0.09 | 0.03 | 0.27 | 6.04 | 3.76 | 4.02 | -0.08 | -0.22 | 0.05 | 2.391 | 0.963 | 58.55 | 23.5 |
| 6.1 | 3.88 | 4.76 | 6.35 | 0.10 | 0.11 | 0.35 | 5.71 | 3.69 | 4.16 | 0.02 | -0.13 | 0.06 | 2.422 | 0.933 | 57.70 | 23.4 |
| 6.2 | 3.98 | 5.11 | 6.58 | 0.12 | 0.01 | 0.47 | 5.65 | 3.94 | 4.47 | 0.07 | -0.04 | 0.04 | 2.474 | 0.947 | 59.53 | 24.1 |
| 6.3 | 3.94 | 5.03 | 6.77 | 0.13 | 0.00 | 0.53 | 5.65 | 4.31 | 5.11 | 0.15 | -0.15 | 0.14 | 2.501 | 1.004 | 64.11 | 24.9 |
| 6.4 | 4.10 | 4.94 | 6.29 | 0.04 | 0.13 | 0.50 | 5.43 | 4.41 | 5.69 | 0.21 | -0.13 | 0.12 | 2.488 | 1.040 | 67.47 | 25.0 |
| 6.5 | 4.41 | 4.79 | 5.80 | 0.04 | 0.05 | 0.64 | 5.77 | 4.55 | 5.59 | 0.17 | -0.01 | 0.02 | 2.479 | 1.070 | 70.48 | 25.2 |
| 6.6 | 4.26 | 4.69 | 5.92 | 0.03 | 0.04 | 0.90 | 6.10 | 4.47 | 5.47 | 0.19 | -0.22 | 0.14 | 2.475 | 1.080 | 72.24 | 25.4 |
| 6.7 | 4.06 | 4.78 | 6.02 | 0.11 | 0.33 | 0.88 | 6.22 | 4.44 | 5.68 | 0.21 | -0.18 | 0.43 | 2.482 | 1.097 | 74.49 | 25.6 |
| 6.8 | 4.02 | 4.96 | 6.15 | 0.08 | 0.38 | 0.74 | 6.40 | 4.54 | 6.01 | 0.38 | 0.12 | 0.44 | 2.512 | 1.124 | 77.49 | 26.2 |
| 6.9 | 3.69 | 4.97 | 6.04 | -0.09 | 0.20 | 0.86 | 6.63 | 4.81 | 6.52 | 0.45 | 0.25 | 0.37 | 2.513 | 1.191 | 83.28 | 27.1 |
| 7.0 | 3.40 | 4.95 | 5.88 | -0.26 | 0.08 | 0.97 | 6.49 | 4.83 | 6.85 | 0.36 | 0.26 | 0.54 | 2.494 | 1.214 | 86.12 | 27.2 |
| 7.1 | 3.53 | 5.23 | 5.73 | -0.19 | 0.04 | 1.02 | 6.45 | 5.06 | 7.43 | 0.29 | 0.17 | 0.63 | 2.528 | 1.249 | 89.87 | 27.9 |
| 7.2 | 3.54 | 5.22 | 5.17 | -0.34 | 0.08 | 1.19 | 6.87 | 5.59 | 8.09 | 0.39 | 0.26 | 0.85 | 2.542 | 1.347 | 98.32 | 29.2 |
| 7.3 | 2.95 | 4.99 | 4.28 | -0.48 | -0.07 | 1.06 | 7.27 | 5.93 | 8.35 | 0.16 | 0.36 | 1.32 | 2.483 | 1.446 | 107.02 | 30.1 |
| 7.4 | 2.40 | 4.88 | 3.57 | -0.38 | -0.25 | 0.68 | 6.90 | 6.17 | 8.23 | 0.06 | 0.30 | 1.42 | 2.407 | 1.475 | 110.61 | 30.1 |
| 7.5 | 2.45 | 4.82 | 3.07 | -0.37 | -0.35 | 0.49 | 6.74 | 6.61 | 7.94 | 0.02 | 0.11 | 1.41 | 2.381 | 1.490 | 113.28 | 30.2 |
| 7.6 | 2.32 | 4.56 | 2.93 | -0.31 | -0.24 | 0.33 | 6.78 | 7.18 | 7.81 | -0.06 | 0.03 | 1.33 | 2.370 | 1.531 | 117.96 | 30.8 |
| 7.7 | 2.23 | 3.96 | 2.58 | -0.26 | -0.31 | 0.34 | 6.79 | 7.94 | 8.01 | 0.08 | 0.07 | 1.32 | 2.350 | 1.613 | 125.87 | 31.9 |
| 7.8 | 2.11 | 2.70 | 1.86 | -0.56 | -0.44 | 0.23 | 7.02 | 8.16 | 7.94 | -0.01 | -0.14 | 1.42 | 2.263 | 1.702 | 134.59 | 33.0 |
| 7.9 | 1.68 | 1.87 | 1.43 | -0.49 | -0.20 | 0.07 | 7.14 | 7.66 | 7.52 | -0.39 | -0.38 | 1.47 | 2.154 | 1.727 | 138.25 | 33.1 |
| 8.0 | 1.35 | 1.35 | 1.25 | -0.20 | -0.02 | -0.20 | 7.11 | 7.28 | 7.22 | -0.52 | -0.26 | 1.39 | 2.079 | 1.733 | 140.48 | 33.1 |
| 8.1 | 0.86 | 0.93 | 1.07 | 0.01 | 0.05 | -0.17 | 7.11 | 6.69 | 7.16 | -0.50 | -0.22 | 1.15 | 2.001 | 1.746 | 143.32 | 33.4 |
| 8.2 | 0.46 | 0.91 | 0.49 | 0.27 | 0.08 | -0.12 | 6.72 | 6.25 | 7.01 | -0.46 | -0.08 | 1.28 | 1.911 | 1.742 | 144.78 | 33.2 |
| 8.3 | 0.34 | 0.77 | 0.25 | 0.48 | -0.05 | -0.31 | 6.49 | 5.92 | 6.30 | -0.14 | -0.06 | 1.24 | 1.831 | 1.703 | 143.25 | 32.6 |
| 8.4 | 0.03 | 0.91 | 0.44 | 0.33 | -0.05 | -0.35 | 6.24 | 5.57 | 6.02 | 0.14 | -0.17 | 1.17 | 1.792 | 1.658 | 141.16 | 31.7 |
| 8.5 | 0.04 | 1.10 | 0.43 | 0.24 | 0.07 | -0.43 | 5.79 | 5.64 | 6.01 | 0.21 | -0.17 | 1.08 | 1.783 | 1.630 | 140.46 | 31.2 |
| 8.6 | 0.17 | 0.80 | 0.10 | 0.10 | 0.03 | -0.40 | 5.76 | 5.83 | 5.92 | 0.33 | -0.05 | 1.00 | 1.761 | 1.657 | 144.47 | 31.8 |
| 8.7 | 0.04 | 0.47 | -0.06 | -0.06 | -0.05 | -0.36 | 5.79 | 5.62 | 5.51 | 0.30 | -0.17 | 1.01 | 1.702 | 1.657 | 146.15 | 32.0 |
| 8.8 | -0.23 | 0.24 | -0.10 | -0.14 | 0.10 | -0.41 | 5.77 | 5.37 | 5.29 | 0.24 | -0.27 | 1.09 | 1.650 | 1.659 | 148.01 | 32.1 |
| 8.9 | -0.53 | 0.17 | -0.14 | -0.19 | 0.28 | -0.55 | 5.54 | 5.12 | 4.94 | 0.21 | -0.12 | 1.07 | 1.587 | 1.638 | 147.76 | 31.9 |
| 9.0 | -0.76 | -0.04 | 0.00 | -0.25 | 0.14 | -0.60 | 5.26 | 4.95 | 4.81 | 0.12 | 0.07 | 1.00 | 1.540 | 1.625 | 148.24 | 31.9 |
| 9.1 | -0.89 | -0.14 | -0.14 | -0.23 | 0.06 | -0.67 | 4.81 | 4.52 | 4.67 | 0.04 | -0.04 | 0.97 | 1.465 | 1.592 | 146.85 | 31.6 |
| 9.2 | -0.75 | 0.02 | -0.01 | -0.18 | 0.12 | -0.70 | 4.46 | 4.22 | 4.34 | 0.01 | -0.01 | 0.89 | 1.432 | 1.516 | 141.33 | 30.0 |
| 9.3 | -0.69 | 0.16 | 0.14 | -0.18 | 0.05 | -0.76 | 4.32 | 4.18 | 4.45 | 0.00 | -0.03 | 0.88 | 1.447 | 1.491 | 140.56 | 29.4 |
| 9.4 | -0.65 | 0.08 | -0.08 | -0.15 | 0.14 | -0.81 | 4.02 | 4.08 | 4.49 | -0.05 | -0.08 | 0.77 | 1.411 | 1.487 | 141.68 | 29.6 |
| 9.5 | -0.38 | 0.04 | -0.36 | -0.08 | 0.18 | -0.79 | 3.95 | 3.91 | 4.24 | 0.00 | 0.02 | 0.73 | 1.380 | 1.462 | 140.73 | 29.0 |
| 9.6 | -0.46 | 0.11 | -0.36 | -0.15 | 0.13 | -0.88 | 4.06 | 3.66 | 3.82 | 0.06 | 0.09 | 0.73 | 1.344 | 1.430 | 139.14 | 28.4 |
| 9.7 | -0.61 | 0.27 | -0.16 | -0.18 | 0.04 | -0.98 | 3.85 | 3.58 | 3.57 | 0.01 | 0.09 | 0.59 | 1.324 | 1.385 | 136.17 | 27.8 |
| 9.8 | -0.62 | 0.36 | -0.04 | -0.19 | 0.02 | -0.96 | 3.68 | 3.60 | 3.46 | -0.01 | -0.01 | 0.42 | 1.318 | 1.356 | 134.72 | 27.4 |
| 9.9 | -0.65 | 0.32 | 0.13 | -0.20 | 0.11 | -0.88 | 3.41 | 3.65 | 3.32 | -0.06 | -0.03 | 0.37 | 1.303 | 1.328 | 133.24 | 26.9 |
| 10.0 | -0.48 | 0.16 | 0.31 | -0.18 | 0.14 | -0.87 | 3.18 | 3.56 | 3.39 | -0.10 | 0.03 | 0.29 | 1.299 | 1.300 | 131.79 | 26.3 |
| 10.1 | -0.34 | 0.16 | 0.25 | -0.17 | 0.16 | -0.77 | 3.07 | 3.32 | 3.50 | -0.11 | 0.05 | 0.24 | 1.288 | 1.279 | 130.95 | 25.7 |
| 10.2 | -0.23 | 0.30 | 0.12 | -0.14 | 0.17 | -0.73 | 2.95 | 3.22 | 3.43 | -0.18 | 0.15 | 0.28 | 1.278 | 1.253 | 129.53 | 24.9 |
| 10.3 | 0.00 | 0.39 | 0.10 | -0.05 | 0.06 | -0.77 | 2.86 | 3.26 | 3.22 | -0.20 | 0.21 | 0.31 | 1.280 | 1.216 | 126.91 | 23.7 |
| 10.4 | 0.13 | 0.28 | 0.21 | 0.02 | 0.01 | -0.85 | 3.01 | 3.30 | 3.16 | -0.17 | 0.19 | 0.24 | 1.299 | 1.216 | 128.14 | 23.6 |
| 10.5 | 0.07 | 0.21 | 0.19 | 0.12 | -0.04 | -0.83 | 3.05 | 3.14 | 3.10 | -0.09 | 0.18 | 0.12 | 1.276 | 1.212 | 129.04 | 23.9 |
| 10.6 | 0.04 | 0.25 | 0.26 | 0.08 | -0.07 | -0.76 | 2.98 | 3.03 | 3.00 | 0.09 | 0.12 | 0.09 | 1.264 | 1.189 | 127.73 | 23.3 |
| 10.7 | 0.14 | 0.29 | 0.31 | -0.09 | -0.04 | -0.76 | 2.87 | 2.95 | 3.00 | 0.12 | 0.14 | 0.06 | 1.264 | 1.163 | 126.11 | 22.6 |
| 10.8 | 0.25 | 0.35 | 0.27 | -0.17 | -0.15 | -0.72 | 2.96 | 2.88 | 2.96 | 0.02 | 0.20 | -0.01 | 1.273 | 1.154 | 126.27 | 22.3 |
| 10.9 | 0.16 | 0.40 | 0.30 | -0.15 | -0.28 | -0.65 | 3.06 | 2.93 | 2.82 | -0.07 | 0.07 | 0.00 | 1.272 | 1.155 | 127.58 | 22.4 |
| 11.0 | 0.04 | 0.27 | 0.43 | -0.10 | -0.22 | -0.71 | 2.96 | 2.94 | 2.81 | -0.11 | -0.12 | 0.00 | 1.257 | 1.154 | 128.70 | 22.6 |
| 11.1 | 0.10 | 0.20 | 0.40 | -0.03 | -0.10 | -0.65 | 2.88 | 2.79 | 2.90 | -0.09 | -0.14 | -0.12 | 1.245 | 1.147 | 129.04 | 22.4 |
| 11.2 | -0.01 | 0.24 | 0.30 | -0.03 | -0.06 | -0.54 | 2.89 | 2.66 | 2.84 | -0.02 | -0.15 | -0.10 | 1.221 | 1.145 | 130.03 | 22.3 |
| 11.3 | -0.06 | 0.25 | 0.23 | -0.09 | 0.01 | -0.54 | 2.63 | 2.59 | 2.72 | -0.03 | -0.15 | -0.04 | 1.181 | 1.120 | 128.25 | 22.0 |
| 11.4 | 0.16 | 0.26 | 0.29 | -0.08 | 0.08 | -0.57 | 2.45 | 2.48 | 2.54 | -0.08 | -0.15 | -0.07 | 1.170 | 1.064 | 122.92 | 20.5 |
| 11.5 | 0.42 | 0.34 | 0.39 | -0.05 | 0.17 | -0.57 | 2.54 | 2.34 | 2.47 | -0.08 | -0.05 | -0.09 | 1.196 | 1.024 | 119.35 | 19.2 |
| 11.6 | 0.41 | 0.45 | 0.43 | -0.02 | 0.10 | -0.58 | 2.79 | 2.30 | 2.44 | -0.07 | 0.06 | -0.11 | 1.219 | 1.028 | 120.88 | 19.2 |
| 11.7 | 0.21 | 0.55 | 0.49 | -0.02 | 0.05 | -0.60 | 2.82 | 2.29 | 2.33 | -0.02 | 0.03 | -0.19 | 1.211 | 1.024 | 121.45 | 19.3 |
| 11.8 | 0.15 | 0.54 | 0.63 | -0.05 | 0.05 | -0.54 | 2.71 | 2.35 | 2.29 | -0.01 | 0.04 | -0.27 | 1.211 | 1.013 | 121.13 | 18.9 |
| 12.0 | 0.07 | 0.58 | 0.72 | -0.11 | 0.01 | -0.41 | 2.55 | 2.11 | 2.31 | -0.06 | 0.07 | -0.31 | 1.187 | 0.977 | 118.78 | 17.8 |
| 12.5 | 0.26 | 1.13 | 0.99 | -0.07 | 0.01 | -0.12 | 2.27 | 2.48 | 2.60 | -0.07 | 0.07 | -0.19 | 1.298 | 0.943 | 119.49 | 16.3 |
| 13.0 | 0.56 | 0.54 | 0.55 | 0.00 | -0.04 | -0.10 | 2.17 | 2.47 | 2.63 | -0.07 | 0.11 | -0.10 | 1.232 | 0.983 | 129.53 | 17.1 |
| 13.5 | 0.41 | 0.56 | 0.58 | -0.04 | -0.07 | -0.16 | 2.16 | 2.01 | 2.34 | -0.05 | -0.03 | 0.02 | 1.172 | 0.925 | 126.55 | 15.9 |
| 14.0 | 0.61 | 0.74 | 0.65 | 0.02 | 0.01 | -0.22 | 1.98 | 1.93 | 2.05 | -0.14 | 0.02 | -0.11 | 1.176 | 0.846 | 119.98 | 13.8 |
| 14.5 | 0.55 | 0.92 | 0.97 | 0.09 | -0.01 | -0.17 | 2.03 | 1.91 | 2.10 | -0.09 | 0.01 | 0.01 | 1.222 | 0.825 | 121.22 | 13.2 |
| 15.0 | 0.73 | 1.02 | 0.90 | 0.06 | -0.08 | -0.10 | 1.86 | 1.96 | 2.37 | 0.03 | -0.02 | -0.01 | 1.251 | 0.825 | 125.45 | 13.0 |
| 15.5 | 0.75 | 1.01 | 0.77 | 0.02 | 0.00 | -0.11 | 2.05 | 2.00 | 2.31 | 0.08 | -0.04 | 0.01 | 1.250 | 0.848 | 133.24 | 13.6 |
| 16.0 | 0.87 | 1.03 | 0.64 | -0.05 | -0.08 | -0.11 | 2.19 | 2.04 | 2.29 | 0.06 | -0.04 | -0.03 | 1.261 | 0.862 | 139.81 | 14.0 |
| 16.5 | 0.67 | 1.08 | 0.62 | -0.01 | 0.00 | -0.20 | 2.14 | 2.07 | 2.07 | -0.01 | -0.08 | 0.05 | 1.230 | 0.850 | 142.21 | 13.8 |
| 17.0 | 0.74 | 1.02 | 0.73 | 0.07 | 0.03 | -0.13 | 2.37 | 2.33 | 2.31 | -0.11 | 0.00 | -0.01 | 1.286 | 0.908 | 156.43 | 15.0 |
| 17.5 | 0.40 | 0.96 | 0.62 | -0.03 | 0.01 | -0.04 | 2.44 | 2.53 | 2.35 | 0.04 | -0.03 | -0.07 | 1.262 | 0.966 | 171.37 | 16.7 |
| 18.0 | 0.36 | 0.53 | 0.54 | 0.01 | -0.06 | -0.12 | 2.11 | 2.29 | 2.33 | -0.08 | 0.01 | -0.02 | 1.176 | 0.953 | 173.87 | 16.7 |
| 18.5 | 0.15 | 0.62 | 0.47 | 0.04 | 0.04 | -0.21 | 2.24 | 2.42 | 2.33 | -0.06 | -0.06 | -0.04 | 1.179 | 0.988 | 185.25 | 17.8 |
| 19.0 | 0.02 | 0.27 | 0.05 | -0.02 | -0.03 | -0.10 | 2.10 | 2.20 | 2.30 | -0.01 | -0.03 | -0.15 | 1.076 | 1.022 | 196.88 | 19.7 |
| 19.5 | 0.01 | 0.35 | 0.11 | 0.05 | -0.01 | -0.18 | 1.95 | 2.24 | 2.14 | -0.01 | 0.01 | -0.05 | 1.066 | 0.989 | 195.45 | 19.0 |
| 20.0 | -0.11 | 0.16 | 0.01 | -0.02 | 0.00 | -0.13 | 1.78 | 2.20 | 2.09 | -0.02 | -0.01 | -0.07 | 1.011 | 1.000 | 202.66 | 20.1 |
| 20.5 | -0.17 | 0.04 | -0.07 | 0.03 | -0.03 | -0.13 | 1.65 | 2.04 | 1.95 | 0.01 | 0.03 | -0.05 | 0.951 | 0.987 | 205.18 | 20.7 |
| 21.0 | -0.10 | 0.00 | -0.20 | -0.02 | 0.04 | -0.07 | 1.57 | 1.90 | 1.91 | 0.01 | -0.05 | -0.08 | 0.920 | 0.974 | 207.32 | 20.7 |
| 21.5 | -0.01 | 0.03 | -0.16 | -0.02 | 0.03 | -0.08 | 1.62 | 1.87 | 1.62 | -0.02 | -0.01 | -0.08 | 0.910 | 0.936 | 203.90 | 19.7 |
| 22.0 | -0.29 | -0.20 | -0.21 | 0.00 | 0.01 | -0.02 | 1.63 | 1.89 | 1.74 | -0.10 | 0.02 | -0.07 | 0.875 | 1.001 | 223.16 | 22.6 |
| 22.5 | -0.28 | -0.29 | -0.26 | 0.08 | 0.06 | -0.11 | 1.40 | 1.65 | 1.67 | -0.02 | 0.00 | -0.04 | 0.814 | 0.967 | 220.63 | 23.1 |
| 23.0 | -0.22 | -0.30 | -0.43 | 0.03 | 0.02 | -0.14 | 1.31 | 1.53 | 1.52 | -0.04 | 0.05 | -0.08 | 0.765 | 0.949 | 221.34 | 24.0 |
| 23.5 | -0.22 | -0.25 | -0.41 | 0.02 | -0.02 | -0.07 | 1.30 | 1.51 | 1.30 | -0.04 | -0.02 | -0.15 | 0.745 | 0.921 | 219.46 | 23.8 |
| 24.0 | -0.27 | -0.24 | -0.36 | 0.03 | 0.00 | -0.06 | 1.23 | 1.45 | 1.29 | 0.00 | 0.01 | -0.13 | 0.730 | 0.906 | 220.36 | 23.7 |

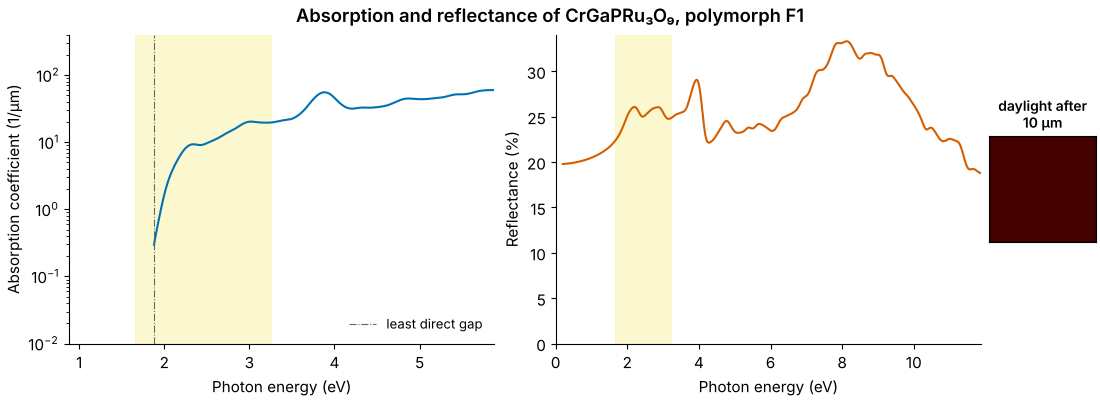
Ordering F1-1 (P-1). The absorption coefficient of the mean permittivity (left), and the reflectance face on as a mean over polarisations, smoothed by 0.05 eV (middle), moved up by 0.88 eV to HSE06's gap. Yellow marks the visible range. The square is the colour of daylight after 10 µm of the crystal, with no loss to reflection.

Daylight that has passed 10 µm of the crystal has the CIELAB coordinates L* 7, a* 43, b* 13, which is dark red. With no shift it has L* 0, a* 0, b* 0, which is black. Daylight and the eye are the CIE's standards, D65 and the observer of 1931.

These are the most prominent peaks of the mean ε₂ between bands below 12 eV, after smoothing by 0.1 eV. The shares are those of the transitions within 0.25 eV of each, by the shells on which they start and end.

| Energy (eV) | ε₂ | Largest shares |
| --- | --- | --- |
| 3.82 | 6.85 | Ru d → Ru d 48%, O p → Ru d 17% and Ru d → O p 12% |
| 7.78 | 7.56 | O p → Ru d 36%, O p → O p 13% and O p → Cr d 10% |

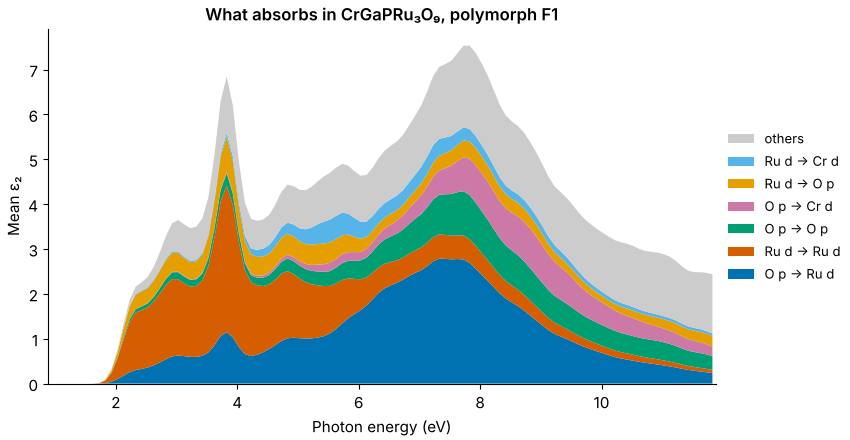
Ordering F1-1 (P-1). The mean ε₂, moved up by 0.88 eV to HSE06's gap, smoothed by 0.1 eV and split by the shells on which its transitions start and end. The shares are those at the coarser mesh's points, by the states' weights in the atoms' spheres.

#### Energy loss and films

A fast electron loses energy in proportion to −Im(1/ε), which peaks at a plasmon, where ε₁ passes through zero. A peak at which ε₁ stays far from zero comes from transitions between bands, and the main plasmon can lie above the range shown. Local fields, which are left out, move such peaks, and transitions above 30 eV count here only by their static part. The curve is highest near the end of its range, and isn't reliable there, since local fields can damp such a rise strongly and the calculated bands are running out.

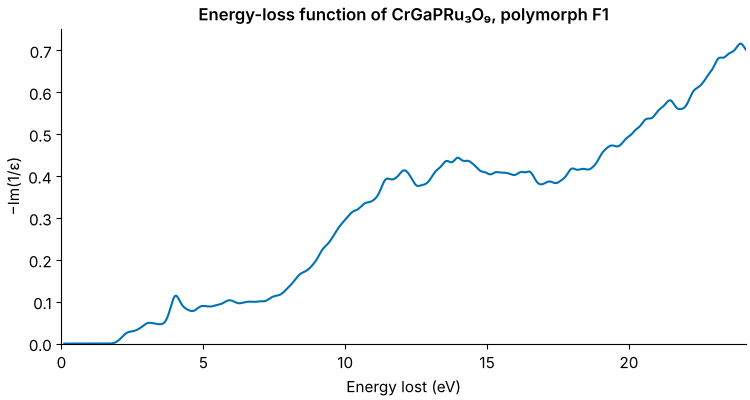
Ordering F1-1 (P-1). The loss function of the mean permittivity, as fast electrons would see it at small angles, moved up by 0.88 eV to HSE06's gap, smoothed by 0.1 eV.

A free-standing film of thickness d passes the share |(1 − r²) e^(iδ) / (1 − r² e^(2iδ))|² of the light, with r = (√ε − 1)/(√ε + 1) and δ = 2π √ε d/λ. The table gives it in %, for the mean permittivity.

| Wavelength (nm) | 50 nm | 200 nm | 1000 nm |
| --- | --- | --- | --- |
| 193 | 2.2 | 0.0 | 0.0 |
| 248 | 7.8 | 0.0 | 0.0 |
| 355 | 21.3 | 0.7 | 0.0 |
| 405 | 21.6 | 1.1 | 0.0 |
| 486 | 27.9 | 6.8 | 0.0 |
| 589 | 30.8 | 29.6 | 0.9 |
| 656 | 37.7 | 56.4 | 54.9 |
| 1064 | 59.7 | 99.9 | 98.0 |
| 1550 | 75.1 | 52.4 | 46.2 |
| 2500 | 88.5 | 46.1 | 90.3 |

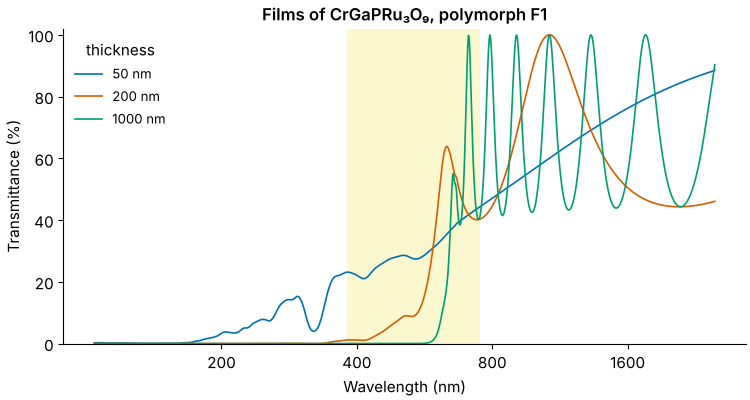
Ordering F1-1 (P-1). The transmittance of free-standing films of fine grains, with their interference fringes, moved up by 0.88 eV to HSE06's gap. Yellow marks the visible range.

#### Refractive index

Under the gap the principal indices are the roots of the tensor's eigenvalues, and the birefringence is the greatest less the least. The lattice's part, which lowers the index in the infrared, is left out.

| Wavelength (nm) | Least | Middle | Greatest | Mean | Birefringence |
| --- | --- | --- | --- | --- | --- |
| 1064 | 2.486 | 2.708 | 2.838 | 2.677 | 0.352 |
| 1550 | 2.450 | 2.662 | 2.793 | 2.635 | 0.343 |
| 2500 | 2.432 | 2.640 | 2.770 | 2.614 | 0.338 |
| 5000 | 2.425 | 2.631 | 2.761 | 2.605 | 0.336 |

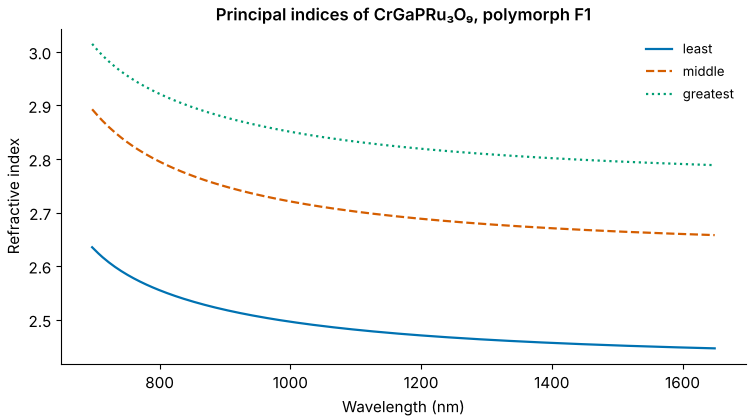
Ordering F1-1 (P-1). The three principal refractive indices where the crystal doesn't absorb by direct transitions, moved up by 0.88 eV to HSE06's gap. The lattice's part is left out.

Up to 1.41 eV the mean permittivity fits Sellmeier's form n² = 4.6544 + 2.1369 λ²/(λ² − 0.17792), with λ in µm, and misses by 4.3e-04 as a root mean square. From it come the group index, n − λ dn/dλ, and the dispersion of the group velocity, λ³/(2πc²) d²n/dλ². The lattice's part, which turns the dispersion negative in the infrared, is left out.

| Wavelength (nm) | Index | Group index | Dispersion (fs²/mm) |
| --- | --- | --- | --- |
| 1064 | 2.681 | 2.858 | 1223 |
| 1550 | 2.639 | 2.709 | 632 |
| 2500 | 2.618 | 2.643 | 339 |

#### As a solar absorber

A film of thickness d with a mirror behind it absorbs the share 1 − exp(−2αd) of each energy in the standard spectrum AM1.5G (ASTM G173, 1000 W/m²), which gives its short-circuit current J. Its dark current is taken as the emission of a perfect absorber with its gap of 1.6653 eV, without spin–orbit coupling, at 300 K: J₀ = 2πq (kT)³ (x² + 2x + 2) exp(−x)/(h³c²) = 1.24e-22 mA/cm², with q the electron's charge and x the gap over kT. So a weak edge lowers the current, and isn't allowed to raise the open-circuit voltage, V = kT ln(J/J₀ + 1)/q. The efficiency is the greatest power on the diode's curve, J × V × the fill factor, over the sunlight's. All the sunlight above the gap would give 23.5 mA/cm² and 29.6%, which is Shockley and Queisser's limit. Defects, reflection and transport are left out.

| Thickness (nm) | J (mA/cm²) | Share of the light above the gap (%) | V (V) | Fill factor | Efficiency (%) |
| --- | --- | --- | --- | --- | --- |
| 50 | 8.89 | 38 | 1.361 | 0.907 | 11.0 |
| 100 | 11.99 | 51 | 1.368 | 0.908 | 14.9 |
| 200 | 14.23 | 60 | 1.373 | 0.908 | 17.7 |
| 500 | 15.92 | 68 | 1.376 | 0.908 | 19.9 |
| 1000 | 16.72 | 71 | 1.377 | 0.908 | 20.9 |
| 2000 | 17.21 | 73 | 1.378 | 0.908 | 21.5 |
| 5000 | 17.44 | 74 | 1.378 | 0.908 | 21.8 |

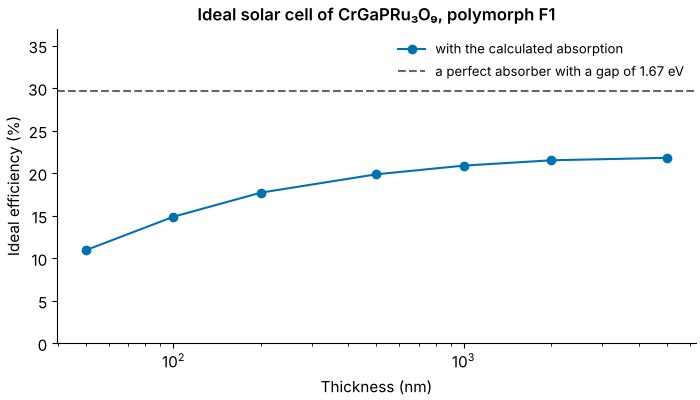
Ordering F1-1 (P-1). An ideal solar cell's efficiency against the film's thickness, with two passes of the light and a perfect absorber's dark current.

#### Error bars

Each value was found again from the coarser mesh's spectrum, and with the gap raised by its own error bar. Its error bar is the root of the sum of the two changes' squares. That covers the sampling of the Brillouin zone alone. The last column has each value with r²SCAN+rVV10+U's own gap. Neither covers excitons, local fields or the lattice's motion.

|  | Finer mesh | Coarser mesh | Gap raised by its error bar | ± | With no shift |
| --- | --- | --- | --- | --- | --- |
| Mean electronic permittivity after the shift | 6.791 | 6.746 | 6.761 | 0.054 | 7.963 |
| Least principal permittivity | 5.867 | 5.862 | 5.843 | 0.024 | 6.792 |
| Greatest principal permittivity | 7.603 | 7.478 | 7.567 | 0.130 | 8.973 |
| Mean index at 1064 nm | 2.6773 | 2.6682 | 2.6695 | 0.0120 | – |
| Birefringence at 1064 nm without local fields | 0.3524 | 0.3295 | 0.3506 | 0.0230 | – |
| Energy at which absorption first reaches 1 per µm (eV) | 1.960 | 1.988 | 1.988 | 0.039 | 1.132 |
| Absorption 0.5 eV above the least direct gap (1/µm) | 9.20 | 9.56 | 9.32 | 0.37 | 5.65 |
| Absorption 1 eV above the least direct gap (1/µm) | 17.37 | 17.75 | 17.56 | 0.43 | 11.79 |
| Ideal solar efficiency of a 500 nm film (%) | 19.88 | 19.19 | 19.45 | 0.81 | 20.07 |
| Ideal solar efficiency of a 2 µm film (%) | 21.52 | 21.04 | 21.06 | 0.67 | 21.57 |
| Solar limit of a perfect absorber with the same gap (%) | 29.62 | 29.62 | 29.07 | 0.55 | 25.75 |
| Reflectance at 589 nm (%) | 25.85 | 26.14 | 25.66 | 0.35 | 26.36 |

The error bar of HSE06's gaps is the 0.0292 eV between its two meshes, and covers the mesh alone.

### Ordering F1-5 (P1)

#### Set-up

The cell has 60 atoms, and these vectors in Å, which fix the axes x, y and z and all fractional coordinates: a₁ = (7.1072, 0.0214, -0.0240); a₂ = (1.8960, 8.5679, -0.0021); a₃ = (2.2170, 3.1115, 9.9316). The ground state is that of r²SCAN+rVV10 in VASP, at 600 eV on a 3×2×2 mesh, with 536 valence electrons. A Hubbard U − J of 2.3 eV on the d shell of Cr and 1.2 eV on the d shell of Ru is added, as calculated in VASP for this composition (for Cr chosen within the range tried to match HSE06's moment; for Ru chosen within the range tried to match half of HSE06's gap), and the structure is kept as it was relaxed, without a U and with the relaxation's own spins. The spins are parallel, as in the relaxation, which need not be the lowest order.

```
       N       E                     dE             d eps       ncg     rms          rms(c)
DAV:   1     0.145241114290E+05    0.14524E+05   -0.27269E+05 11048   0.241E+03
DAV:   2     0.194228573245E+04   -0.12582E+05   -0.12107E+05 11208   0.124E+03
DAV:   3    -0.600724703926E+03   -0.25430E+04   -0.23563E+04 18464   0.531E+02
DAV:   4    -0.969364977372E+03   -0.36864E+03   -0.34277E+03 21064   0.289E+02
DAV:   5    -0.102987877563E+04   -0.60514E+02   -0.55642E+02 21248   0.877E+01
DAV:   6    -0.104432556019E+04   -0.14447E+02   -0.13320E+02 21160   0.535E+01    0.746E+01
DAV:   7    -0.785767109107E+03    0.25856E+03   -0.89522E+01 18488   0.441E+01    0.619E+01
DAV:   8    -0.742216694856E+03    0.43550E+02   -0.68467E+01 19504   0.362E+01    0.451E+01
DAV:   9    -0.722119760100E+03    0.20097E+02   -0.93305E+01 19720   0.444E+01    0.294E+01
DAV:  10    -0.724931234836E+03   -0.28115E+01   -0.15801E+01 20896   0.176E+01    0.278E+01
DAV:  11    -0.726381727467E+03   -0.14505E+01   -0.41899E+00 20432   0.963E+00    0.216E+01
DAV:  12    -0.728425255012E+03   -0.20435E+01   -0.79466E+00 20192   0.139E+01    0.131E+01
DAV:  13    -0.729173771109E+03   -0.74852E+00   -0.22458E+00 19800   0.121E+01    0.740E+00
DAV:  14    -0.729369988604E+03   -0.19622E+00   -0.16899E+00 20360   0.112E+01    0.394E+00
DAV:  15    -0.729255784671E+03    0.11420E+00   -0.32028E-01 19456   0.412E+00    0.267E+00
DAV:  16    -0.729188779154E+03    0.67006E-01   -0.25243E-01 19624   0.296E+00    0.193E+00
DAV:  17    -0.729192831123E+03   -0.40520E-02   -0.50848E-02 20392   0.116E+00    0.184E+00
DAV:  18    -0.729190986259E+03    0.18449E-02   -0.13295E-02 20568   0.822E-01    0.178E+00
DAV:  19    -0.729188015982E+03    0.29703E-02   -0.11305E-02 20416   0.627E-01    0.150E+00
DAV:  20    -0.729185792305E+03    0.22237E-02   -0.53379E-02 19560   0.145E+00    0.557E-01
DAV:  21    -0.729183686025E+03    0.21063E-02   -0.11526E-02 18896   0.808E-01    0.551E-01
DAV:  22    -0.729183171752E+03    0.51427E-03   -0.45135E-03 20960   0.312E-01    0.589E-01
DAV:  23    -0.729183168702E+03    0.30507E-05   -0.13808E-03 20512   0.168E-01    0.619E-01
DAV:  24    -0.729183336288E+03   -0.16759E-03   -0.51897E-04 15896   0.109E-01    0.744E-01
DAV:  25    -0.729182592408E+03    0.74388E-03   -0.22932E-03 17840   0.245E-01    0.461E-01
DAV:  26    -0.729182341290E+03    0.25112E-03   -0.68434E-04 19352   0.138E-01    0.395E-01
DAV:  27    -0.729182336618E+03    0.46722E-05   -0.25076E-04 16192   0.647E-02    0.425E-01
DAV:  28    -0.729182285795E+03    0.50823E-04   -0.73969E-05 10232   0.522E-02    0.414E-01
DAV:  29    -0.729182197861E+03    0.87935E-04   -0.48763E-05 10112   0.425E-02    0.371E-01
DAV:  30    -0.729181685949E+03    0.51191E-03   -0.14220E-04 11784   0.680E-02    0.134E-01
DAV:  31    -0.729181634528E+03    0.51421E-04   -0.94779E-05 12088   0.598E-02    0.122E-01
DAV:  32    -0.729181637779E+03   -0.32512E-05   -0.27210E-05  8904   0.410E-02
   1 F= -.72918164E+03 E0= -.72918164E+03  d E =-.167047E-39  mag=    15.9966
```

Its density was then held while many empty bands were found on other meshes. ε₂ is the sum of the squared dipoles of all the vertical transitions at each energy, broadened by Gaussians of 0.1 eV, since tetrahedra need too much memory in so large a cell. This treats electrons and holes as independent, so it has no excitons, no local fields and no transitions that need a phonon. These are the optical run's main settings.

```
ENCUT = 600
NBANDS = 453
ISMEAR = 0
SIGMA = 0.1
ISPIN = 2
LDAU = True
LDAUL = -1 -1 2 -1 2
LDAUU = 0.0 0.0 2.3 0.0 1.2
METAGGA = R2SCAN
LUSE_VDW = True
BPARAM = 11.95
CPARAM = 0.0093
ICHARG = 11
LOPTICS = True
OMEGAMAX = 120
NEDOS = 12001
CSHIFT = 1e-06
```

#### Convergence

On the 1×1×1 mesh VASP's real part begins with the static tensor:

```
  frequency dependent      REAL DIELECTRIC FUNCTION (independent particle, no local field effects) density-density
     E(ev)        X           Y           Z
    0.000000    7.058106    7.224620    8.395792
```

On the 2×2×2 mesh VASP's real part begins with the static tensor:

```
  frequency dependent      REAL DIELECTRIC FUNCTION (independent particle, no local field effects) density-density
     E(ev)        X           Y           Z
    0.000000    7.731392    7.356109    8.239151
```

| Mesh | Distinct points | Bands | Complete to (eV) | Least direct gap (eV) | ε₁(0) along x | Along y | Along z | Mean |
| --- | --- | --- | --- | --- | --- | --- | --- | --- |
| 1×1×1 | 1 | 464 | 22.64 | 1.167 | 7.056 | 7.222 | 8.394 | 7.557 |
| 2×2×2 | 8 | 464 | 22.18 | 0.725 | 7.728 | 7.353 | 8.236 | 7.772 |

A run is complete up to its top band's lowest level, measured from the valence top. VASP rounds the number of bands up to suit its processors, so two meshes can have unlike numbers. The finer mesh is the one used from here on. As a check, the static limit was also summed directly from the dipoles at the mesh's points, as ε = 1 + (8π e²/V) Σ w r²/ΔE, where r² is the squared dipole as a mean over x, y and z, with e² = 14.400 eV Å, V = 604.73 Å³ and w each point's weight with its spins. That gives 7.772, against 7.776 from VASP. Up to 20 eV, where both runs are complete, this sum is 7.299 on the coarser mesh and 7.513 on the finer. The table shows how this sum and the oscillator strengths build up with the transitions' energy.

| Up to (eV) | ε₁(0) so far | Electrons' worth of strength |
| --- | --- | --- |
| 1 | 1.016 | 0.01 |
| 2 | 1.802 | 0.86 |
| 3 | 2.760 | 3.75 |
| 4 | 3.566 | 8.06 |
| 5 | 4.180 | 13.55 |
| 6 | 4.779 | 21.52 |
| 7 | 5.463 | 34.26 |
| 8 | 5.990 | 47.17 |
| 10 | 6.522 | 65.57 |
| 12 | 6.808 | 80.63 |
| 14 | 7.019 | 96.17 |
| 16 | 7.202 | 114.28 |
| 18 | 7.374 | 136.01 |
| 20 | 7.513 | 157.84 |
| 22 | 7.614 | 177.28 |
| 24 | 7.676 | 191.64 |
| 26 | 7.708 | 200.34 |
| 28 | 7.722 | 204.79 |
| 30 | 7.727 | 206.58 |
| all | 7.772 | 249.84 |

A complete set of bands would give about the cell's 536 electrons, so 286 are missing, all in transitions above 22.18 eV. One electron's strength at the energy ΔE adds (4π e² ħ²/mV)/ΔE² = 2.28 eV²/ΔE² to the static permittivity. So the permittivity here is too low, by at most 286 × 2.28/22.18² = 1.33, and by less as far as those transitions lie higher.

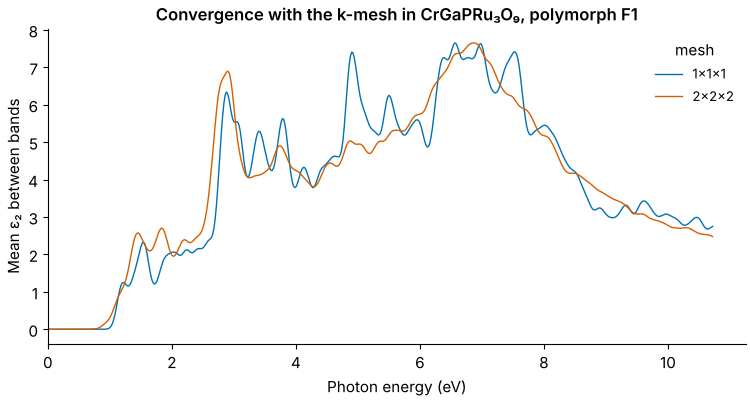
Ordering F1-5 (P1). The mean ε₂ of transitions between bands on each k-mesh, as calculated, with no shift and no further smoothing.

#### The gap

The band edges were sought on the finer mesh and in a further run at the held density, at Γ and at the points where the band edges lay without a U. These are VASP's levels in eV round the gap, where the edges and the least direct gap lie.

```
 spin component 1
 k-point     1 :       0.5000    0.5000    0.5000
  band No.  band energies     occupation
    275       7.8784      1.00000
    276       8.0883      1.00000
    277       8.8134      0.00000
    278       8.9893      0.00000
 spin component 1
 k-point     6 :       0.5000    0.0000    0.5000
  band No.  band energies     occupation
    275       7.8693      1.00000
    276       8.0418      1.00000
    277       8.7892      0.00000
    278       8.9901      0.00000
```

So r²SCAN+rVV10+U has the valence top at (0.5, 0.5, 0.5), spin 1 and the conduction bottom at (0.5, 0, 0.5), spin 1, and its gap is 8.7892 − 8.0883 = 0.701 eV. The least direct gap is 0.725 eV, at (0.5, 0.5, 0.5), spin 1.

A semilocal functional tends to make gaps too narrow, so the levels were calculated again in the hybrid HSE06, with no U. On the mesh first chosen it gave no result, so a second one stands in. It was run at 500 eV on a 2×1×1 mesh, with the points where the band edges lay without a U added at no weight where the mesh lacks them. r²SCAN+U was run first with the same settings and no rVV10, to give the starting orbitals and a gap to compare with.

```
 spin component 1
 k-point     1 :       0.0000    0.0000    0.0000
  band No.  band energies     occupation
    275       7.8476      1.00000
    276       7.8576      1.00000
    277       9.0403      0.00000
    278       9.1054      0.00000
 k-point     2 :       0.5000    0.0000    0.0000
  band No.  band energies     occupation
    275       7.9601      1.00000
    276       7.9940      1.00000
    277       9.0382      0.00000
    278       9.0444      0.00000
 k-point     3 :       0.5000    0.0000    0.3333
  band No.  band energies     occupation
    275       7.8956      1.00000
    276       8.0392      1.00000
    277       8.8423      0.00000
    278       9.0334      0.00000
 spin component 2
 k-point     1 :       0.0000    0.0000    0.0000
  band No.  band energies     occupation
    259       7.8103      1.00000
    260       7.8351      1.00000
    261       9.0135      0.00000
    262       9.0475      0.00000
 k-point     2 :       0.5000    0.0000    0.0000
  band No.  band energies     occupation
    259       7.8005      1.00000
    260       7.8591      1.00000
    261       8.9910      0.00000
    262       9.0054      0.00000
 k-point     3 :       0.5000    0.0000    0.3333
  band No.  band energies     occupation
    259       7.8106      1.00000
    260       7.8408      1.00000
    261       8.8322      0.00000
    262       8.9668      0.00000
```

Its gap is 8.8322 − 8.0392 = 0.793 eV, and its least direct gap among these few points 0.803 eV. The hybrid then took these settings and cycles.

```
ENCUT = 500
NBANDS = 304
ISPIN = 2
GGA = PE
LHFCALC = True
HFSCREEN = 0.20787
PRECFOCK = Fast
```

```
       N       E                     dE             d eps       ncg     rms          rms(c)
DAV:   1    -0.555878829356E+03   -0.55588E+03   -0.94536E+00  6432   0.171E+01    0.364E+00
DAV:   2    -0.556007067744E+03   -0.12824E+00   -0.89903E-01  6048   0.533E+00    0.345E+00
DAV:   3    -0.555992313071E+03    0.14755E-01   -0.20358E-01  6592   0.194E+00    0.308E+00
DAV:   4    -0.555987575164E+03    0.47379E-02   -0.45324E-02  6688   0.887E-01    0.248E+00
DAV:   5    -0.555985795979E+03    0.17792E-02   -0.92628E-03  4144   0.492E-01    0.191E+00
DAV:   6    -0.555984889698E+03    0.90628E-03   -0.37162E-03  3152   0.362E-01    0.145E+00
DAV:   7    -0.555984440751E+03    0.44895E-03   -0.13902E-03  2464   0.358E-01
   1 F= -.55598444E+03 E0= -.55598444E+03  d E =-.145197E-19  mag=    16.0000
```

These are its levels at every point that was run.

```
 spin component 1
 k-point     1 :       0.0000    0.0000    0.0000
  band No.  band energies     occupation
    275       7.1206      1.00000
    276       7.1330      1.00000
    277       9.2532      0.00000
    278       9.3314      0.00000
 k-point     2 :       0.5000    0.0000    0.0000
  band No.  band energies     occupation
    275       7.2426      1.00000
    276       7.2797      1.00000
    277       9.2715      0.00000
    278       9.2835      0.00000
 k-point     3 :       0.5000    0.0000    0.3333
  band No.  band energies     occupation
    275       7.1596      1.00000
    276       7.3251      1.00000
    277       9.0343      0.00000
    278       9.2300      0.00000
 spin component 2
 k-point     1 :       0.0000    0.0000    0.0000
  band No.  band energies     occupation
    259       7.0700      1.00000
    260       7.1026      1.00000
    261       9.2328      0.00000
    262       9.2652      0.00000
 k-point     2 :       0.5000    0.0000    0.0000
  band No.  band energies     occupation
    259       7.0606      1.00000
    260       7.1209      1.00000
    261       9.2161      0.00000
    262       9.2358      0.00000
 k-point     3 :       0.5000    0.0000    0.3333
  band No.  band energies     occupation
    259       7.0617      1.00000
    260       7.0996      1.00000
    261       9.0122      0.00000
    262       9.1520      0.00000
```

The valence top lies at (0.5, 0, 0.333) in spin 1 and the conduction bottom at (0.5, 0, 0.333) in spin 2, so the gap is 9.0122 − 7.3251 = 1.687 eV. Among these points the least direct gap is 1.709 eV, at (0.5, 0, 0.333). At the same settings the hybrid thus changes the gap by +0.894 eV. Those settings, with no rVV10, a lower cutoff and fewer points, take the gap from r²SCAN+rVV10+U's 0.701 to 0.793 eV, which no error bar here covers. Against the gap of the spectrum's own bands, HSE06's lies 1.6871 − 0.7009 = 0.9862 eV higher. Moving all their empty levels up by that puts their least direct gap at 0.725 + 0.986 = 1.71 eV.

HSE06's gap in this composition was used in choosing U, so the two gaps aren't independent.

These are the gaps within each spin, from the levels of those two runs.

| Spin | r²SCAN+U (eV) | HSE06 (eV) | Change |
| --- | --- | --- | --- |
| 1 | 0.803 | 1.709 | +0.906 |
| 2 | 0.973 | 1.891 | +0.918 |

Heavy atoms' orbitals make up part of the band edges, so r²SCAN+U was also run with spinors and spin–orbit coupling, self-consistently on a 2×2×2 mesh with the points where the band edges lay without a U added, and with the spins along z. These are the edges without the coupling, and then with it, where each level holds one electron.

```
 spin component 1
 k-point     8 :       0.5000    0.5000    0.5000
  band No.  band energies     occupation
    273       7.8607      1.00000
    274       8.0177      1.00000
    275       8.8575      0.00000
    276       8.9999      0.00000
 spin component 2
 k-point     6 :       0.5000    0.0000    0.5000
  band No.  band energies     occupation
    261       7.8357      1.00000
    262       7.8571      1.00000
    263       8.8401      0.00000
    264       9.0013      0.00000
```

```
 k-point     8 :       0.5000    0.5000    0.5000
  band No.  band energies     occupation
    533       7.8730      1.00000
    534       7.8772      1.00000
    535       8.0286      1.00000
    536       8.0520      1.00000
    537       8.8587      0.00000
    538       8.8664      0.00000
    539       8.9950      0.00000
    540       9.0016      0.00000
 k-point     6 :       0.5000    0.0000    0.5000
  band No.  band energies     occupation
    533       7.8655      1.00000
    534       7.8780      1.00000
    535       7.9217      1.00000
    536       7.9387      1.00000
    537       8.8453      0.00000
    538       8.8531      0.00000
    539       8.9989      0.00000
    540       9.0065      0.00000
```

The gap goes from 8.8401 − 8.0177 = 0.822 eV to 8.8453 − 8.0520 = 0.793 eV, a change of -0.029 eV. That change isn't used, since the run without the coupling has another gap than the spectrum's. The spectrum below leaves the coupling out.

#### Which transitions are allowed

A transition's oscillator strength along an axis is f = ΔE |r|² / (ħ²/2m), with r the dipole between its two states, read from VASP's file WAVEDER. It is added up over degenerate levels, for one spin. ħ²/2m is 3.810 eV Å². Here and below, physical constants are CODATA's. V1 is the highest filled band and C1 the lowest empty one. Here a transition counts as allowed if f reaches 0.05 along some axis, as forbidden if it stays under 0.001, and as weak in between. These are the lowest at the points of the further run, among those from at most the 11 highest filled bands to at most the 7 lowest empty ones, with r²SCAN+rVV10+U's own energies.

At (0.5, 0.5, 0.5):

| ΔE (eV) | Spin | From | To | r² along x, y, z (Å²) | f along x | f along y | f along z | Kind |
| --- | --- | --- | --- | --- | --- | --- | --- | --- |
| 0.725 | 1 | V1 (Ru d 65% and O p 28%) | C1 (Ru d 77% and O p 18%) | 0.0030, 0.0013, 0.0032 | 0.0006 | 0.0002 | 0.0006 | forbidden |
| 0.901 | 1 | V1 (Ru d 65% and O p 28%) | C2 (Ru d 75% and O p 20%) | 0.0027, 0.0113, 0.0004 | 0.0006 | 0.0027 | 0.0001 | weak |
| 0.919 | 2 | V1 (Ru d 73% and O p 24%) | C1 (Ru d 78% and O p 18%) | 0.0002, 0.0065, 0.0007 | 0.0000 | 0.0016 | 0.0002 | weak |
| 0.935 | 1 | V2 (Ru d 57%, O p 28% and Cr d 12%) | C1 (Ru d 77% and O p 18%) | 0.2013, 0.0004, 0.0004 | 0.0494 | 0.0001 | 0.0001 | weak |
| 0.962 | 2 | V2 (Ru d 84% and O p 14%) | C1 (Ru d 78% and O p 18%) | 0.0110, 0.0076, 0.0018 | 0.0028 | 0.0019 | 0.0005 | weak |
| 0.981 | 1 | V3 (Ru d 78% and O p 17%) | C1 (Ru d 77% and O p 18%) | 0.0000, 0.0023, 0.0000 | 0.0000 | 0.0006 | 0.0000 | forbidden |
| 0.998 | 2 | V3 (Ru d 83% and O p 14%) | C1 (Ru d 78% and O p 18%) | 0.0019, 0.0264, 0.0035 | 0.0005 | 0.0069 | 0.0009 | weak |
| 1.014 | 1 | V4 (Ru d 81% and O p 15%) | C1 (Ru d 77% and O p 18%) | 0.0166, 0.0060, 0.0002 | 0.0044 | 0.0016 | 0.0000 | weak |
| 1.021 | 1 | V5 (Ru d 82% and O p 15%) | C1 (Ru d 77% and O p 18%) | 0.0000, 0.0065, 0.0002 | 0.0000 | 0.0017 | 0.0001 | weak |
| 1.024 | 2 | V1 (Ru d 73% and O p 24%) | C2 (Ru d 76% and O p 20%) | 0.0002, 0.0247, 0.0021 | 0.0001 | 0.0066 | 0.0006 | weak |
| 1.038 | 2 | V4 (Ru d 84% and O p 14%) | C1 (Ru d 78% and O p 18%) | 0.0010, 0.0011, 0.0083 | 0.0003 | 0.0003 | 0.0022 | weak |
| 1.067 | 2 | V2 (Ru d 84% and O p 14%) | C2 (Ru d 76% and O p 20%) | 0.0010, 0.0007, 0.0001 | 0.0003 | 0.0002 | 0.0000 | forbidden |

At (0.5, 0, 0.333):

| ΔE (eV) | Spin | From | To | r² along x, y, z (Å²) | f along x | f along y | f along z | Kind |
| --- | --- | --- | --- | --- | --- | --- | --- | --- |
| 0.796 | 1 | V1 (Ru d 56% and O p 31%) | C1 (Ru d 78% and O p 18%) | 0.0058, 0.0051, 0.0005 | 0.0012 | 0.0011 | 0.0001 | weak |
| 0.941 | 1 | V2 (Ru d 66% and O p 25%) | C1 (Ru d 78% and O p 18%) | 0.1789, 0.0091, 0.0076 | 0.0442 | 0.0022 | 0.0019 | weak |
| 0.985 | 2 | V1 (Ru d 82% and O p 16%) | C1 (Ru d 78% and O p 18%) | 0.0054, 0.0138, 0.0102 | 0.0014 | 0.0036 | 0.0026 | weak |
| 0.988 | 1 | V1 (Ru d 56% and O p 31%) | C2 (Ru d 76% and O p 19%) | 0.0005, 0.0009, 0.0011 | 0.0001 | 0.0002 | 0.0003 | forbidden |
| 1.014 | 1 | V3 (Ru d 81% and O p 15%) | C1 (Ru d 78% and O p 18%) | 0.0051, 0.0017, 0.0004 | 0.0014 | 0.0004 | 0.0001 | weak |
| 1.016 | 2 | V2 (Ru d 86% and O p 12%) | C1 (Ru d 78% and O p 18%) | 0.0016, 0.0020, 0.0030 | 0.0004 | 0.0005 | 0.0008 | forbidden |
| 1.026 | 1 | V4 (Ru d 80% and O p 16%) | C1 (Ru d 78% and O p 18%) | 0.0058, 0.0034, 0.0004 | 0.0015 | 0.0009 | 0.0001 | weak |
| 1.041 | 2 | V3 (Ru d 84% and O p 14%) | C1 (Ru d 78% and O p 18%) | 0.0016, 0.0038, 0.0022 | 0.0004 | 0.0010 | 0.0006 | weak |
| 1.072 | 1 | V5 (Ru d 81% and O p 14%) | C1 (Ru d 78% and O p 18%) | 0.0160, 0.0080, 0.0029 | 0.0045 | 0.0022 | 0.0008 | weak |
| 1.114 | 2 | V4 (Ru d 80% and O p 17%) | C1 (Ru d 78% and O p 18%) | 0.0806, 0.0614, 0.0390 | 0.0236 | 0.0180 | 0.0114 | weak |
| 1.120 | 2 | V1 (Ru d 82% and O p 16%) | C2 (Ru d 76% and O p 20%) | 0.0118, 0.0111, 0.0005 | 0.0035 | 0.0033 | 0.0001 | weak |
| 1.132 | 1 | V2 (Ru d 66% and O p 25%) | C2 (Ru d 76% and O p 19%) | 0.0225, 0.0117, 0.0330 | 0.0067 | 0.0035 | 0.0098 | weak |

At Γ:

| ΔE (eV) | Spin | From | To | r² along x, y, z (Å²) | f along x | f along y | f along z | Kind |
| --- | --- | --- | --- | --- | --- | --- | --- | --- |
| 1.167 | 2 | V1 (Ru d 82% and O p 15%) | C1 (Ru d 75% and O p 22%) | 0.0392, 0.1552, 0.0011 | 0.0120 | 0.0475 | 0.0003 | weak |
| 1.176 | 1 | V1 (Ru d 72% and O p 20%) | C1 (Ru d 74% and O p 23%) | 0.0216, 0.0011, 0.0000 | 0.0067 | 0.0003 | 0.0000 | weak |
| 1.187 | 1 | V2 (Ru d 63%, O p 24% and Cr d 11%) | C1 (Ru d 74% and O p 23%) | 0.1005, 0.0436, 0.0011 | 0.0313 | 0.0136 | 0.0003 | weak |
| 1.191 | 2 | V2 (Ru d 88% and O p 10%) | C1 (Ru d 75% and O p 22%) | 0.0068, 0.0089, 0.0003 | 0.0021 | 0.0028 | 0.0001 | weak |
| 1.200 | 2 | V1 (Ru d 82% and O p 15%) | C2 (Ru d 75% and O p 20%) | 0.0059, 0.0338, 0.0020 | 0.0019 | 0.0106 | 0.0006 | weak |
| 1.200 | 2 | V3 (Ru d 82% and O p 15%) | C1 (Ru d 75% and O p 22%) | 0.0320, 0.0298, 0.0000 | 0.0101 | 0.0094 | 0.0000 | weak |
| 1.225 | 1 | V3 (Ru d 80% and O p 17%) | C1 (Ru d 74% and O p 23%) | 0.0006, 0.0195, 0.0020 | 0.0002 | 0.0063 | 0.0006 | weak |
| 1.225 | 2 | V2 (Ru d 88% and O p 10%) | C2 (Ru d 75% and O p 20%) | 0.0015, 0.0070, 0.0012 | 0.0005 | 0.0022 | 0.0004 | weak |
| 1.234 | 2 | V3 (Ru d 82% and O p 15%) | C2 (Ru d 75% and O p 20%) | 0.0088, 0.0566, 0.0002 | 0.0029 | 0.0183 | 0.0001 | weak |
| 1.237 | 2 | V4 (Ru d 83% and O p 14%) | C1 (Ru d 75% and O p 22%) | 0.0216, 0.0068, 0.0010 | 0.0070 | 0.0022 | 0.0003 | weak |
| 1.239 | 1 | V1 (Ru d 72% and O p 20%) | C2 (Ru d 74% and O p 21%) | 0.0013, 0.0078, 0.0113 | 0.0004 | 0.0026 | 0.0037 | weak |
| 1.239 | 1 | V4 (Ru d 77% and O p 16%) | C1 (Ru d 74% and O p 23%) | 0.0006, 0.0271, 0.0008 | 0.0002 | 0.0088 | 0.0003 | weak |

The lowest transition, at (0.5, 0.5, 0.5), goes from Ru d 65% and O p 28% to Ru d 77% and O p 18%. It is forbidden. The lowest allowed one at the points listed lies 0.378 eV higher, at (0.5, 0.5, 0.5).

#### The spectrum

These are rows of VASP's imaginary part, every 0.1 eV and then every 0.5, on the 2×2×2 mesh, from just under the gap, before any shift.

```
  frequency dependent IMAGINARY DIELECTRIC FUNCTION (independent particle, no local field effects) density-density
     E(ev)      X         Y         Z
    0.500000    0.000020    0.000014    0.000015
    0.600000    0.000787    0.000591    0.000521
    0.700000    0.006046    0.003915    0.002607
    0.800000    0.059317    0.010434    0.004522
    0.900000    0.304560    0.054598    0.023970
    1.000000    0.538609    0.241236    0.142404
    1.100000    0.837777    0.809263    0.490417
    1.200000    1.011001    1.540383    0.679222
    1.300000    1.503392    2.325752    0.973389
    1.400000    2.569878    3.172296    1.571674
    1.500000    2.682692    3.015181    1.770972
    1.600000    2.707670    2.160688    1.539410
    1.700000    3.289152    1.829164    1.472281
    1.800000    4.798188    1.593376    1.567203
    1.900000    4.468038    1.299359    1.739317
    2.000000    2.793582    1.352021    1.774242
    2.100000    2.653846    1.783855    1.927096
    2.200000    2.718517    2.145829    2.302182
    2.300000    2.461179    2.008016    2.481702
    2.400000    2.724665    1.860861    2.820130
    2.500000    2.816177    1.944297    3.357970
    2.600000    3.515314    2.250108    5.267659
    2.700000    4.833717    2.622354    8.916464
    2.800000    5.272864    2.841654   11.775634
    2.900000    5.361862    2.764319   12.471650
    3.000000    4.723030    2.575242   10.616704
    3.100000    3.939503    2.436719    7.675731
    3.200000    3.800847    2.540205    5.987404
    3.300000    3.723949    2.821192    5.611596
    3.400000    3.743988    3.093943    5.496516
    3.500000    3.840853    3.525919    5.248406
    3.600000    3.708209    4.606591    4.840021
    3.700000    3.816560    5.722041    4.989307
    3.800000    4.148741    4.970733    5.294953
    3.900000    4.240710    3.875915    5.123932
    4.000000    3.932109    3.468854    5.322393
    4.100000    3.764413    3.429348    5.147010
    4.200000    3.748450    3.442670    4.544299
    4.300000    3.788820    3.561890    4.052327
    4.400000    4.022248    3.917034    4.259221
    4.500000    4.344470    4.340146    4.523647
    4.600000    4.456725    4.310342    4.477370
    4.700000    4.548674    4.031464    4.623800
    4.800000    4.675363    4.273689    5.553551
    4.900000    4.571445    4.500739    5.996735
    5.000000    4.277279    4.664543    5.848394
    5.100000    4.184404    4.713606    5.592043
    5.200000    4.113032    4.872592    5.151457
    5.300000    4.494239    5.091744    5.283062
    5.400000    4.681266    4.932008    5.495891
    5.500000    4.636055    5.207111    5.690160
    5.600000    4.655270    5.614058    5.671391
    5.700000    4.569906    5.666721    5.666370
    5.800000    4.538747    5.697179    5.950648
    5.900000    4.718288    6.214854    6.103912
    6.000000    4.706989    6.522042    6.029488
    6.100000    4.911104    6.757877    6.121485
    6.200000    5.253694    7.239366    6.696144
    6.300000    5.461611    7.596472    6.932810
    6.400000    5.802966    8.143327    6.649429
    6.500000    6.293162    8.606919    6.645059
    6.600000    6.880187    8.713737    6.516681
    6.700000    7.462329    8.424366    6.444010
    6.800000    7.608209    8.509526    6.703596
    6.900000    7.429367    8.484336    6.955531
    7.000000    7.218072    8.001522    6.998763
    7.100000    6.978976    7.657963    6.815420
    7.200000    6.832941    7.367264    6.494868
    7.300000    6.329095    6.927815    6.346742
    7.400000    5.868598    6.665069    6.292531
    7.500000    5.682314    6.667995    6.209129
    7.600000    5.400503    6.335002    6.251447
    7.700000    5.467004    5.821333    6.320401
    7.800000    5.349404    5.676561    5.974195
    7.900000    5.143704    5.428976    5.374748
    8.000000    4.923620    5.355354    5.233441
    8.100000    4.816623    5.094033    5.285289
    8.200000    4.553506    4.793766    4.839118
    8.300000    4.326003    4.569108    4.193927
    8.400000    4.252175    4.329978    3.945518
    8.500000    4.326023    4.299859    3.860727
    8.600000    4.129848    4.209500    3.896474
    8.700000    3.967060    4.050229    3.820927
    8.800000    3.951468    3.922722    3.574279
    8.900000    3.884799    3.766456    3.411608
    9.000000    3.832200    3.684974    3.274032
    9.100000    3.762919    3.662043    3.060090
    9.200000    3.625699    3.677825    2.966404
    9.300000    3.514358    3.587702    2.907941
    9.400000    3.323774    3.303226    2.871597
    9.500000    3.202114    3.209169    2.839749
    9.600000    3.172642    3.255285    2.802001
    9.700000    3.074171    3.157931    2.682180
    9.800000    3.048291    3.044494    2.669000
    9.900000    3.093065    2.885323    2.607519
   10.000000    2.959051    2.735554    2.617289
   10.100000    2.835667    2.657696    2.630921
   10.200000    2.852438    2.644291    2.599843
   10.300000    2.859461    2.641133    2.650175
   10.400000    2.735116    2.558448    2.660465
   10.500000    2.642358    2.543929    2.497256
   10.600000    2.657572    2.464171    2.474410
   10.700000    2.663239    2.316645    2.490825
   11.000000    2.406305    2.356894    2.620638
   11.500000    2.281840    2.347191    2.272945
   12.000000    2.416614    2.544932    2.186060
   12.500000    2.000000    2.237481    2.089487
   13.000000    2.183542    2.118981    1.996237
   13.500000    2.115741    2.170286    2.055648
   14.000000    1.971599    2.386141    2.115787
   14.500000    1.916961    2.211681    2.183574
   15.000000    2.075309    2.221813    2.250420
   15.500000    2.158563    2.152218    2.227901
   16.000000    2.306759    2.280849    2.221989
   16.500000    2.306933    2.366131    2.344990
   17.000000    2.464346    2.353936    2.294577
   17.500000    2.333783    2.217943    2.117537
   18.000000    2.230474    2.283695    2.132517
   18.500000    2.102718    2.151729    1.978708
   19.000000    2.159625    2.032289    1.974945
   19.500000    2.068423    1.949434    1.881775
   20.000000    1.870698    1.888658    1.753105
   20.500000    1.788295    1.736270    1.734224
   21.000000    1.834456    1.569647    1.640059
   21.500000    1.594986    1.575816    1.459612
   22.000000    1.470815    1.424962    1.394347
```

Every transition under 30 eV was moved up by the 0.986 eV that brings the gap to HSE06's, with its dipole kept, and ε₁ was found again. That takes the mean static permittivity from 7.77 to 6.53, with principal values from 5.68 to 7.37.

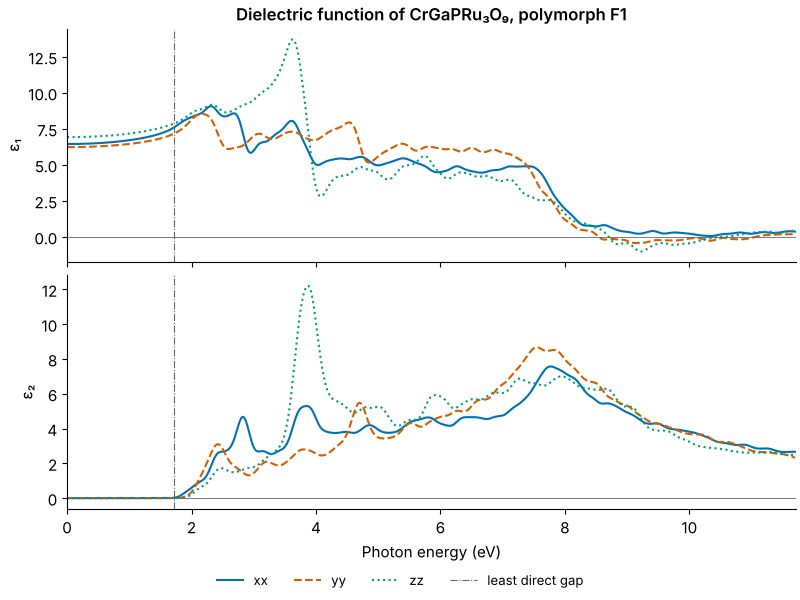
Ordering F1-5 (P1). The real (top) and imaginary (bottom) diagonal parts of the dielectric tensor from independent transitions in r²SCAN+rVV10+U, moved up by 0.99 eV to HSE06's gap, smoothed by 0.05 eV.

The table gives the tensor that results, in the axes above, each value as a mean over 0.02 eV. The complex index is n + ik = √ε, the absorption coefficient is α = 4πk/λ, and the reflectance face on is |(√ε − 1)/(√ε + 1)|². In the table n, k and α are those of the mean of the tensor's diagonal, and R is the mean over its three principal polarisations.

| Energy (eV) | ε₁ xx | ε₁ yy | ε₁ zz | ε₁ xy | ε₁ xz | ε₁ yz | ε₂ xx | ε₂ yy | ε₂ zz | ε₂ xy | ε₂ xz | ε₂ yz | n | k | α (1/µm) | R (%) |
| --- | --- | --- | --- | --- | --- | --- | --- | --- | --- | --- | --- | --- | --- | --- | --- | --- |
| 0.0 | 6.44 | 6.23 | 6.92 | 0.24 | -0.60 | 0.43 | 0.00 | 0.00 | 0.00 | 0.00 | 0.00 | 0.00 | 2.556 | 0.000 | 0.00 | 19.1 |
| 0.5 | 6.50 | 6.28 | 6.98 | 0.24 | -0.61 | 0.43 | 0.00 | 0.00 | 0.00 | 0.00 | 0.00 | 0.00 | 2.567 | 0.000 | 0.00 | 19.2 |
| 0.8 | 6.61 | 6.36 | 7.07 | 0.25 | -0.62 | 0.43 | 0.00 | 0.00 | 0.00 | 0.00 | 0.00 | 0.00 | 2.585 | 0.000 | 0.00 | 19.5 |
| 0.9 | 6.65 | 6.40 | 7.12 | 0.25 | -0.63 | 0.44 | 0.00 | 0.00 | 0.00 | 0.00 | 0.00 | 0.00 | 2.593 | 0.000 | 0.00 | 19.6 |
| 1.0 | 6.71 | 6.45 | 7.17 | 0.25 | -0.64 | 0.44 | 0.00 | 0.00 | 0.00 | 0.00 | 0.00 | 0.00 | 2.603 | 0.000 | 0.00 | 19.7 |
| 1.1 | 6.77 | 6.50 | 7.23 | 0.26 | -0.65 | 0.44 | 0.00 | 0.00 | 0.00 | 0.00 | 0.00 | 0.00 | 2.614 | 0.000 | 0.00 | 19.9 |
| 1.2 | 6.85 | 6.56 | 7.29 | 0.27 | -0.66 | 0.44 | 0.00 | 0.00 | 0.00 | 0.00 | 0.00 | 0.00 | 2.627 | 0.000 | 0.00 | 20.0 |
| 1.3 | 6.93 | 6.64 | 7.37 | 0.27 | -0.67 | 0.44 | 0.00 | 0.00 | 0.00 | 0.00 | 0.00 | 0.00 | 2.642 | 0.000 | 0.00 | 20.2 |
| 1.4 | 7.04 | 6.72 | 7.46 | 0.28 | -0.69 | 0.44 | 0.00 | 0.00 | 0.00 | 0.00 | 0.00 | 0.00 | 2.660 | 0.000 | 0.00 | 20.5 |
| 1.5 | 7.16 | 6.83 | 7.56 | 0.30 | -0.71 | 0.44 | 0.00 | 0.00 | 0.00 | 0.00 | 0.00 | 0.00 | 2.681 | 0.000 | 0.00 | 20.8 |
| 1.6 | 7.32 | 6.96 | 7.69 | 0.31 | -0.73 | 0.44 | 0.00 | 0.00 | 0.00 | 0.00 | 0.00 | 0.00 | 2.706 | 0.000 | 0.00 | 21.1 |
| 1.7 | 7.53 | 7.12 | 7.83 | 0.34 | -0.76 | 0.43 | 0.00 | 0.00 | 0.00 | 0.00 | 0.00 | 0.00 | 2.737 | 0.000 | 0.00 | 21.5 |
| 1.8 | 7.85 | 7.34 | 8.02 | 0.38 | -0.79 | 0.41 | 0.08 | 0.01 | 0.01 | 0.01 | 0.01 | 0.00 | 2.781 | 0.006 | 0.11 | 22.1 |
| 1.9 | 8.13 | 7.67 | 8.27 | 0.44 | -0.88 | 0.35 | 0.34 | 0.07 | 0.03 | 0.05 | 0.01 | -0.01 | 2.832 | 0.026 | 0.50 | 22.8 |
| 2.0 | 8.32 | 8.14 | 8.62 | 0.50 | -0.96 | 0.27 | 0.58 | 0.30 | 0.18 | 0.12 | -0.10 | -0.12 | 2.892 | 0.061 | 1.24 | 23.6 |
| 2.1 | 8.47 | 8.51 | 8.82 | 0.54 | -0.92 | 0.32 | 0.88 | 0.92 | 0.54 | 0.25 | -0.17 | -0.29 | 2.935 | 0.133 | 2.83 | 24.2 |
| 2.2 | 8.69 | 8.55 | 8.91 | 0.52 | -1.01 | 0.42 | 1.04 | 1.63 | 0.70 | 0.46 | -0.18 | -0.34 | 2.958 | 0.190 | 4.24 | 24.6 |
| 2.3 | 9.19 | 8.35 | 9.21 | 0.29 | -1.03 | 0.42 | 1.67 | 2.47 | 1.06 | 0.70 | -0.46 | -0.45 | 3.000 | 0.288 | 6.72 | 25.4 |
| 2.4 | 8.79 | 7.44 | 9.09 | -0.13 | -0.69 | 0.59 | 2.64 | 3.21 | 1.64 | 0.71 | -0.59 | -0.74 | 2.936 | 0.425 | 10.34 | 25.3 |
| 2.5 | 8.32 | 6.28 | 8.66 | -0.46 | -0.45 | 1.06 | 2.65 | 2.89 | 1.75 | 0.36 | -0.36 | -0.79 | 2.818 | 0.431 | 10.93 | 23.9 |
| 2.6 | 8.40 | 6.06 | 8.62 | -0.33 | -0.46 | 1.38 | 2.76 | 2.10 | 1.52 | -0.11 | -0.04 | -0.50 | 2.799 | 0.379 | 10.00 | 23.1 |
| 2.7 | 8.72 | 6.20 | 8.86 | -0.04 | -0.74 | 1.45 | 3.44 | 1.80 | 1.47 | -0.14 | 0.20 | -0.24 | 2.843 | 0.393 | 10.76 | 23.6 |
| 2.8 | 7.78 | 6.25 | 9.10 | 0.03 | -1.13 | 1.49 | 4.88 | 1.54 | 1.59 | -0.14 | 0.04 | -0.11 | 2.817 | 0.474 | 13.46 | 23.8 |
| 2.9 | 5.77 | 6.57 | 9.25 | 0.22 | -1.05 | 1.61 | 4.25 | 1.27 | 1.75 | -0.14 | -0.27 | 0.06 | 2.720 | 0.445 | 13.09 | 22.7 |
| 3.0 | 5.94 | 7.05 | 9.48 | 0.26 | -0.90 | 1.62 | 2.72 | 1.39 | 1.77 | 0.08 | -0.17 | 0.32 | 2.760 | 0.355 | 10.80 | 22.3 |
| 3.1 | 6.59 | 7.22 | 9.93 | 0.16 | -0.96 | 1.51 | 2.70 | 1.85 | 1.98 | 0.13 | -0.02 | 0.45 | 2.839 | 0.383 | 12.04 | 23.4 |
| 3.2 | 6.54 | 6.92 | 10.21 | 0.13 | -1.18 | 1.47 | 2.66 | 2.16 | 2.35 | 0.20 | 0.14 | 0.53 | 2.840 | 0.420 | 13.63 | 23.5 |
| 3.3 | 6.97 | 6.75 | 10.60 | 0.00 | -1.49 | 1.40 | 2.48 | 1.97 | 2.52 | 0.25 | 0.23 | 0.47 | 2.876 | 0.404 | 13.52 | 23.8 |
| 3.4 | 7.24 | 6.92 | 11.25 | -0.20 | -2.07 | 1.72 | 2.73 | 1.85 | 2.86 | 0.31 | 0.20 | 0.32 | 2.941 | 0.421 | 14.52 | 24.5 |
| 3.5 | 7.64 | 7.22 | 12.46 | -0.61 | -2.77 | 2.25 | 2.86 | 1.99 | 3.50 | 0.10 | -0.10 | 0.63 | 3.052 | 0.456 | 16.17 | 25.5 |
| 3.6 | 8.19 | 7.32 | 13.89 | -0.66 | -3.69 | 2.64 | 3.68 | 2.30 | 5.68 | -0.52 | -1.22 | 1.35 | 3.189 | 0.609 | 22.24 | 26.9 |
| 3.7 | 7.67 | 7.26 | 13.36 | -0.31 | -3.35 | 2.51 | 5.00 | 2.68 | 9.49 | -0.90 | -3.16 | 2.52 | 3.199 | 0.895 | 33.55 | 28.0 |
| 3.8 | 6.59 | 6.91 | 10.13 | 0.06 | -1.87 | 1.58 | 5.27 | 2.82 | 11.92 | -1.07 | -4.27 | 3.37 | 3.016 | 1.106 | 42.59 | 28.1 |
| 3.9 | 5.74 | 6.75 | 6.42 | 0.59 | -0.03 | 0.31 | 5.36 | 2.76 | 12.50 | -1.28 | -4.65 | 3.80 | 2.795 | 1.230 | 48.61 | 28.7 |
| 4.0 | 4.87 | 6.68 | 3.00 | 1.36 | 1.67 | -1.08 | 4.55 | 2.54 | 10.09 | -0.83 | -3.34 | 3.00 | 2.486 | 1.152 | 46.70 | 28.5 |
| 4.1 | 5.12 | 6.96 | 2.72 | 1.43 | 1.69 | -1.24 | 3.89 | 2.42 | 7.34 | -0.08 | -2.05 | 1.98 | 2.413 | 0.943 | 39.18 | 26.7 |
| 4.2 | 5.30 | 7.27 | 3.52 | 1.11 | 1.50 | -1.10 | 3.78 | 2.56 | 5.89 | 0.40 | -1.34 | 1.46 | 2.460 | 0.829 | 35.28 | 25.1 |
| 4.3 | 5.39 | 7.48 | 4.13 | 0.68 | 1.18 | -1.01 | 3.73 | 2.87 | 5.64 | 0.56 | -0.88 | 1.12 | 2.515 | 0.811 | 35.36 | 24.5 |
| 4.4 | 5.47 | 7.60 | 4.24 | 0.29 | 0.77 | -0.73 | 3.77 | 3.14 | 5.46 | 0.37 | -0.75 | 0.92 | 2.536 | 0.813 | 36.26 | 24.2 |
| 4.5 | 5.38 | 7.97 | 4.26 | 0.38 | 0.69 | -0.78 | 3.83 | 3.63 | 5.19 | -0.06 | -0.95 | 1.05 | 2.559 | 0.824 | 37.56 | 24.4 |
| 4.6 | 5.42 | 7.90 | 4.57 | 0.85 | 0.95 | -0.99 | 3.71 | 4.79 | 4.84 | 0.09 | -0.88 | 0.68 | 2.588 | 0.860 | 40.07 | 24.8 |
| 4.7 | 5.58 | 6.48 | 4.89 | 0.67 | 1.00 | -0.67 | 3.85 | 5.74 | 5.02 | 0.65 | -0.49 | 0.30 | 2.560 | 0.951 | 45.31 | 24.9 |
| 4.8 | 5.48 | 5.09 | 4.73 | 0.17 | 0.78 | -0.30 | 4.17 | 4.80 | 5.30 | 0.55 | -0.26 | 0.39 | 2.457 | 0.968 | 47.09 | 24.0 |
| 4.9 | 5.09 | 5.20 | 4.59 | 0.12 | 0.66 | -0.21 | 4.21 | 3.79 | 5.11 | 0.22 | -0.17 | 0.59 | 2.405 | 0.909 | 45.13 | 22.8 |
| 5.0 | 4.93 | 5.60 | 4.49 | 0.31 | 0.44 | -0.29 | 3.91 | 3.45 | 5.34 | 0.14 | -0.07 | 0.80 | 2.405 | 0.880 | 44.60 | 22.5 |
| 5.1 | 5.07 | 5.90 | 4.01 | 0.34 | 0.40 | -0.57 | 3.76 | 3.42 | 5.06 | 0.30 | -0.19 | 0.78 | 2.392 | 0.853 | 44.10 | 22.4 |
| 5.2 | 5.19 | 6.11 | 3.97 | 0.13 | 0.40 | -0.68 | 3.75 | 3.46 | 4.48 | 0.29 | -0.03 | 0.53 | 2.398 | 0.813 | 42.82 | 21.9 |
| 5.3 | 5.36 | 6.38 | 4.48 | 0.17 | 0.25 | -0.61 | 3.81 | 3.60 | 4.06 | 0.06 | 0.05 | 0.34 | 2.452 | 0.780 | 41.88 | 21.9 |
| 5.4 | 5.48 | 6.51 | 4.95 | 0.34 | 0.14 | -0.49 | 4.06 | 3.99 | 4.31 | 0.13 | 0.18 | 0.21 | 2.514 | 0.819 | 44.85 | 22.9 |
| 5.5 | 5.35 | 6.26 | 4.96 | 0.24 | -0.20 | -0.32 | 4.37 | 4.35 | 4.52 | 0.24 | 0.22 | 0.19 | 2.510 | 0.880 | 49.03 | 23.4 |
| 5.6 | 5.15 | 5.91 | 5.09 | 0.12 | -0.46 | -0.21 | 4.46 | 4.24 | 4.46 | 0.17 | 0.06 | 0.26 | 2.483 | 0.884 | 50.17 | 23.2 |
| 5.7 | 5.02 | 6.12 | 5.61 | 0.09 | -0.67 | -0.18 | 4.55 | 4.04 | 4.72 | 0.01 | -0.26 | 0.32 | 2.522 | 0.880 | 50.82 | 23.5 |
| 5.8 | 4.79 | 6.31 | 5.59 | 0.16 | -0.53 | -0.17 | 4.68 | 4.34 | 5.67 | -0.12 | -0.66 | 0.41 | 2.547 | 0.961 | 56.48 | 24.6 |
| 5.9 | 4.47 | 6.19 | 4.81 | 0.30 | -0.30 | -0.22 | 4.52 | 4.53 | 5.96 | -0.23 | -0.73 | 0.43 | 2.484 | 1.006 | 60.18 | 24.6 |
| 6.0 | 4.50 | 6.15 | 4.39 | 0.53 | -0.17 | -0.23 | 4.27 | 4.70 | 5.88 | -0.23 | -0.83 | 0.48 | 2.456 | 1.007 | 61.27 | 24.4 |
| 6.1 | 4.57 | 6.05 | 3.97 | 0.68 | 0.11 | -0.34 | 4.18 | 4.71 | 5.57 | -0.06 | -0.76 | 0.48 | 2.419 | 0.996 | 61.57 | 24.0 |
| 6.2 | 4.84 | 6.14 | 4.18 | 0.64 | 0.18 | -0.34 | 4.14 | 4.93 | 5.08 | 0.10 | -0.51 | 0.44 | 2.446 | 0.964 | 60.58 | 23.8 |
| 6.3 | 4.92 | 5.88 | 4.52 | 0.59 | 0.03 | -0.48 | 4.55 | 5.06 | 5.31 | 0.07 | -0.38 | 0.55 | 2.474 | 1.005 | 64.18 | 24.5 |
| 6.4 | 4.65 | 6.01 | 4.44 | 0.69 | -0.13 | -0.75 | 4.66 | 4.91 | 5.51 | 0.08 | -0.39 | 0.23 | 2.465 | 1.020 | 66.19 | 24.7 |
| 6.5 | 4.57 | 6.24 | 4.31 | 0.77 | -0.22 | -0.47 | 4.66 | 5.29 | 5.72 | 0.18 | -0.57 | -0.11 | 2.479 | 1.054 | 69.42 | 25.1 |
| 6.6 | 4.47 | 6.00 | 4.14 | 0.78 | -0.11 | -0.21 | 4.64 | 5.66 | 5.65 | 0.35 | -0.65 | 0.01 | 2.457 | 1.082 | 72.36 | 25.1 |
| 6.7 | 4.44 | 5.82 | 4.24 | 0.61 | -0.10 | -0.22 | 4.55 | 5.65 | 5.69 | 0.48 | -0.72 | 0.14 | 2.450 | 1.081 | 73.40 | 25.0 |
| 6.8 | 4.62 | 6.03 | 4.20 | 0.42 | 0.04 | -0.31 | 4.56 | 5.75 | 6.00 | 0.38 | -0.74 | 0.04 | 2.481 | 1.096 | 75.52 | 25.5 |
| 6.9 | 4.62 | 6.05 | 3.91 | 0.42 | 0.03 | -0.08 | 4.71 | 6.27 | 6.09 | 0.07 | -0.69 | -0.07 | 2.484 | 1.145 | 80.06 | 26.2 |
| 7.0 | 4.72 | 5.81 | 3.84 | 0.86 | 0.06 | 0.07 | 4.71 | 6.53 | 6.02 | -0.07 | -0.76 | 0.11 | 2.477 | 1.161 | 82.38 | 26.3 |
| 7.1 | 4.92 | 5.79 | 4.03 | 1.16 | 0.13 | 0.04 | 4.98 | 6.84 | 6.19 | 0.30 | -0.81 | 0.36 | 2.518 | 1.192 | 85.81 | 27.0 |
| 7.2 | 4.86 | 5.55 | 3.81 | 1.08 | 0.30 | -0.26 | 5.28 | 7.31 | 6.79 | 0.52 | -0.79 | 0.42 | 2.525 | 1.279 | 93.32 | 28.2 |
| 7.3 | 4.90 | 5.33 | 3.13 | 1.20 | 0.31 | -0.37 | 5.50 | 7.66 | 6.90 | 0.70 | -0.70 | 0.13 | 2.499 | 1.338 | 99.01 | 28.9 |
| 7.4 | 4.89 | 4.93 | 2.85 | 1.12 | 0.41 | -0.16 | 5.85 | 8.22 | 6.63 | 1.03 | -0.72 | -0.03 | 2.481 | 1.390 | 104.28 | 29.4 |
| 7.5 | 4.89 | 4.23 | 2.71 | 1.00 | 0.56 | 0.05 | 6.37 | 8.67 | 6.63 | 1.32 | -0.53 | 0.09 | 2.467 | 1.464 | 111.31 | 30.3 |
| 7.6 | 4.53 | 3.31 | 2.50 | 0.56 | 0.43 | -0.03 | 6.97 | 8.64 | 6.49 | 1.51 | -0.30 | 0.26 | 2.406 | 1.531 | 117.91 | 30.8 |
| 7.7 | 3.90 | 2.93 | 2.57 | 0.36 | 0.28 | -0.06 | 7.53 | 8.40 | 6.45 | 1.34 | -0.29 | 0.22 | 2.369 | 1.575 | 122.88 | 31.3 |
| 7.8 | 3.01 | 2.48 | 2.51 | 0.31 | 0.18 | -0.05 | 7.58 | 8.54 | 6.76 | 1.34 | -0.32 | 0.23 | 2.318 | 1.645 | 130.04 | 32.1 |
| 7.9 | 2.44 | 1.72 | 2.11 | 0.18 | 0.10 | -0.01 | 7.41 | 8.47 | 7.01 | 1.46 | -0.35 | 0.29 | 2.236 | 1.706 | 136.60 | 32.9 |
| 8.0 | 1.92 | 1.14 | 1.59 | -0.17 | -0.03 | -0.09 | 7.19 | 7.94 | 6.98 | 1.42 | -0.43 | 0.36 | 2.131 | 1.730 | 140.27 | 33.1 |
| 8.1 | 1.58 | 0.94 | 1.19 | -0.24 | -0.11 | -0.18 | 6.99 | 7.65 | 6.77 | 1.13 | -0.69 | 0.35 | 2.060 | 1.733 | 142.24 | 33.1 |
| 8.2 | 1.07 | 0.53 | 0.98 | -0.17 | 0.15 | -0.26 | 6.76 | 7.28 | 6.45 | 1.17 | -0.99 | 0.24 | 1.968 | 1.735 | 144.23 | 33.0 |
| 8.3 | 0.75 | 0.46 | 0.96 | -0.41 | 0.49 | -0.18 | 6.22 | 6.86 | 6.33 | 1.15 | -0.93 | 0.08 | 1.902 | 1.701 | 143.09 | 32.3 |
| 8.4 | 0.81 | 0.44 | 0.79 | -0.46 | 0.65 | 0.03 | 5.86 | 6.66 | 6.30 | 0.94 | -0.79 | 0.08 | 1.869 | 1.678 | 142.89 | 32.0 |
| 8.5 | 0.67 | 0.19 | 0.62 | -0.46 | 0.78 | 0.12 | 5.63 | 6.67 | 6.21 | 0.81 | -0.67 | 0.25 | 1.828 | 1.687 | 145.37 | 32.3 |
| 8.6 | 0.85 | -0.23 | 0.49 | -0.32 | 0.89 | 0.10 | 5.38 | 6.23 | 6.23 | 0.70 | -0.43 | 0.37 | 1.779 | 1.672 | 145.76 | 32.3 |
| 8.7 | 0.75 | -0.15 | 0.04 | -0.26 | 0.75 | 0.03 | 5.48 | 5.78 | 6.32 | 0.79 | -0.20 | 0.49 | 1.743 | 1.681 | 148.25 | 32.5 |
| 8.8 | 0.54 | -0.15 | -0.52 | -0.30 | 0.66 | -0.06 | 5.33 | 5.65 | 5.88 | 0.81 | -0.20 | 0.49 | 1.670 | 1.684 | 150.17 | 32.8 |
| 8.9 | 0.39 | -0.20 | -0.50 | -0.28 | 0.64 | -0.08 | 5.12 | 5.40 | 5.33 | 0.83 | -0.14 | 0.56 | 1.609 | 1.641 | 148.01 | 32.1 |
| 9.0 | 0.35 | -0.25 | -0.38 | -0.33 | 0.62 | -0.20 | 4.91 | 5.35 | 5.24 | 0.97 | -0.07 | 0.61 | 1.594 | 1.622 | 147.94 | 31.6 |
| 9.1 | 0.27 | -0.46 | -0.69 | -0.55 | 0.56 | -0.32 | 4.78 | 5.03 | 5.26 | 1.00 | 0.05 | 0.59 | 1.539 | 1.632 | 150.54 | 32.1 |
| 9.2 | 0.19 | -0.39 | -1.08 | -0.71 | 0.35 | -0.43 | 4.51 | 4.77 | 4.74 | 0.88 | 0.11 | 0.55 | 1.461 | 1.600 | 149.20 | 31.9 |
| 9.3 | 0.30 | -0.42 | -0.91 | -0.81 | 0.23 | -0.48 | 4.29 | 4.52 | 4.13 | 0.72 | -0.06 | 0.44 | 1.412 | 1.529 | 144.11 | 30.7 |
| 9.4 | 0.43 | -0.26 | -0.61 | -0.78 | 0.28 | -0.50 | 4.26 | 4.32 | 3.93 | 0.55 | -0.14 | 0.38 | 1.419 | 1.470 | 140.02 | 29.3 |
| 9.5 | 0.32 | -0.21 | -0.45 | -0.75 | 0.30 | -0.50 | 4.33 | 4.29 | 3.86 | 0.49 | -0.14 | 0.30 | 1.423 | 1.462 | 140.79 | 29.1 |
| 9.6 | 0.20 | -0.26 | -0.41 | -0.71 | 0.28 | -0.47 | 4.10 | 4.18 | 3.90 | 0.36 | -0.17 | 0.28 | 1.398 | 1.452 | 141.29 | 29.0 |
| 9.7 | 0.29 | -0.24 | -0.56 | -0.59 | 0.33 | -0.51 | 3.96 | 4.04 | 3.80 | 0.39 | -0.22 | 0.29 | 1.373 | 1.433 | 140.86 | 28.6 |
| 9.8 | 0.30 | -0.26 | -0.56 | -0.66 | 0.36 | -0.55 | 3.95 | 3.91 | 3.53 | 0.45 | -0.21 | 0.19 | 1.347 | 1.409 | 139.95 | 28.4 |
| 9.9 | 0.26 | -0.19 | -0.47 | -0.71 | 0.41 | -0.54 | 3.89 | 3.75 | 3.40 | 0.35 | -0.21 | 0.16 | 1.332 | 1.381 | 138.58 | 27.9 |
| 10.0 | 0.23 | -0.12 | -0.47 | -0.69 | 0.47 | -0.54 | 3.82 | 3.68 | 3.25 | 0.33 | -0.19 | 0.06 | 1.316 | 1.361 | 137.93 | 27.7 |
| 10.1 | 0.15 | -0.07 | -0.36 | -0.75 | 0.54 | -0.46 | 3.75 | 3.66 | 3.04 | 0.23 | -0.09 | 0.02 | 1.302 | 1.338 | 136.94 | 27.4 |
| 10.2 | 0.09 | -0.12 | -0.23 | -0.61 | 0.49 | -0.41 | 3.62 | 3.67 | 2.96 | 0.12 | 0.05 | 0.00 | 1.291 | 1.323 | 136.81 | 27.0 |
| 10.3 | 0.06 | -0.28 | -0.12 | -0.55 | 0.37 | -0.36 | 3.49 | 3.55 | 2.90 | 0.24 | 0.06 | 0.04 | 1.265 | 1.309 | 136.68 | 26.4 |
| 10.4 | 0.06 | -0.25 | -0.05 | -0.67 | 0.35 | -0.41 | 3.29 | 3.27 | 2.87 | 0.26 | 0.02 | 0.06 | 1.238 | 1.270 | 133.87 | 25.7 |
| 10.5 | 0.18 | -0.07 | 0.00 | -0.73 | 0.35 | -0.41 | 3.19 | 3.21 | 2.84 | 0.14 | 0.05 | 0.02 | 1.248 | 1.234 | 131.29 | 24.9 |
| 10.6 | 0.19 | -0.08 | 0.00 | -0.67 | 0.32 | -0.42 | 3.16 | 3.26 | 2.79 | 0.03 | 0.04 | -0.03 | 1.246 | 1.231 | 132.24 | 24.9 |
| 10.7 | 0.24 | -0.16 | 0.08 | -0.59 | 0.33 | -0.35 | 3.06 | 3.15 | 2.68 | 0.01 | 0.08 | -0.07 | 1.227 | 1.207 | 130.84 | 24.3 |
| 10.8 | 0.32 | -0.18 | 0.14 | -0.58 | 0.26 | -0.33 | 3.05 | 3.03 | 2.66 | 0.03 | 0.10 | -0.04 | 1.227 | 1.188 | 130.01 | 23.7 |
| 10.9 | 0.26 | -0.16 | 0.22 | -0.59 | 0.22 | -0.34 | 3.09 | 2.86 | 2.60 | -0.01 | 0.09 | -0.05 | 1.216 | 1.172 | 129.47 | 23.3 |
| 11.0 | 0.19 | -0.07 | 0.29 | -0.53 | 0.20 | -0.32 | 2.94 | 2.72 | 2.62 | -0.04 | 0.03 | -0.05 | 1.204 | 1.146 | 127.74 | 22.6 |
| 11.1 | 0.29 | 0.05 | 0.31 | -0.56 | 0.27 | -0.32 | 2.84 | 2.66 | 2.63 | 0.02 | 0.03 | -0.07 | 1.211 | 1.118 | 125.83 | 21.9 |
| 11.2 | 0.34 | 0.12 | 0.34 | -0.64 | 0.25 | -0.28 | 2.86 | 2.64 | 2.60 | -0.09 | 0.13 | -0.08 | 1.221 | 1.106 | 125.53 | 21.7 |
| 11.3 | 0.27 | 0.12 | 0.38 | -0.56 | 0.13 | -0.30 | 2.85 | 2.62 | 2.66 | -0.21 | 0.14 | -0.06 | 1.221 | 1.110 | 127.13 | 21.6 |
| 11.4 | 0.26 | 0.16 | 0.27 | -0.47 | 0.09 | -0.31 | 2.71 | 2.55 | 2.64 | -0.23 | 0.05 | -0.13 | 1.199 | 1.099 | 126.94 | 21.4 |
| 11.5 | 0.35 | 0.18 | 0.30 | -0.38 | 0.10 | -0.22 | 2.64 | 2.54 | 2.49 | -0.23 | -0.01 | -0.15 | 1.193 | 1.071 | 124.82 | 20.4 |
| 11.6 | 0.40 | 0.16 | 0.40 | -0.33 | 0.14 | -0.18 | 2.66 | 2.45 | 2.48 | -0.18 | -0.01 | -0.11 | 1.199 | 1.055 | 124.09 | 19.8 |
| 11.7 | 0.35 | 0.22 | 0.44 | -0.32 | 0.11 | -0.16 | 2.66 | 2.29 | 2.49 | -0.13 | 0.00 | -0.08 | 1.192 | 1.041 | 123.44 | 19.4 |
| 12.0 | 0.27 | 0.51 | 0.37 | -0.32 | 0.15 | -0.18 | 2.38 | 2.36 | 2.61 | -0.18 | -0.06 | -0.04 | 1.196 | 1.024 | 124.53 | 18.9 |
| 12.5 | 0.70 | 0.67 | 0.32 | -0.17 | 0.20 | -0.22 | 2.29 | 2.34 | 2.26 | -0.22 | 0.07 | -0.08 | 1.211 | 0.949 | 120.29 | 16.7 |
| 13.0 | 0.47 | 0.57 | 0.58 | -0.09 | 0.08 | -0.17 | 2.39 | 2.54 | 2.19 | -0.28 | 0.07 | -0.10 | 1.219 | 0.973 | 128.20 | 17.0 |
| 13.5 | 0.73 | 0.57 | 0.66 | -0.04 | 0.03 | -0.19 | 2.00 | 2.23 | 2.10 | -0.05 | -0.10 | -0.10 | 1.196 | 0.881 | 120.56 | 14.6 |
| 14.0 | 0.71 | 0.62 | 0.69 | -0.14 | 0.06 | -0.05 | 2.19 | 2.11 | 2.00 | -0.02 | -0.02 | -0.10 | 1.200 | 0.876 | 124.28 | 14.4 |
| 14.5 | 0.68 | 0.83 | 0.90 | 0.01 | 0.10 | -0.10 | 2.11 | 2.17 | 2.07 | -0.10 | -0.11 | -0.01 | 1.238 | 0.855 | 125.63 | 13.8 |
| 15.0 | 0.81 | 0.74 | 0.73 | -0.02 | 0.13 | -0.10 | 1.97 | 2.38 | 2.10 | -0.05 | 0.06 | -0.08 | 1.233 | 0.872 | 132.60 | 14.2 |
| 15.5 | 0.87 | 0.68 | 0.76 | -0.06 | 0.06 | -0.08 | 1.92 | 2.22 | 2.18 | 0.08 | -0.06 | -0.08 | 1.228 | 0.857 | 134.62 | 13.8 |
| 16.0 | 0.94 | 0.61 | 0.74 | 0.02 | 0.09 | -0.11 | 2.08 | 2.22 | 2.25 | -0.04 | 0.03 | -0.10 | 1.241 | 0.880 | 142.69 | 14.4 |
| 16.5 | 1.00 | 0.68 | 0.65 | 0.00 | 0.14 | -0.05 | 2.17 | 2.15 | 2.22 | 0.05 | -0.10 | -0.10 | 1.243 | 0.879 | 146.92 | 14.4 |
| 17.0 | 0.80 | 0.64 | 0.62 | -0.07 | 0.15 | 0.00 | 2.31 | 2.28 | 2.22 | -0.06 | -0.06 | -0.04 | 1.236 | 0.918 | 158.09 | 15.4 |
| 17.5 | 0.85 | 0.53 | 0.48 | -0.08 | 0.20 | -0.02 | 2.33 | 2.36 | 2.33 | 0.03 | -0.04 | -0.02 | 1.233 | 0.949 | 168.24 | 16.4 |
| 18.0 | 0.44 | 0.41 | 0.39 | -0.03 | 0.16 | -0.14 | 2.44 | 2.36 | 2.28 | -0.01 | 0.00 | -0.04 | 1.185 | 0.995 | 181.56 | 17.9 |
| 18.5 | 0.44 | 0.38 | 0.14 | -0.10 | 0.24 | -0.08 | 2.34 | 2.23 | 2.10 | 0.03 | 0.00 | -0.03 | 1.133 | 0.982 | 184.16 | 18.1 |
| 19.0 | 0.41 | 0.16 | 0.17 | 0.00 | 0.12 | -0.02 | 2.25 | 2.29 | 2.13 | -0.03 | 0.08 | -0.10 | 1.115 | 0.998 | 192.12 | 18.6 |
| 19.5 | 0.13 | -0.04 | -0.03 | -0.06 | 0.17 | -0.02 | 2.09 | 2.14 | 1.97 | 0.06 | 0.05 | -0.02 | 1.021 | 1.011 | 199.81 | 20.1 |
| 20.0 | 0.10 | -0.09 | -0.01 | -0.12 | 0.14 | -0.02 | 2.16 | 2.03 | 1.97 | 0.02 | 0.14 | -0.10 | 1.013 | 1.014 | 205.49 | 20.4 |
| 20.5 | -0.11 | -0.22 | -0.14 | -0.04 | 0.09 | 0.02 | 2.07 | 1.95 | 1.87 | 0.03 | 0.14 | -0.05 | 0.951 | 1.031 | 214.26 | 22.0 |
| 21.0 | -0.19 | -0.31 | -0.15 | -0.15 | 0.03 | -0.04 | 1.86 | 1.88 | 1.75 | 0.01 | 0.13 | -0.02 | 0.901 | 1.016 | 216.21 | 22.5 |
| 21.5 | -0.21 | -0.40 | -0.21 | -0.11 | 0.01 | 0.06 | 1.79 | 1.73 | 1.73 | -0.04 | 0.11 | -0.03 | 0.866 | 1.011 | 220.30 | 23.2 |
| 22.0 | -0.25 | -0.40 | -0.35 | -0.05 | 0.03 | -0.02 | 1.84 | 1.57 | 1.63 | -0.04 | 0.10 | -0.03 | 0.830 | 1.012 | 225.72 | 24.3 |
| 22.5 | -0.50 | -0.43 | -0.34 | -0.13 | 0.00 | 0.03 | 1.59 | 1.57 | 1.46 | -0.01 | 0.06 | -0.02 | 0.767 | 1.004 | 229.00 | 25.7 |
| 23.0 | -0.48 | -0.58 | -0.47 | -0.08 | 0.04 | -0.01 | 1.47 | 1.42 | 1.39 | -0.09 | 0.09 | 0.00 | 0.709 | 1.006 | 234.45 | 28.1 |

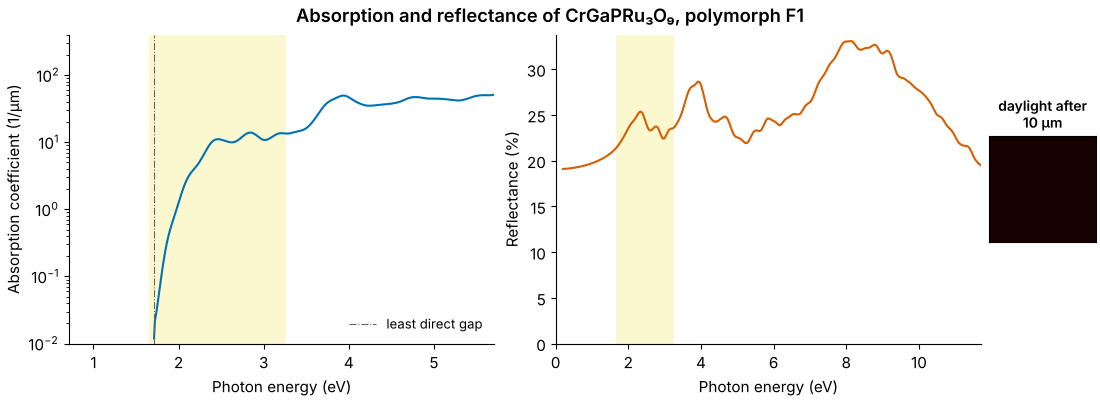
Ordering F1-5 (P1). The absorption coefficient of the mean permittivity (left), and the reflectance face on as a mean over polarisations, smoothed by 0.05 eV (middle), moved up by 0.99 eV to HSE06's gap. Yellow marks the visible range. The square is the colour of daylight after 10 µm of the crystal, with no loss to reflection.

Daylight that has passed 10 µm of the crystal has the CIELAB coordinates L* 1, a* 8, b* 2, which is black. With no shift it has L* 0, a* 0, b* 0, which is black. Daylight and the eye are the CIE's standards, D65 and the observer of 1931.

These are the most prominent peaks of the mean ε₂ between bands below 12 eV, after smoothing by 0.1 eV. The shares are those of the transitions within 0.25 eV of each, by the shells on which they start and end.

| Energy (eV) | ε₂ | Largest shares |
| --- | --- | --- |
| 3.86 | 6.41 | Ru d → Ru d 47%, O p → Ru d 18% and Ru d → O p 11% |
| 7.84 | 7.56 | O p → Ru d 38%, O p → O p 14% and O p → Cr d 10% |

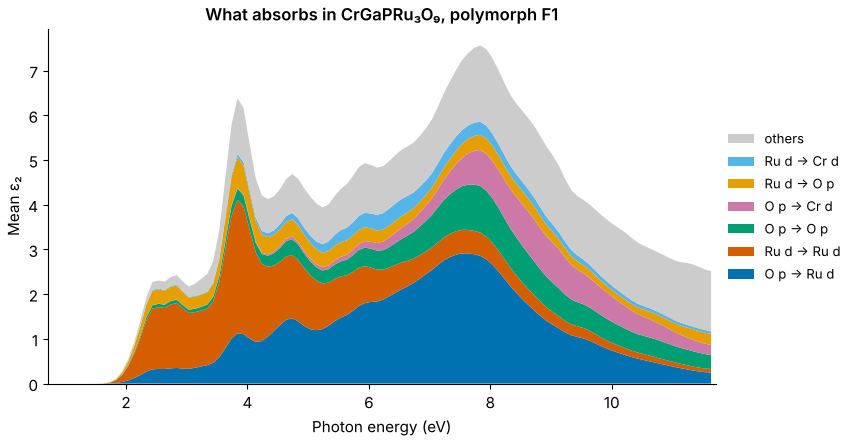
Ordering F1-5 (P1). The mean ε₂, moved up by 0.99 eV to HSE06's gap, smoothed by 0.1 eV and split by the shells on which its transitions start and end. The shares are those at the coarser mesh's points, by the states' weights in the atoms' spheres.

#### Energy loss and films

A fast electron loses energy in proportion to −Im(1/ε), which peaks at a plasmon, where ε₁ passes through zero. A peak at which ε₁ stays far from zero comes from transitions between bands, and the main plasmon can lie above the range shown. Local fields, which are left out, move such peaks, and transitions above 30 eV count here only by their static part. The curve is highest near the end of its range, and isn't reliable there, since local fields can damp such a rise strongly and the calculated bands are running out.

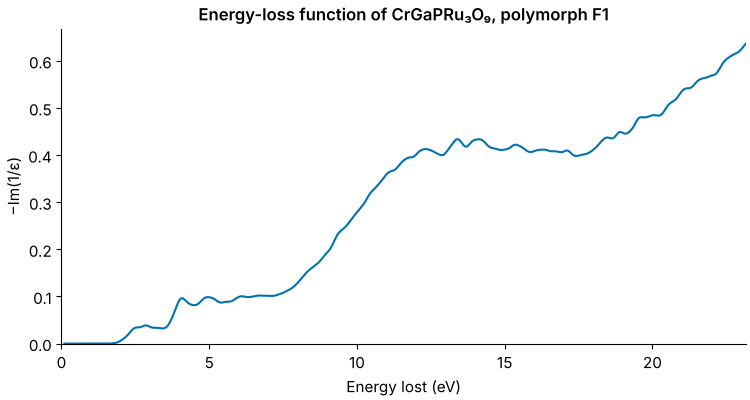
Ordering F1-5 (P1). The loss function of the mean permittivity, as fast electrons would see it at small angles, moved up by 0.99 eV to HSE06's gap, smoothed by 0.1 eV.

A free-standing film of thickness d passes the share |(1 − r²) e^(iδ) / (1 − r² e^(2iδ))|² of the light, with r = (√ε − 1)/(√ε + 1) and δ = 2π √ε d/λ. The table gives it in %, for the mean permittivity.

| Wavelength (nm) | 50 nm | 200 nm | 1000 nm |
| --- | --- | --- | --- |
| 193 | 2.4 | 0.0 | 0.0 |
| 248 | 7.7 | 0.0 | 0.0 |
| 355 | 30.0 | 2.2 | 0.0 |
| 405 | 32.3 | 6.5 | 0.0 |
| 486 | 29.1 | 7.3 | 0.0 |
| 589 | 33.9 | 43.0 | 3.2 |
| 656 | 40.0 | 49.3 | 30.9 |
| 1064 | 62.0 | 99.8 | 94.3 |
| 1550 | 76.8 | 52.5 | 52.3 |
| 2500 | 89.4 | 47.8 | 96.8 |

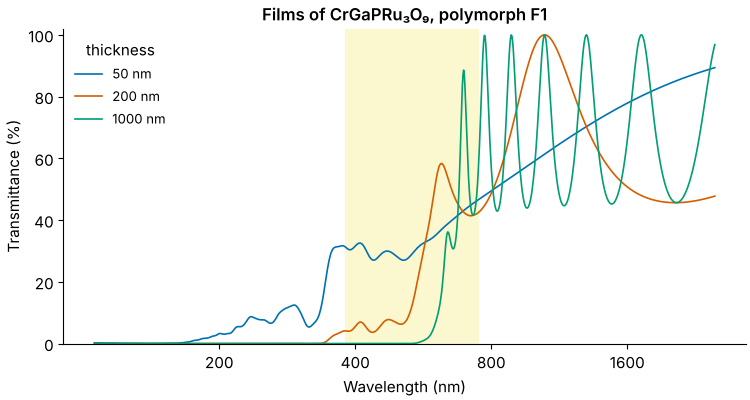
Ordering F1-5 (P1). The transmittance of free-standing films of fine grains, with their interference fringes, moved up by 0.99 eV to HSE06's gap. Yellow marks the visible range.

#### Refractive index

Under the gap the principal indices are the roots of the tensor's eigenvalues, and the birefringence is the greatest less the least. The lattice's part, which lowers the index in the infrared, is left out.

| Wavelength (nm) | Least | Middle | Greatest | Mean | Birefringence |
| --- | --- | --- | --- | --- | --- |
| 1064 | 2.440 | 2.626 | 2.789 | 2.619 | 0.349 |
| 1550 | 2.408 | 2.587 | 2.748 | 2.581 | 0.340 |
| 2500 | 2.392 | 2.569 | 2.727 | 2.563 | 0.336 |
| 5000 | 2.385 | 2.560 | 2.718 | 2.555 | 0.333 |

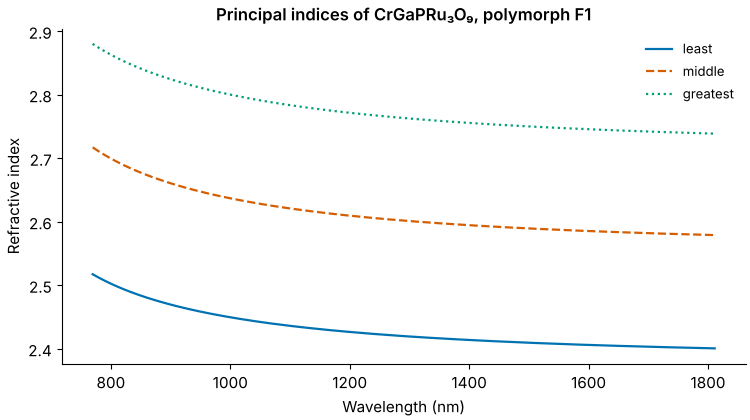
Ordering F1-5 (P1). The three principal refractive indices where the crystal doesn't absorb by direct transitions, moved up by 0.99 eV to HSE06's gap. The lattice's part is left out.

Up to 1.28 eV the mean permittivity fits Sellmeier's form n² = 4.4739 + 2.0571 λ²/(λ² − 0.16312), with λ in µm, and misses by 1.7e-04 as a root mean square. From it come the group index, n − λ dn/dλ, and the dispersion of the group velocity, λ³/(2πc²) d²n/dλ². The lattice's part, which turns the dispersion negative in the infrared, is left out.

| Wavelength (nm) | Index | Group index | Dispersion (fs²/mm) |
| --- | --- | --- | --- |
| 1064 | 2.622 | 2.777 | 1051 |
| 1550 | 2.585 | 2.647 | 558 |
| 2500 | 2.566 | 2.588 | 303 |

#### As a solar absorber

A film of thickness d with a mirror behind it absorbs the share 1 − exp(−2αd) of each energy in the standard spectrum AM1.5G (ASTM G173, 1000 W/m²), which gives its short-circuit current J. Its dark current is taken as the emission of a perfect absorber with its gap of 1.6871 eV, without spin–orbit coupling, at 300 K: J₀ = 2πq (kT)³ (x² + 2x + 2) exp(−x)/(h³c²) = 5.47e-23 mA/cm², with q the electron's charge and x the gap over kT. So a weak edge lowers the current, and isn't allowed to raise the open-circuit voltage, V = kT ln(J/J₀ + 1)/q. The efficiency is the greatest power on the diode's curve, J × V × the fill factor, over the sunlight's. All the sunlight above the gap would give 22.8 mA/cm² and 29.2%, which is Shockley and Queisser's limit. Defects, reflection and transport are left out.

| Thickness (nm) | J (mA/cm²) | Share of the light above the gap (%) | V (V) | Fill factor | Efficiency (%) |
| --- | --- | --- | --- | --- | --- |
| 50 | 7.94 | 35 | 1.379 | 0.908 | 9.9 |
| 100 | 11.18 | 49 | 1.388 | 0.909 | 14.1 |
| 200 | 13.79 | 60 | 1.393 | 0.909 | 17.5 |
| 500 | 16.23 | 71 | 1.397 | 0.909 | 20.6 |
| 1000 | 17.71 | 78 | 1.399 | 0.909 | 22.5 |
| 2000 | 18.95 | 83 | 1.401 | 0.909 | 24.1 |
| 5000 | 20.25 | 89 | 1.403 | 0.909 | 25.8 |

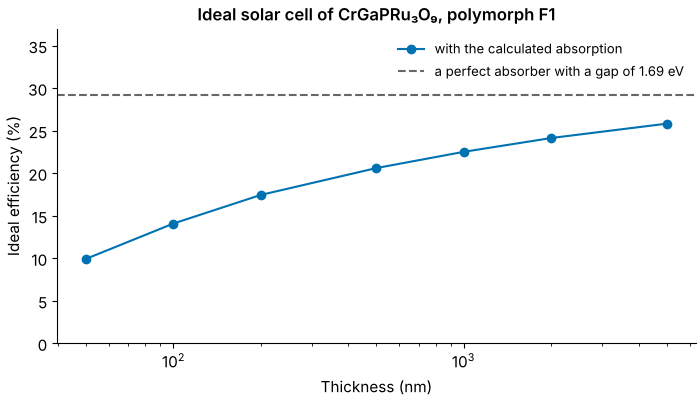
Ordering F1-5 (P1). An ideal solar cell's efficiency against the film's thickness, with two passes of the light and a perfect absorber's dark current.

#### Error bars

Each value was found again from the coarser mesh's spectrum, and its error bar is the size of the change. That covers the sampling of the Brillouin zone alone. The last column has each value with r²SCAN+rVV10+U's own gap. Neither covers excitons, local fields or the lattice's motion.

|  | Finer mesh | Coarser mesh | ± | With no shift |
| --- | --- | --- | --- | --- |
| Mean electronic permittivity after the shift | 6.531 | 6.416 | 0.115 | 7.772 |
| Least principal permittivity | 5.677 | 5.501 | 0.176 | 6.673 |
| Greatest principal permittivity | 7.373 | 7.464 | 0.090 | 8.856 |
| Mean index at 1064 nm | 2.6185 | 2.5868 | 0.0318 | – |
| Birefringence at 1064 nm without local fields | 0.3485 | 0.3985 | 0.0500 | – |
| Energy at which absorption first reaches 1 per µm (eV) | 1.977 | 2.051 | 0.074 | 1.065 |
| Absorption 0.5 eV above the least direct gap (1/µm) | 4.42 | 4.87 | 0.45 | 2.36 |
| Absorption 1 eV above the least direct gap (1/µm) | 11.04 | 6.07 | 4.97 | 6.80 |
| Ideal solar efficiency of a 500 nm film (%) | 20.61 | 17.48 | 3.13 | 18.00 |
| Ideal solar efficiency of a 2 µm film (%) | 24.14 | 18.95 | 5.19 | 20.07 |
| Solar limit of a perfect absorber with the same gap (%) | 29.21 | 29.21 | 0.00 | 23.75 |
| Reflectance at 589 nm (%) | 24.21 | 24.01 | 0.20 | 24.25 |

### Means over the orderings

The weights are scaled to add to one: 0.706 and 0.294. The spread is the weighted standard deviation, and the error bar is the weighted mean of the orderings' own.

|  | F1-1 (P-1) | F1-5 (P1) | Weighted mean | Spread |
| --- | --- | --- | --- | --- |
| Gap in r²SCAN+rVV10+U (eV) | 0.79 | 0.70 | 0.76 | 0.04 |
| Least direct gap in r²SCAN+rVV10+U (eV) | 1.00 | 0.73 | 0.92 | 0.13 |
| Gap in HSE06 (eV) | 1.67 | 1.69 | 1.67 | 0.01 |
| Least direct gap after the shift (eV) | 1.88 | 1.71 | 1.83 | 0.08 |
| Change of the gap by spin–orbit coupling (eV) | -0.02 | -0.03 | -0.02 | 0.00 |
| Mean electronic permittivity after the shift | 6.79 | 6.53 | 6.71 ± 0.07 | 0.12 |
| Most that the missing bands could add to it, by the sum rule | 1.16 | 1.33 | 1.21 | 0.08 |
| Least principal permittivity | 5.87 | 5.68 | 5.81 ± 0.07 | 0.09 |
| Greatest principal permittivity | 7.60 | 7.37 | 7.54 ± 0.12 | 0.10 |
| Mean permittivity with no shift | 7.96 | 7.77 | 7.91 | 0.09 |
| Mean index at 1064 nm | 2.677 | 2.619 | 2.660 ± 0.018 | 0.027 |
| Birefringence at 1064 nm without local fields | 0.352 | 0.349 | 0.351 ± 0.031 | 0.002 |
| Energy at which absorption first reaches 1 per µm (eV) | 1.96 | 1.98 | 1.97 ± 0.05 | 0.01 |
| Absorption 0.5 eV above the least direct gap (1/µm) | 9.2 | 4.4 | 7.8 ± 0.4 | 2.2 |
| Absorption 1 eV above the least direct gap (1/µm) | 17.4 | 11.0 | 15.5 ± 1.8 | 2.9 |
| Ideal solar efficiency of a 500 nm film (%) | 19.9 | 20.6 | 20.1 ± 1.5 | 0.3 |
| Ideal solar efficiency of a 2 µm film (%) | 21.5 | 24.1 | 22.3 ± 2.0 | 1.2 |
| Solar limit of a perfect absorber with the same gap (%) | 29.6 | 29.2 | 29.5 ± 0.4 | 0.2 |
| Reflectance at 589 nm (%) | 25.8 | 24.2 | 25.4 ± 0.3 | 0.7 |

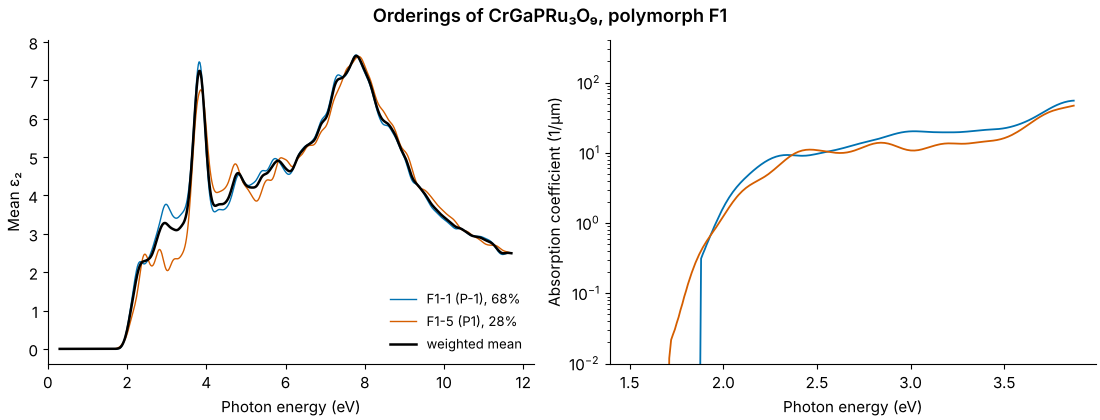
The mean ε₂ of each ordering, with the weight that it stands for at 300 K, and their weighted mean, smoothed by 0.05 eV (left), and each one's absorption near its edge (right). Any shift is each ordering's own.

### Limits

HSE06's gap in ordering F1-5 (P1) rests on a 2×1×1 mesh alone and has no error bar, because on the other mesh its spins ended in another state.

The r²SCAN+U run that is the reference for spin–orbit coupling in ordering F1-5 (P1) has a gap of 0.82 eV, against the spectrum's 0.70. It may have filled other orbitals of the open shell, or missed an edge's k-point, so what rests on it is uncertain by about that difference.

The least gap is 0.21 eV under the least direct one, and absorption between the two, which needs a phonon, a turned spin or both, is left out.

The shift rests on HSE06. Another hybrid can give another gap, which the error bars don't cover.

Local fields differ between the axes, so they can change the birefringence by far more than its error bar here. A self-consistent response to a field includes them, and this spectrum doesn't.

Gaussians at a few k-points give the absorption just above the edge as separate bumps, and what they spill under the least direct gap is cut from ε₂ but kept in ε₁. So the onset and any thin film's efficiency are rough.

Transitions within an open shell (d–d or f–f), which are weak but can set a crystal's colour, aren't described by independent electrons. Nor are the multiplets and the pull of a hole left in such a shell, so an edge that starts on one is rough.



Not in the ±: in the like polymorph S32, more Ru atoms take up moments as HSE06 settles, which widens its gap by 8%. That isn't tested here, but this gap may be too narrow too.

Further known sources of error: the limited number of empty bands.

## Carrier masses of CrGaPRu3O9 (F1)

The bands are VASP's, in r²SCAN, with a Hubbard U where the polymorph has one.

The values are those of one ordering, F1-1, which stands for 68% of the polymorph at 300 K. The other orderings are left out, and so is the scattering by disorder.

### The bands

The cell, in Å, is the one relaxed in r²SCAN+rVV10, with 30 atoms. Tensors below are in its Cartesian frame, directions in square brackets are the nearest short multiples of its vectors, within 8°, and k-points are fractions of its reciprocal vectors.

```
    5.7612    -0.0086    -0.0036
    2.7376     6.4172     0.0263
    1.5052     2.7970     8.1870
```

The density was found in r²SCAN+U without spin–orbit coupling, in VASP, with plane waves to 500 eV on a 5×4×3 mesh. rVV10, which serves the forces, is left out. U − J is 2.3 eV on Cr d, as fixed by matching HSE06's moment in this compound; 1.2 eV on Ru d, as fixed by matching half of HSE06's gap in this compound. The moments were started opposed, as in the lowest of the calculated orders that fit this cell, and the cell ended with 4.0 μB. That state is kept at every temperature. That parts the two spins' edges by 96 meV for holes and 15 meV for electrons. Once heat disorders the moments both spins would count alike, which can double a band's effective density of states and add up to (k/e) ln 2 to the size of its Seebeck coefficient.

VASP printed these iterations, with the energy, its change and the residuals:

```
       N       E                     dE             d eps       ncg     rms          rms(c)
DAV:   1     0.589033209379E+04    0.58903E+04   -0.13166E+05 21672   0.211E+03
DAV:   2     0.635095972356E+03   -0.52552E+04   -0.50621E+04 22272   0.109E+03
DAV:   3    -0.388944370484E+03   -0.10240E+04   -0.95766E+03 36524   0.453E+02
DAV:   4    -0.514788873766E+03   -0.12584E+03   -0.11843E+03 40592   0.201E+02
DAV:   5    -0.528375241126E+03   -0.13586E+02   -0.12476E+02 39512   0.498E+01
DAV:   6    -0.531249417754E+03   -0.28742E+01   -0.26505E+01 40664   0.196E+01    0.534E+01
DAV:   7    -0.371555005465E+03    0.15969E+03   -0.11634E+02 36184   0.796E+01    0.281E+01
DAV:   8    -0.368551448265E+03    0.30036E+01   -0.39275E+01 37040   0.339E+01    0.191E+01
DAV:   9    -0.370026221209E+03   -0.14748E+01   -0.55655E+00 38952   0.141E+01    0.149E+01
DAV:  10    -0.371141644361E+03   -0.11154E+01   -0.18878E+00 37184   0.100E+01    0.596E+00
DAV:  11    -0.371446000307E+03   -0.30436E+00   -0.68323E-01 38128   0.442E+00    0.212E+00
DAV:  12    -0.371447437132E+03   -0.14368E-02   -0.16091E-01 36944   0.337E+00    0.114E+00
DAV:  13    -0.371452068520E+03   -0.46314E-02   -0.53707E-02 38036   0.130E+00    0.918E-01
DAV:  14    -0.371451850761E+03    0.21776E-03   -0.75565E-03 37776   0.608E-01    0.910E-01
DAV:  15    -0.371452161269E+03   -0.31051E-03   -0.19869E-03 34544   0.208E-01    0.867E-01
DAV:  16    -0.371451622123E+03    0.53915E-03   -0.36282E-03 38544   0.427E-01    0.155E-01
DAV:  17    -0.371451392854E+03    0.22927E-03   -0.12200E-03 34240   0.273E-01    0.682E-02
DAV:  18    -0.371451403516E+03   -0.10662E-04   -0.34753E-04 22056   0.164E-01    0.115E-01
DAV:  19    -0.371451302323E+03    0.10119E-03   -0.12517E-04 17128   0.109E-01    0.370E-02
DAV:  20    -0.371451274085E+03    0.28238E-04   -0.54743E-05 15696   0.939E-02    0.150E-02
DAV:  21    -0.371451259948E+03    0.14137E-04   -0.38083E-05 14832   0.774E-02    0.726E-03
DAV:  22    -0.371451268658E+03   -0.87102E-05   -0.28837E-05 14576   0.694E-02    0.487E-03
DAV:  23    -0.371451269988E+03   -0.13300E-05   -0.22854E-05 13984   0.625E-02
   1 F= -.37145127E+03 E0= -.37145127E+03  d E =-.108387E-25  mag=     4.0000
```

Transport needs the bands' slopes within a few kT of each edge, which a uniform mesh smooths over where a valley is narrow. So the levels were found on an 8×8×6 mesh, and its spacing was then halved, up to three times, wherever a band bends sharply near an edge. That gave 301 distinct k-points, 196 of them on the uniform mesh. 24 valence and 8 conduction levels come within 1.2 eV of the edges, and BoltzTraP2 fitted each by a Fourier series that reaches 91 Å in real space. The density, the levels and the fit took 6601 s on 16 CPUs (AMD EPYC).

These are the levels in eV that VASP returned at the 160 k-points that come nearest to either edge, with the nearest first. V1 is the highest valence level and C1 the lowest conduction level.

| k | V3 | V2 | V1 | C1 | C2 | C3 |
| --- | --- | --- | --- | --- | --- | --- |
| (0.5, 0, 0) | 7.7706 | 7.7989 | 7.8336 | 8.8413 | 8.8561 | 8.9601 |
| (0, 0.5, 0.5) | 7.9022 | 7.9046 | 8.0761 | 9.2361 | 9.2581 | 9.3038 |
| (0.5, 0, 0.083) | 7.7646 | 7.7995 | 7.8346 | 8.8427 | 8.8561 | 8.9620 |
| (0.5, 0, 0.167) | 7.7504 | 7.7999 | 7.8343 | 8.8470 | 8.8567 | 8.9668 |
| (0.5, 0.062, 0) | 7.7649 | 7.8079 | 7.8351 | 8.8485 | 8.8647 | 8.9709 |
| (0.5, 0.062, 0.083) | 7.7506 | 7.8140 | 7.8489 | 8.8499 | 8.8636 | 8.9729 |
| (0.5, 0.062, −0.083) | 7.7708 | 7.8027 | 7.8200 | 8.8504 | 8.8661 | 8.9723 |
| (0.5, 0, 0.25) | 7.7363 | 7.7982 | 7.8288 | 8.8531 | 8.8578 | 8.9731 |
| (0.5, 0.062, 0.167) | 7.7317 | 7.8189 | 7.8570 | 8.8538 | 8.8633 | 8.9777 |
| (0.5, 0.062, −0.167) | 7.7667 | 7.7985 | 7.8073 | 8.8550 | 8.8677 | 8.9767 |
| (0.5, 0, 0.333) | 7.7350 | 7.7939 | 7.8165 | 8.8592 | 8.8592 | 8.9788 |
| (0.5, 0.062, 0.25) | 7.7127 | 7.8199 | 7.8570 | 8.8597 | 8.8642 | 8.9837 |
| (0.5, 0, 0.417) | 7.7513 | 7.7880 | 7.7987 | 8.8602 | 8.8636 | 8.9827 |
| (0.5, 0, 0.5) | 7.7674 | 7.7832 | 7.7850 | 8.8606 | 8.8652 | 8.9842 |
| (0.125, −0.375, 0.5) | 7.8439 | 7.9273 | 8.0568 | 9.1766 | 9.2124 | 9.2697 |
| (0.5, 0.062, −0.25) | 7.7586 | 7.7943 | 7.7958 | 8.8610 | 8.8691 | 8.9825 |
| (0.438, −0.062, 0) | 7.7624 | 7.8067 | 7.8416 | 8.8626 | 8.8706 | 8.9803 |
| (0.438, −0.062, 0.083) | 7.7636 | 7.7951 | 7.8190 | 8.8634 | 8.8715 | 8.9826 |
| (0.438, 0, 0) | 7.7712 | 7.7991 | 7.8317 | 8.8641 | 8.8733 | 8.9799 |
| (0.438, 0, 0.083) | 7.7608 | 7.7932 | 7.8243 | 8.8646 | 8.8733 | 8.9825 |
| (0.438, −0.062, −0.083) | 7.7546 | 7.8186 | 7.8621 | 8.8652 | 8.8701 | 8.9813 |
| (0.125, 0.5, 0.5) | 7.8478 | 7.9289 | 8.0519 | 9.1840 | 9.2307 | 9.2727 |
| (0.5, 0.062, 0.333) | 7.7099 | 7.8158 | 7.8478 | 8.8657 | 8.8659 | 8.9892 |
| (0, 0.375, 0.5) | 7.8937 | 7.9200 | 8.0508 | 9.2408 | 9.2619 | 9.2993 |
| (0.5, 0.062, −0.333) | 7.7611 | 7.7826 | 7.7903 | 8.8670 | 8.8702 | 8.9881 |
| (0.438, 0, −0.083) | 7.7700 | 7.8060 | 7.8413 | 8.8671 | 8.8742 | 8.9807 |
| (0.438, −0.062, 0.167) | 7.7561 | 7.7859 | 7.7997 | 8.8673 | 8.8731 | 8.9871 |
| (0.5, 0.062, 0.417) | 7.7279 | 7.8071 | 7.8302 | 8.8679 | 8.8704 | 8.9928 |
| (0.438, 0, 0.167) | 7.7411 | 7.7893 | 7.8187 | 8.8683 | 8.8742 | 8.9873 |
| (0.5, 0.062, 0.5) | 7.7470 | 7.7965 | 7.8067 | 8.8696 | 8.8724 | 8.9938 |
| (0.5, 0.125, 0) | 7.7509 | 7.8244 | 7.8362 | 8.8698 | 8.8891 | 9.0005 |
| (0, 0.5, 0.333) | 7.8705 | 7.8943 | 8.0473 | 9.2320 | 9.2540 | 9.3072 |
| (0.438, −0.062, −0.167) | 7.7433 | 7.8277 | 7.8756 | 8.8703 | 8.8706 | 8.9853 |
| (0.5, 0.062, −0.417) | 7.7644 | 7.7822 | 7.7898 | 8.8704 | 8.8712 | 8.9922 |
| (0.5, 0.125, 0.083) | 7.7348 | 7.8338 | 7.8575 | 8.8709 | 8.8874 | 9.0023 |
| (0.438, −0.062, −0.25) | 7.7324 | 7.8312 | 7.8788 | 8.8714 | 8.8775 | 8.9910 |
| (0.5, 0.125, −0.083) | 7.7617 | 7.8121 | 7.8167 | 8.8719 | 8.8915 | 9.0018 |
| (0.438, 0, −0.167) | 7.7623 | 7.8110 | 7.8473 | 8.8729 | 8.8756 | 8.9844 |
| (0.438, −0.062, −0.333) | 7.7279 | 7.8278 | 7.8706 | 8.8731 | 8.8841 | 8.9967 |
| (0.438, −0.062, 0.25) | 7.7468 | 7.7799 | 7.7850 | 8.8736 | 8.8750 | 8.9926 |
| (0.438, 0, 0.25) | 7.7212 | 7.7862 | 7.8110 | 8.8745 | 8.8761 | 8.9928 |
| (0.5, 0.125, 0.167) | 7.7152 | 7.8423 | 7.8725 | 8.8746 | 8.8868 | 9.0065 |
| (0.125, −0.375, −0.333) | 7.8499 | 7.9141 | 8.0426 | 9.1727 | 9.2093 | 9.2669 |
| (0.438, −0.062, −0.417) | 7.7334 | 7.8176 | 7.8514 | 8.8750 | 8.8884 | 9.0006 |
| (0.438, −0.125, 0) | 7.7480 | 7.8220 | 7.8487 | 8.8751 | 8.8842 | 9.0005 |
| (0.438, −0.125, 0.083) | 7.7545 | 7.8081 | 7.8183 | 8.8762 | 8.8860 | 9.0025 |
| (0.5, 0.125, −0.167) | 7.7658 | 7.7890 | 7.8107 | 8.8765 | 8.8938 | 9.0054 |
| (0.438, −0.062, 0.333) | 7.7571 | 7.7731 | 7.7791 | 8.8765 | 8.8805 | 8.9975 |
| (0.438, −0.062, 0.5) | 7.7443 | 7.8026 | 7.8235 | 8.8765 | 8.8891 | 9.0021 |
| (0.438, −0.062, 0.417) | 7.7565 | 7.7874 | 7.7911 | 8.8771 | 8.8862 | 9.0009 |
| (0.438, 0, −0.25) | 7.7536 | 7.8120 | 7.8452 | 8.8772 | 8.8800 | 8.9900 |
| (0.438, −0.125, −0.083) | 7.7371 | 7.8369 | 7.8760 | 8.8774 | 8.8829 | 9.0014 |
| (0.438, 0, 0.333) | 7.7282 | 7.7836 | 7.7995 | 8.8782 | 8.8814 | 8.9977 |
| (0.438, 0, −0.333) | 7.7499 | 7.8080 | 7.8339 | 8.8789 | 8.8866 | 8.9958 |
| (0.438, 0.062, 0) | 7.7693 | 7.8090 | 7.8249 | 8.8796 | 8.8925 | 8.9994 |
| (0.438, 0.062, 0.083) | 7.7501 | 7.8088 | 7.8319 | 8.8798 | 8.8914 | 9.0018 |
| (0.438, 0, 0.417) | 7.7559 | 7.7837 | 7.7861 | 8.8799 | 8.8875 | 9.0009 |
| (0.438, 0, −0.417) | 7.7554 | 7.7996 | 7.8143 | 8.8802 | 8.8906 | 9.0000 |
| (0.5, 0.125, 0.25) | 7.6964 | 7.8463 | 7.8783 | 8.8802 | 8.8876 | 9.0117 |
| (0.438, −0.125, 0.167) | 7.7566 | 7.7895 | 7.7970 | 8.8804 | 8.8881 | 9.0064 |
| (0.438, 0, 0.5) | 7.7665 | 7.7898 | 7.7898 | 8.8806 | 8.8909 | 9.0018 |
| (0.125, 0.5, −0.333) | 7.8498 | 7.9054 | 8.0354 | 9.1824 | 9.2294 | 9.2707 |
| (0.438, −0.125, −0.167) | 7.7237 | 7.8498 | 7.8959 | 8.8824 | 8.8825 | 9.0052 |
| (0.5, 0.125, −0.25) | 7.7601 | 7.7773 | 7.8059 | 8.8825 | 8.8958 | 9.0103 |
| (0.438, 0.062, −0.083) | 7.7794 | 7.8107 | 7.8182 | 8.8829 | 8.8947 | 8.9998 |
| (0.438, 0.062, 0.167) | 7.7264 | 7.8095 | 7.8354 | 8.8832 | 8.8919 | 9.0062 |
| (0.438, −0.125, −0.25) | 7.7110 | 7.8567 | 7.9050 | 8.8832 | 8.8890 | 9.0106 |
| (0.438, −0.125, −0.333) | 7.7089 | 7.8551 | 7.9014 | 8.8850 | 8.8955 | 9.0157 |
| (0.5, 0.125, 0.333) | 7.7105 | 7.8438 | 7.8736 | 8.8861 | 8.8897 | 9.0165 |
| (0.438, −0.125, 0.25) | 7.7533 | 7.7737 | 7.7899 | 8.8866 | 8.8900 | 9.0112 |
| (0.438, −0.125, −0.417) | 7.7182 | 7.8447 | 7.8850 | 8.8874 | 8.9000 | 9.0192 |
| (0.5, 0.125, −0.333) | 7.7519 | 7.7844 | 7.8037 | 8.8884 | 8.8969 | 9.0150 |
| (0.438, 0.062, −0.167) | 7.7781 | 7.8120 | 7.8136 | 8.8890 | 8.8973 | 9.0030 |
| (0.438, 0.062, 0.25) | 7.7093 | 7.8090 | 7.8334 | 8.8892 | 8.8940 | 9.0113 |
| (0.438, −0.125, 0.5) | 7.7281 | 7.8273 | 7.8575 | 8.8897 | 8.9012 | 9.0202 |
| (0.5, 0.125, 0.417) | 7.7273 | 7.8347 | 7.8583 | 8.8909 | 8.8924 | 9.0196 |
| (0.438, −0.125, 0.417) | 7.7366 | 7.8072 | 7.8233 | 8.8912 | 8.8987 | 9.0189 |
| (0.438, −0.125, 0.333) | 7.7443 | 7.7898 | 7.7922 | 8.8913 | 8.8934 | 9.0156 |
| (0.5, 0.125, −0.417) | 7.7466 | 7.8071 | 7.8086 | 8.8922 | 8.8966 | 9.0186 |
| (0.5, 0.125, 0.5) | 7.7408 | 7.8213 | 7.8348 | 8.8932 | 8.8950 | 9.0203 |
| (0.438, 0.062, −0.25) | 7.7720 | 7.8072 | 7.8113 | 8.8961 | 8.8996 | 9.0079 |
| (0.438, 0.062, 0.333) | 7.7185 | 7.8060 | 7.8248 | 8.8962 | 8.8969 | 9.0157 |
| (0, 0.375, 0.333) | 7.8699 | 7.9063 | 8.0201 | 9.2350 | 9.2568 | 9.3040 |
| (0, 0.375, −0.333) | 7.8657 | 7.9132 | 8.0182 | 9.2372 | 9.2581 | 9.3050 |
| (0.438, 0.062, 0.417) | 7.7367 | 7.8017 | 7.8108 | 8.8996 | 8.9024 | 9.0185 |
| (0.25, −0.375, −0.333) | 7.7918 | 7.9268 | 8.0175 | 9.0753 | 9.1256 | 9.1904 |
| (0.25, −0.375, 0.5) | 7.7822 | 7.9283 | 8.0172 | 9.0769 | 9.1282 | 9.1969 |
| (0.438, −0.188, 0) | 7.7309 | 7.8352 | 7.8490 | 8.9006 | 8.9115 | 9.0358 |
| (0.438, 0.062, −0.333) | 7.7700 | 7.7957 | 7.8078 | 8.9014 | 8.9026 | 9.0131 |
| (0.438, 0.062, 0.5) | 7.7589 | 7.7940 | 7.7996 | 8.9016 | 8.9062 | 9.0192 |
| (0.438, −0.188, 0.083) | 7.7366 | 7.8175 | 7.8209 | 8.9019 | 8.9136 | 9.0376 |
| (0.438, 0.062, −0.417) | 7.7761 | 7.7811 | 7.8026 | 8.9021 | 8.9063 | 9.0172 |
| (0.438, −0.188, −0.083) | 7.7200 | 7.8520 | 7.8805 | 8.9025 | 8.9101 | 9.0364 |
| (0.5, 0.188, 0) | 7.7321 | 7.8334 | 7.8385 | 8.9030 | 8.9248 | 9.0422 |
| (0.5, 0.188, 0.083) | 7.7198 | 7.8497 | 7.8586 | 8.9037 | 8.9231 | 9.0433 |
| (0.5, 0.188, −0.083) | 7.7379 | 7.8093 | 7.8298 | 8.9051 | 8.9274 | 9.0432 |
| (0.438, −0.188, 0.167) | 7.7341 | 7.7944 | 7.8103 | 8.9062 | 8.9161 | 9.0407 |
| (0.438, −0.188, −0.167) | 7.7058 | 7.8681 | 7.9061 | 8.9070 | 8.9095 | 9.0394 |
| (0.5, 0.188, 0.167) | 7.7070 | 7.8610 | 7.8793 | 8.9071 | 8.9226 | 9.0464 |
| (0.438, 0.125, 0.083) | 7.7377 | 7.8294 | 7.8369 | 8.9074 | 8.9234 | 9.0358 |
| (0.438, 0.125, 0) | 7.7561 | 7.8223 | 7.8264 | 8.9076 | 8.9250 | 9.0340 |
| (0.125, 0.5, 0.333) | 7.8399 | 7.8936 | 8.0086 | 9.1793 | 9.2237 | 9.2794 |
| (0.125, −0.375, 0.333) | 7.8321 | 7.8885 | 8.0080 | 9.1729 | 9.2053 | 9.2744 |
| (0.5, 0.188, −0.167) | 7.7335 | 7.7934 | 7.8238 | 8.9096 | 8.9303 | 9.0459 |
| (0.125, −0.25, 0.5) | 7.8489 | 7.9199 | 8.0076 | 9.1810 | 9.2057 | 9.2518 |
| (0.438, −0.188, −0.25) | 7.6950 | 7.8787 | 7.9212 | 8.9102 | 8.9133 | 9.0439 |
| (0.438, 0.125, 0.167) | 7.7188 | 7.8331 | 7.8471 | 8.9105 | 8.9238 | 9.0392 |
| (0.375, −0.125, 0) | 7.7518 | 7.8185 | 7.8551 | 8.9110 | 8.9192 | 9.0329 |
| (0.438, 0.125, −0.083) | 7.7695 | 7.8058 | 7.8253 | 8.9111 | 8.9279 | 9.0342 |
| (0.375, −0.125, −0.167) | 7.7448 | 7.8552 | 7.9123 | 8.9116 | 8.9292 | 9.0353 |
| (0.25, −0.25, −0.333) | 7.7918 | 7.9157 | 8.0054 | 9.0464 | 9.0942 | 9.1689 |
| (0.438, −0.188, −0.333) | 7.7094 | 7.8805 | 7.9232 | 8.9121 | 8.9196 | 9.0483 |
| (0.438, −0.188, 0.25) | 7.7424 | 7.7923 | 7.8052 | 8.9122 | 8.9181 | 9.0444 |
| (0.5, 0.188, 0.25) | 7.7182 | 7.8683 | 7.8912 | 8.9123 | 8.9237 | 9.0505 |
| (0.125, 0.375, 0.5) | 7.8693 | 7.9238 | 8.0031 | 9.1989 | 9.2485 | 9.2776 |
| (0.125, −0.25, −0.333) | 7.8480 | 7.9187 | 8.0029 | 9.1749 | 9.2021 | 9.2493 |
| (0.438, −0.188, −0.417) | 7.7254 | 7.8719 | 7.9110 | 8.9148 | 8.9241 | 9.0512 |
| (0.375, −0.125, 0.167) | 7.7506 | 7.7833 | 7.7884 | 8.9153 | 8.9242 | 9.0386 |
| (0.5, 0.188, −0.25) | 7.7473 | 7.7903 | 7.8204 | 8.9154 | 8.9328 | 9.0494 |
| (0.375, −0.125, −0.333) | 7.7369 | 7.8656 | 7.9246 | 8.9157 | 8.9450 | 9.0443 |
| (0.438, 0.125, 0.25) | 7.7276 | 7.8349 | 7.8506 | 8.9162 | 8.9261 | 9.0433 |
| (0.438, 0.125, −0.167) | 7.7741 | 7.7915 | 7.8250 | 8.9171 | 8.9314 | 9.0366 |
| (0.438, −0.188, 0.5) | 7.7390 | 7.8544 | 7.8860 | 8.9174 | 8.9255 | 9.0520 |
| (0.5, 0.188, 0.333) | 7.7332 | 7.8686 | 7.8918 | 8.9181 | 8.9262 | 9.0543 |
| (0.438, −0.188, 0.333) | 7.7522 | 7.8121 | 7.8162 | 8.9187 | 8.9195 | 9.0479 |
| (0.438, −0.188, 0.417) | 7.7490 | 7.8320 | 7.8520 | 8.9191 | 8.9235 | 9.0507 |
| (0.375, −0.125, 0.5) | 7.7363 | 7.8369 | 7.8801 | 8.9205 | 8.9502 | 9.0490 |
| (0.375, −0.125, 0.333) | 7.7437 | 7.7898 | 7.8004 | 8.9206 | 8.9394 | 9.0457 |
| (0.5, 0.188, −0.333) | 7.7621 | 7.8029 | 7.8217 | 8.9209 | 8.9342 | 9.0530 |
| (0.375, 0, 0) | 7.7749 | 7.8018 | 7.8263 | 8.9216 | 8.9247 | 9.0305 |
| (0.25, 0.5, 0.5) | 7.7924 | 7.9278 | 7.9948 | 9.1081 | 9.1591 | 9.2163 |
| (0.5, 0.188, 0.417) | 7.7481 | 7.8611 | 7.8804 | 8.9229 | 8.9293 | 9.0566 |
| (0.438, 0.125, 0.333) | 7.7404 | 7.8330 | 7.8461 | 8.9230 | 8.9296 | 9.0470 |
| (0.375, 0, 0.167) | 7.7357 | 7.7809 | 7.8041 | 8.9239 | 8.9283 | 9.0366 |
| (0.438, 0.125, −0.25) | 7.7670 | 7.7867 | 7.8240 | 8.9242 | 8.9347 | 9.0405 |
| (0.5, 0.188, −0.417) | 7.7664 | 7.8297 | 7.8319 | 8.9246 | 8.9340 | 9.0557 |
| (0.5, 0.188, 0.5) | 7.7602 | 7.8475 | 7.8584 | 8.9254 | 8.9323 | 9.0572 |
| (0.375, 0, −0.167) | 7.7783 | 7.8240 | 7.8547 | 8.9263 | 8.9365 | 9.0324 |
| (0.25, −0.25, 0.5) | 7.7781 | 7.9010 | 7.9895 | 9.0508 | 9.0987 | 9.1728 |
| (0.438, 0.125, 0.417) | 7.7532 | 7.8279 | 7.8338 | 8.9294 | 8.9333 | 9.0494 |
| (0.438, 0.125, −0.333) | 7.7629 | 7.7869 | 7.8217 | 8.9304 | 8.9368 | 9.0446 |
| (0.375, 0, 0.333) | 7.7367 | 7.7839 | 7.7871 | 8.9313 | 8.9437 | 9.0443 |
| (0.375, 0, −0.333) | 7.7703 | 7.8265 | 7.8488 | 8.9326 | 8.9534 | 9.0412 |
| (0, 0.25, 0.5) | 7.8822 | 7.9478 | 7.9840 | 9.2506 | 9.2694 | 9.2906 |
| (0.438, 0.125, 0.5) | 7.7613 | 7.8157 | 7.8222 | 8.9335 | 8.9362 | 9.0497 |
| (0.438, 0.125, −0.417) | 7.7610 | 7.7969 | 7.8200 | 8.9339 | 8.9374 | 9.0480 |
| (0.25, 0.5, −0.333) | 7.7973 | 7.9101 | 7.9825 | 9.1084 | 9.1620 | 9.2090 |
| (0.375, 0, 0.5) | 7.7701 | 7.8034 | 7.8068 | 8.9354 | 8.9569 | 9.0469 |
| (0, 0, 0.5) | 7.8706 | 7.8937 | 7.9799 | 9.2605 | 9.2781 | 9.2823 |
| (0.125, 0.375, −0.333) | 7.8482 | 7.9137 | 7.9783 | 9.1975 | 9.2508 | 9.2775 |
| (0.125, −0.375, −0.167) | 7.8416 | 7.8738 | 7.9768 | 9.1644 | 9.1988 | 9.2700 |
| (0, 0.5, 0.167) | 7.8627 | 7.8735 | 7.9752 | 9.2235 | 9.2459 | 9.3133 |
| (0.5, 0.25, 0) | 7.7293 | 7.8265 | 7.8465 | 8.9441 | 8.9643 | 9.0825 |
| (0, 0.125, 0.5) | 7.8865 | 7.9077 | 7.9709 | 9.2579 | 9.2758 | 9.2847 |
| (0, 0, 0.333) | 7.8607 | 7.8650 | 7.9704 | 9.2503 | 9.2717 | 9.2837 |
| (0.5, 0.25, 0.167) | 7.7315 | 7.8718 | 7.8777 | 8.9474 | 8.9634 | 9.0796 |
| (0.5, 0.25, −0.167) | 7.7548 | 7.7961 | 7.8329 | 8.9505 | 8.9697 | 9.0872 |
| (0.125, 0.5, −0.167) | 7.8395 | 7.8748 | 7.9655 | 9.1749 | 9.2199 | 9.2764 |
| (0.375, −0.25, −0.333) | 7.7276 | 7.9085 | 7.9654 | 8.9582 | 8.9836 | 9.0947 |
| (0.125, 0.375, 0.333) | 7.8431 | 7.9039 | 7.9634 | 9.1923 | 9.2407 | 9.2838 |

BoltzTraP2 returned 8.0760 eV for the valence band's top and 8.8415 eV for the conduction band's bottom. Their difference is a gap of 0.765 eV, against 0.302 eV in the run that relaxed the cell, which had rVV10 and other settings, and no Hubbard term. The gap is left as it is, with no hybrid's correction.

A series can swing between its points, so 40 further k-points beside the edges were calculated and kept out of the fit:

| k | V1 calculated | V1 fitted | C1 calculated | C1 fitted |
| --- | --- | --- | --- | --- |
| (0.004, 0.366, 0.493) | 8.0461 | 8.0462 | 9.2414 | 9.2415 |
| (−0.02, 0.369, −0.481) | 8.0519 | 8.0518 | 9.2388 | 9.2385 |
| (−0.012, 0.399, 0.453) | 8.0592 | 8.0594 | 9.2375 | 9.2372 |
| (−0.051, 0.419, −0.462) | 8.0669 | 8.0669 | 9.2251 | 9.2251 |
| (0.004, 0.491, 0.326) | 8.0441 | 8.0440 | 9.2315 | 9.2315 |
| (−0.02, 0.494, 0.352) | 8.0549 | 8.0549 | 9.2313 | 9.2313 |
| (−0.012, −0.476, 0.286) | 8.0296 | 8.0293 | 9.2298 | 9.2298 |
| (−0.051, −0.456, 0.371) | 8.0514 | 8.0511 | 9.2257 | 9.2260 |
| (0.004, 0.491, 0.493) | 8.0758 | 8.0758 | 9.2361 | 9.2361 |
| (−0.02, 0.494, −0.481) | 8.0750 | 8.0751 | 9.2343 | 9.2344 |
| (−0.012, −0.476, 0.453) | 8.0726 | 8.0725 | 9.2356 | 9.2356 |
| (−0.051, −0.456, −0.462) | 8.0608 | 8.0610 | 9.2264 | 9.2269 |
| (0.129, 0.491, 0.493) | 8.0476 | 8.0477 | 9.1824 | 9.1824 |
| (0.105, 0.494, −0.481) | 8.0583 | 8.0581 | 9.1971 | 9.1974 |
| (0.113, −0.476, 0.453) | 8.0542 | 8.0546 | 9.1894 | 9.1896 |
| (0.074, −0.456, −0.462) | 8.0713 | 8.0713 | 9.2133 | 9.2136 |
| (0.129, −0.384, 0.493) | 8.0568 | 8.0569 | 9.1739 | 9.1739 |
| (0.105, −0.382, −0.481) | 8.0617 | 8.0616 | 9.1921 | 9.1921 |
| (0.113, −0.351, 0.453) | 8.0449 | 8.0450 | 9.1863 | 9.1864 |
| (0.074, −0.331, −0.462) | 8.0462 | 8.0460 | 9.2163 | 9.2160 |
| (−0.496, −0.009, −0.007) | 7.8337 | 7.8337 | 8.8415 | 8.8416 |
| (0.48, −0.007, 0.019) | 7.8328 | 7.8329 | 8.8433 | 8.8434 |
| (0.488, 0.024, −0.047) | 7.8308 | 7.8313 | 8.8446 | 8.8445 |
| (0.449, 0.044, 0.038) | 7.8302 | 7.8302 | 8.8650 | 8.8651 |
| (−0.496, −0.009, 0.159) | 7.8318 | 7.8316 | 8.8471 | 8.8471 |
| (0.48, −0.007, 0.185) | 7.8260 | 7.8257 | 8.8498 | 8.8497 |
| (0.488, 0.024, 0.12) | 7.8397 | 7.8394 | 8.8464 | 8.8464 |
| (0.449, 0.044, 0.205) | 7.8338 | 7.8340 | 8.8718 | 8.8718 |
| (−0.496, −0.009, 0.326) | 7.8141 | 7.8137 | 8.8592 | 8.8593 |
| (0.48, −0.007, 0.352) | 7.8042 | 7.8028 | 8.8611 | 8.8612 |
| (0.488, 0.024, 0.286) | 7.8323 | 7.8327 | 8.8576 | 8.8577 |
| (0.449, 0.044, 0.371) | 7.8152 | 7.8153 | 8.8831 | 8.8831 |
| (−0.496, −0.009, 0.493) | 7.7851 | 7.7852 | 8.8609 | 8.8610 |
| (0.48, −0.007, −0.481) | 7.7901 | 7.7884 | 8.8622 | 8.8622 |
| (0.488, 0.024, 0.453) | 7.7988 | 7.7981 | 8.8632 | 8.8632 |
| (0.449, 0.044, −0.462) | 7.7939 | 7.7940 | 8.8861 | 8.8861 |
| (−0.496, 0.116, −0.007) | 7.8351 | 7.8350 | 8.8653 | 8.8652 |
| (0.48, 0.119, 0.019) | 7.8365 | 7.8363 | 8.8741 | 8.8741 |
| (0.488, 0.149, −0.047) | 7.8266 | 7.8266 | 8.8868 | 8.8869 |
| (0.449, 0.169, 0.038) | 7.8392 | 7.8392 | 8.9226 | 8.9227 |

Over all the bands, weighted by how near each level is to its edge, the root mean square miss is 0.8 meV. The series doesn't overshoot the calculated edges.

### Valleys and band edges

A valley is a minimum of a band's distance from the gap. Minima with a barrier of under 15 meV between them count as one valley, which is placed at a point of symmetry if it holds one, and its depth is that of its lowest point. These lie within 0.3 eV of their edge. Copies are those that symmetry makes, less any that are joined in that way, and more copies or bands hold more carriers at the same energy. Each band here holds one electron to a cell, since the two spins are counted apart.

| Carriers | k | Depth (eV) | Copies | Bands |
| --- | --- | --- | --- | --- |
| holes | (0, 0.5, 0.5) | 0.000 | 1 | 1 |
| holes | (0, 0, 0.5) | 0.096 | 1 | 1 |
| holes | (0, 0.5, 0.5) | 0.174 | 1 | 1 |
| holes | (0, 0.5, 0.5) | 0.203 | 1 | 1 |
| holes | (0, 0.5, 0.5) | 0.261 | 1 | 1 |
| holes | (0, 0.5, 0) | 0.285 | 1 | 1 |
| electrons | (0.5, 0, 0) | 0.000 | 1 | 2 |
| electrons | (0.5, 0, 0) | 0.119 | 1 | 1 |
| electrons | (0.5, 0, 0) | 0.182 | 1 | 1 |

The highest valence band is 0.30 eV wide among the calculated points, and the lowest conduction band 0.44 eV.

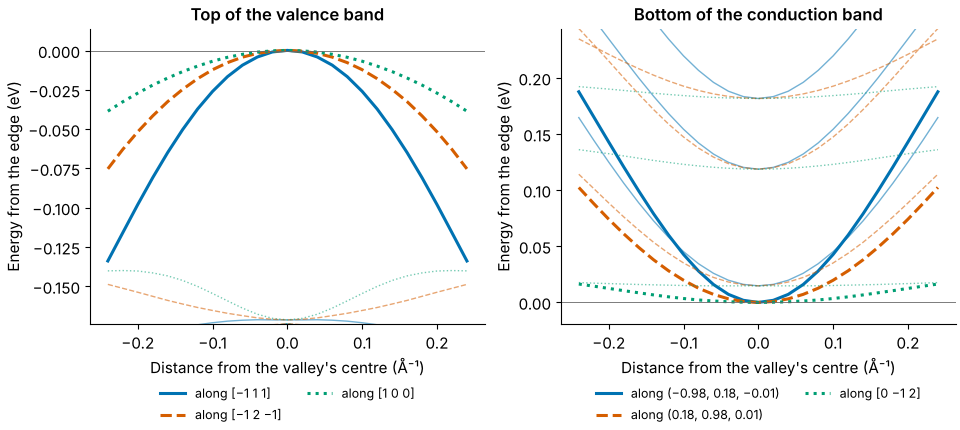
The interpolated bands of CrGaPRu3O9 (F1) near each edge, in r²SCAN+U, along the three principal axes of that side's conductivity. Thick lines are the band at the edge, and thin ones any of the next three that come into view. The two panels have their own scales.

The band at the holes' edge, in eV from that edge, through k = (0, 0.5, 0.5):

| Distance (Å⁻¹) | Along [−1 1 1] | Along [−1 2 −1] | Along [1 0 0] |
| --- | --- | --- | --- |
| −0.24 | −0.1339 | −0.0753 | −0.0386 |
| −0.22 | −0.1159 | −0.0629 | −0.0326 |
| −0.20 | −0.0980 | −0.0517 | −0.0271 |
| −0.18 | −0.0809 | −0.0416 | −0.0220 |
| −0.16 | −0.0649 | −0.0325 | −0.0175 |
| −0.14 | −0.0503 | −0.0247 | −0.0134 |
| −0.12 | −0.0372 | −0.0179 | −0.0099 |
| −0.10 | −0.0260 | −0.0122 | −0.0068 |
| −0.08 | −0.0166 | −0.0077 | −0.0043 |
| −0.06 | −0.0093 | −0.0042 | −0.0024 |
| −0.04 | −0.0041 | −0.0018 | −0.0010 |
| −0.02 | −0.0009 | −0.0004 | −0.0002 |
| 0.00 | 0.0001 | 0.0001 | 0.0001 |
| 0.02 | −0.0009 | −0.0004 | −0.0002 |
| 0.04 | −0.0041 | −0.0018 | −0.0010 |
| 0.06 | −0.0093 | −0.0042 | −0.0024 |
| 0.08 | −0.0166 | −0.0077 | −0.0043 |
| 0.10 | −0.0260 | −0.0122 | −0.0068 |
| 0.12 | −0.0372 | −0.0179 | −0.0099 |
| 0.14 | −0.0503 | −0.0247 | −0.0134 |
| 0.16 | −0.0649 | −0.0325 | −0.0175 |
| 0.18 | −0.0809 | −0.0416 | −0.0220 |
| 0.20 | −0.0980 | −0.0517 | −0.0271 |
| 0.22 | −0.1159 | −0.0629 | −0.0326 |
| 0.24 | −0.1339 | −0.0753 | −0.0386 |

Its rise is its mean move away from the gap at ±0.04 Å⁻¹, and a parabola has m/mₑ = 3.81 eV Å² × k² over that rise. These masses are the fitted series' at this one point, and the next section's average over all the warm carriers.

| Along | Rise (meV) | Mass (mₑ) |
| --- | --- | --- |
| [−1 1 1] | 4.20 | 1.5 |
| [−1 2 −1] | 1.90 | 3.2 |
| [1 0 0] | 1.10 | 5.5 |

The band at the electrons' edge, in eV from that edge, through k = (0.5, 0, 0):

| Distance (Å⁻¹) | Along (−0.98, 0.18, −0.01) | Along (0.18, 0.98, 0.01) | Along [0 −1 2] |
| --- | --- | --- | --- |
| −0.24 | 0.1876 | 0.1023 | 0.0162 |
| −0.22 | 0.1652 | 0.0879 | 0.0143 |
| −0.20 | 0.1428 | 0.0740 | 0.0123 |
| −0.18 | 0.1207 | 0.0610 | 0.0103 |
| −0.16 | 0.0993 | 0.0489 | 0.0084 |
| −0.14 | 0.0788 | 0.0378 | 0.0065 |
| −0.12 | 0.0598 | 0.0280 | 0.0048 |
| −0.10 | 0.0426 | 0.0196 | 0.0033 |
| −0.08 | 0.0278 | 0.0125 | 0.0020 |
| −0.06 | 0.0158 | 0.0070 | 0.0011 |
| −0.04 | 0.0070 | 0.0030 | 0.0004 |
| −0.02 | 0.0017 | 0.0006 | 0.0000 |
| 0.00 | −0.0002 | −0.0002 | −0.0002 |
| 0.02 | 0.0017 | 0.0006 | 0.0000 |
| 0.04 | 0.0070 | 0.0030 | 0.0004 |
| 0.06 | 0.0158 | 0.0070 | 0.0011 |
| 0.08 | 0.0278 | 0.0125 | 0.0020 |
| 0.10 | 0.0426 | 0.0196 | 0.0033 |
| 0.12 | 0.0598 | 0.0280 | 0.0048 |
| 0.14 | 0.0788 | 0.0378 | 0.0065 |
| 0.16 | 0.0993 | 0.0489 | 0.0084 |
| 0.18 | 0.1207 | 0.0610 | 0.0103 |
| 0.20 | 0.1428 | 0.0740 | 0.0123 |
| 0.22 | 0.1652 | 0.0879 | 0.0143 |
| 0.24 | 0.1876 | 0.1023 | 0.0162 |

Its rises and masses are found in the same way. A rise that is smaller than the fit's miss gives only a rough mass.

| Along | Rise (meV) | Mass (mₑ) |
| --- | --- | --- |
| (−0.98, 0.18, −0.01) | 7.20 | 0.85 |
| (0.18, 0.98, 0.01) | 3.20 | 1.9 |
| [0 −1 2] | 0.60 | 10 |

### Effective masses

The mass that counts for conduction averages over every valley and band that the carriers occupy. With one time τ between collisions, σ = ne²τ/m, so the calculated σ/τ and n give the tensor 1/m without any knowledge of τ.

For holes at 300 K, BoltzTraP2 returned these densities and conductivities, with σ/τ in 10¹⁶ S/(m s):

| Fermi level into the band (eV) | Holes per cm³ | xx | xy | xz | yy | yz | zz |
| --- | --- | --- | --- | --- | --- | --- | --- |
| −0.220 | 1.43×10¹⁶ | 0.0072 | −0.0014 | −0.0011 | 0.0167 | 0.0043 | 0.0174 |
| −0.200 | 3.10×10¹⁶ | 0.0157 | −0.0031 | −0.0024 | 0.0361 | 0.0093 | 0.0377 |
| −0.180 | 6.73×10¹⁶ | 0.0340 | −0.0066 | −0.0053 | 0.0783 | 0.0201 | 0.0817 |
| −0.160 | 1.46×10¹⁷ | 0.0737 | −0.0143 | −0.0114 | 0.1697 | 0.0436 | 0.1770 |
| −0.140 | 3.16×10¹⁷ | 0.1597 | −0.0310 | −0.0247 | 0.3676 | 0.0945 | 0.3834 |
| −0.120 | 6.83×10¹⁷ | 0.3455 | −0.0671 | −0.0535 | 0.7952 | 0.2043 | 0.8295 |
| −0.100 | 1.48×10¹⁸ | 0.7461 | −0.1446 | −0.1156 | 1.7166 | 0.4407 | 1.7910 |
| −0.080 | 3.18×10¹⁸ | 1.6046 | −0.3100 | −0.2487 | 3.6877 | 0.9453 | 3.8499 |
| −0.060 | 6.77×10¹⁸ | 3.4205 | −0.6558 | −0.5306 | 7.8437 | 2.0043 | 8.1992 |
| −0.040 | 1.42×10¹⁹ | 7.1653 | −1.3525 | −1.1134 | 16.3557 | 4.1522 | 17.1413 |
| −0.020 | 2.89×10¹⁹ | 14.5381 | −2.6610 | −2.2646 | 32.8805 | 8.2419 | 34.6318 |
| 0.000 | 5.61×10¹⁹ | 28.0358 | −4.8469 | −4.3775 | 62.3158 | 15.2671 | 66.2070 |

Between those rows, the 1.0×10¹⁷ holes per cm³ of a net doping of 10¹⁷ have this σ/τ, in the same unit:

```
    0.0506    -0.0098    -0.0078
   -0.0098     0.1164     0.0299
   -0.0078     0.0299     0.1214
```

Dividing by ne²/mₑ = 0.2818, also in that unit, gives 1/m in 1/mₑ:

```
    0.179    -0.035    -0.028
   -0.035     0.413     0.106
   -0.028     0.106     0.431
```

Its principal masses are 1.9 along [−1 1 1], 3.2 along [−1 2 −1] and 5.8 along [1 0 0]. The conductivity mass of grains side by side is their harmonic mean, 2.93 mₑ. The Fermi level lies 0.170 eV from the edge, inside the gap, where one parabolic band of free electrons would hold 3.53×10¹⁶ per cm³. The density-of-states mass is therefore (1.00×10¹⁷/3.53×10¹⁶)^(2/3) = 2.00 mₑ.

With four different tenths of the k-points left out of the fit, though never the two at the edges, the conductivity mass is 2.929, 2.921, 2.931 and 2.925. Its largest change, 0.0097 mₑ, is taken as the error from the sampling.

For electrons at 300 K, BoltzTraP2 returned these densities and conductivities, with σ/τ in 10¹⁶ S/(m s):

| Fermi level into the band (eV) | Electrons per cm³ | xx | xy | xz | yy | yz | zz |
| --- | --- | --- | --- | --- | --- | --- | --- |
| −0.235 | 1.25×10¹⁶ | 0.0323 | −0.0029 | 0.0002 | 0.0170 | 0.0002 | 0.0006 |
| −0.215 | 2.71×10¹⁶ | 0.0701 | −0.0063 | 0.0004 | 0.0368 | 0.0004 | 0.0012 |
| −0.195 | 5.88×10¹⁶ | 0.1519 | −0.0137 | 0.0009 | 0.0797 | 0.0009 | 0.0026 |
| −0.175 | 1.27×10¹⁷ | 0.3292 | −0.0297 | 0.0020 | 0.1728 | 0.0019 | 0.0057 |
| −0.155 | 2.76×10¹⁷ | 0.7134 | −0.0644 | 0.0044 | 0.3744 | 0.0041 | 0.0124 |
| −0.135 | 5.98×10¹⁷ | 1.5448 | −0.1395 | 0.0095 | 0.8109 | 0.0090 | 0.0267 |
| −0.115 | 1.29×10¹⁸ | 3.3415 | −0.3018 | 0.0206 | 1.7541 | 0.0194 | 0.0578 |
| −0.095 | 2.79×10¹⁸ | 7.2104 | −0.6516 | 0.0441 | 3.7854 | 0.0417 | 0.1242 |
| −0.075 | 6.00×10¹⁸ | 15.4788 | −1.4004 | 0.0937 | 8.1280 | 0.0892 | 0.2648 |
| −0.055 | 1.28×10¹⁹ | 32.8740 | −2.9816 | 0.1946 | 17.2688 | 0.1880 | 0.5544 |
| −0.035 | 2.67×10¹⁹ | 68.3364 | −6.2283 | 0.3865 | 35.9221 | 0.3851 | 1.1196 |
| −0.015 | 5.37×10¹⁹ | 136.5370 | −12.5521 | 0.7094 | 71.8431 | 0.7498 | 2.1218 |

Between those rows, the 1.0×10¹⁷ electrons per cm³ of a net doping of 10¹⁷ have this σ/τ, in the same unit:

```
    0.2583    -0.0233     0.0016
   -0.0233     0.1356     0.0015
    0.0016     0.0015     0.0045
```

Dividing by ne²/mₑ = 0.2818, also in that unit, gives 1/m in 1/mₑ:

```
    0.917    -0.083     0.006
   -0.083     0.481     0.005
    0.006     0.005     0.016
```

Its principal masses are 1.1 along (0.98, −0.18, 0.01), 2.1 along (0.18, 0.98, 0.01) and over 30 along [0 −1 2]. The conductivity mass of grains side by side is their harmonic mean, 2.12 mₑ. The Fermi level lies 0.182 eV from the edge, inside the gap, where one parabolic band of free electrons would hold 2.22×10¹⁶ per cm³. The density-of-states mass is therefore (1.00×10¹⁷/2.22×10¹⁶)^(2/3) = 2.73 mₑ.

With four different tenths of the k-points left out of the fit, though never the two at the edges, the conductivity mass is 2.122, 2.123, 2.123 and 2.123. Its largest change, 0.0011 mₑ, is taken as the error from the sampling. BoltzTraP2's four fits and sums, for both carriers, took 30 s on 4 CPUs (Intel Xeon).

Hotter carriers reach further from the edge, where a band is no longer a parabola and other valleys begin:

| Carriers | T (K) | Lightest | Middle | Heaviest | Conductivity mass | Density-of-states mass |
| --- | --- | --- | --- | --- | --- | --- |
| holes | 300 | 1.87 | 3.17 | 5.76 | 2.93 | 2.00 |
| holes | 600 | 3.64 | 5.57 | 7.55 | 5.12 | 2.93 |
| holes | 900 | 6.44 | 9.52 | 10.7 | 8.48 | 3.89 |
| electrons | 300 | 1.07 | 2.15 | over 30 | 2.12 | 2.73 |
| electrons | 600 | 1.35 | 2.94 | over 30 | 2.76 | 2.91 |
| electrons | 900 | 1.78 | 4.37 | over 30 | 3.76 | 3.16 |

### The undoped crystal

A band holds carriers as N = 2(m kT/2πħ²)^(3/2) levels at its edge would, with m the density-of-states mass above. Heat then excites nᵢ = √(N_c N_v) exp(−E_g/2kT) of each kind. The gap is 0.765 eV, as these bands have it, and is kept at its value for atoms at rest.

| T (K) | N_c (per cm³) | N_v (per cm³) | E_g/2kT | nᵢ (per cm³) | Fermi level above the valence top (eV) |
| --- | --- | --- | --- | --- | --- |
| 300 | 1.13×10²⁰ | 7.11×10¹⁹ | 14.80 | 3.33×10¹³ | 0.377 |
| 600 | 3.53×10²⁰ | 3.56×10²⁰ | 7.40 | 2.16×10¹⁷ | 0.383 |
| 900 | 7.32×10²⁰ | 1.00×10²¹ | 4.93 | 6.15×10¹⁸ | 0.395 |

### The Hall effect

With one kind of carrier alone, a Hall measurement gives n/r in place of the carriers' density n. With one time between collisions, the factor r is 1 for a single parabolic band, and departs from it where bands are warped or where light and heavy carriers conduct together. The sums were taken on a mesh of 99×81×63. For each carrier, S is the sum of v²(−∂f/∂E) along an axis, in 1/mₑ, and A is that of the slopes times the band's curvature in the plane of two axes, in 1/mₑ². For a field along axis 3, r₃ = A₁₂/(S₁S₂), and likewise for the others. None is given where the carriers would have to move along an axis with a mass over 3, since they would hop. A time that changes with energy would raise r. The fit and these sums took 39 s on 16 CPUs (AMD EPYC).

For electrons, axes 1, 2 and 3 lie along (−0.98, 0.18, 0.00), (0.18, 0.98, 0.01) and [0 −1 2].

| T (K) | Per cm³ | S₁ | S₂ | S₃ | A₂₃ | A₁₃ | A₁₂ | r₃ |
| --- | --- | --- | --- | --- | --- | --- | --- | --- |
| 300 | 10¹⁷ | 0.9318 | 0.4661 | 0.01578 | 0.007115 | 0.01356 | 0.4353 | 1.00 |
| 300 | 10¹⁹ | 0.9292 | 0.4648 | 0.01540 | 0.006916 | 0.01309 | 0.4330 | 1.00 |
| 300 | 10²⁰ | 0.9062 | 0.4533 | 0.01268 | 0.005489 | 0.009706 | 0.4128 | 1.01 |
| 600 | 10¹⁷ | 0.7388 | 0.3400 | 0.008478 | 0.003119 | 0.004842 | 0.2819 | 1.12 |
| 600 | 10¹⁹ | 0.7370 | 0.3389 | 0.008413 | 0.003083 | 0.004765 | 0.2805 | 1.12 |
| 600 | 10²⁰ | 0.7215 | 0.3286 | 0.007880 | 0.002790 | 0.004133 | 0.2682 | 1.13 |
| 900 | 10¹⁷ | 0.5621 | 0.2301 | 0.005776 | 0.001644 | 0.002205 | 0.1755 | 1.36 |
| 900 | 10¹⁹ | 0.5610 | 0.2294 | 0.005755 | 0.001632 | 0.002183 | 0.1748 | 1.36 |
| 900 | 10²⁰ | 0.5511 | 0.2231 | 0.005575 | 0.001533 | 0.001996 | 0.1684 | 1.37 |

### Limits

A mass's error bar is its largest change when a tenth of the k-points is left out of the fit. That covers the sampling alone, and not the functional or the model. Along [−1 2 −1] and [1 0 0] the holes' mass is over 3, so their motion that way would be by hopping, and band transport's values along it aren't to be believed. Along [0 −1 2] the electrons' mass is over 3, so their motion that way would be by hopping, and band transport's values along it aren't to be believed. Spin–orbit coupling is left out of F1-1, though heavy elements make up much of a band edge in the run that relaxed the cell, so that side's mass is uncertain. Any open shell's filling is the one in which the run settled, and wasn't compared with others. No Boltzmann mobility is given. Moments that heat has disordered would scatter the carriers and change their bands, which this calculation leaves out. Whether the crystal can be doped is a question for its defects.

## Thermoelectric transport in CrGaPRu3O9 (F1)

The bands are VASP's, in r²SCAN, with a Hubbard U where the polymorph has one.

The values are those of one ordering, F1-1, which stands for 68% of the polymorph at 300 K. The other orderings are left out, and so is the scattering by disorder. The bands, and any rates of scattering, are those of the calculation of the carriers.

### From the bands alone

The Seebeck coefficient S is the mean entropy that a carrier takes with it, over its charge. It depends on how the time between collisions changes with energy, and not on its size, so with few carriers, all of one kind, the bands nearly settle it. Rigid bands are filled to each doping. Two simple models show how much it hangs on the scattering: one time for all carriers, and a rate in proportion to the density of states, as sound waves give. σ/τ is the conductivity for each second of that one time. A mean S is tr(σS)/tr σ, in which each direction counts by its conductivity, so off-diagonal terms can put it outside the three entries shown. The second model's rate can turn the sign of S, which is that model's doing and no prediction. Where heat excites about as many carriers as the doping gives, electrons and holes cancel in S, which then hangs on the gap and on the ratio of their times.

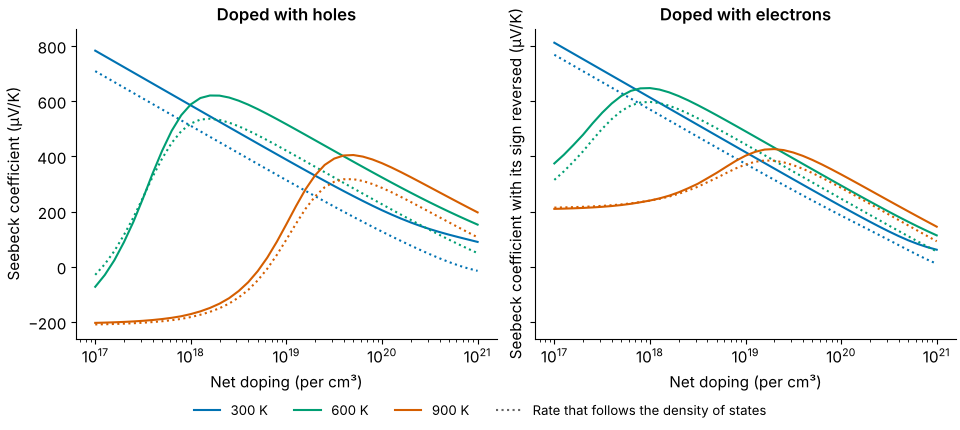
The Seebeck coefficient of CrGaPRu3O9 (F1) from its bands alone, for grains side by side. Solid lines give every carrier the same time between collisions, and dotted ones a rate of scattering in proportion to the density of states.

With holes, BoltzTraP2's sums give the following, with S in μV/K:

| T (K) | Net doping per cm³ | Fermi level into the band (eV) | S xx | S yy | S zz | Mean S | Mean S in the second model | σ/τ (S/(m s)) |
| --- | --- | --- | --- | --- | --- | --- | --- | --- |
| 300 | 10¹⁷ | −0.170 | +806 | +775 | +786 | +783 | +709 | 9.61×10¹⁴ |
| 300 | 3×10¹⁷ | −0.141 | +712 | +681 | +692 | +689 | +614 | 2.88×10¹⁵ |
| 300 | 10¹⁸ | −0.110 | +608 | +577 | +588 | +585 | +511 | 9.61×10¹⁵ |
| 300 | 3×10¹⁸ | −0.081 | +514 | +483 | +494 | +491 | +416 | 2.88×10¹⁶ |
| 300 | 10¹⁹ | −0.050 | +412 | +380 | +391 | +388 | +314 | 9.56×10¹⁶ |
| 300 | 3×10¹⁹ | −0.019 | +322 | +289 | +299 | +297 | +222 | 2.83×10¹⁷ |
| 300 | 10²⁰ | +0.019 | +233 | +195 | +206 | +205 | +128 | 9.06×10¹⁷ |
| 300 | 3×10²⁰ | +0.063 | +174 | +127 | +137 | +139 | +49 | 2.42×10¹⁸ |
| 300 | 10²¹ | +0.121 | +120 | +73 | +87 | +90 | −15 | 6.00×10¹⁸ |
| 600 | 10¹⁷ | −0.371 | −459 | −41 | +788 | −72 | −29 | 3.26×10¹⁵ |
| 600 | 3×10¹⁷ | −0.349 | −193 | +251 | +772 | +230 | +236 | 3.43×10¹⁵ |
| 600 | 10¹⁸ | −0.301 | +427 | +582 | +705 | +589 | +519 | 6.21×10¹⁵ |
| 600 | 3×10¹⁸ | −0.247 | +613 | +589 | +616 | +605 | +513 | 1.67×10¹⁶ |
| 600 | 10¹⁹ | −0.184 | +553 | +499 | +513 | +516 | +421 | 5.49×10¹⁶ |
| 600 | 3×10¹⁹ | −0.127 | +463 | +407 | +420 | +424 | +328 | 1.63×10¹⁷ |
| 600 | 10²⁰ | −0.063 | +363 | +306 | +319 | +324 | +227 | 5.29×10¹⁷ |
| 600 | 3×10²⁰ | −0.001 | +276 | +219 | +231 | +237 | +138 | 1.48×10¹⁸ |
| 600 | 10²¹ | +0.074 | +188 | +134 | +145 | +153 | +50 | 4.03×10¹⁸ |
| 900 | 10¹⁷ | −0.394 | −398 | −170 | +569 | −203 | −209 | 6.62×10¹⁶ |
| 900 | 3×10¹⁷ | −0.393 | −395 | −163 | +569 | −196 | −203 | 6.58×10¹⁶ |
| 900 | 10¹⁸ | −0.389 | −380 | −138 | +569 | −171 | −182 | 6.45×10¹⁶ |
| 900 | 3×10¹⁸ | −0.376 | −332 | −63 | +566 | −94 | −117 | 6.22×10¹⁶ |
| 900 | 10¹⁹ | −0.337 | −110 | +173 | +541 | +155 | +99 | 6.48×10¹⁶ |
| 900 | 3×10¹⁹ | −0.268 | +290 | +382 | +474 | +388 | +305 | 1.12×10¹⁷ |
| 900 | 10²⁰ | −0.177 | +392 | +360 | +376 | +375 | +286 | 3.30×10¹⁷ |
| 900 | 3×10²⁰ | −0.089 | +323 | +277 | +284 | +293 | +203 | 9.41×10¹⁷ |
| 900 | 10²¹ | +0.012 | +228 | +182 | +187 | +197 | +107 | 2.77×10¹⁸ |

With four different tenths of the k-points left out of the fit, the mean S at 300 K and 10¹⁹ holes per cm³ is +388.0, +387.7, +388.1 and +388.1.

With electrons, BoltzTraP2's sums give the following, with S in μV/K:

| T (K) | Net doping per cm³ | Fermi level into the band (eV) | S xx | S yy | S zz | Mean S | Mean S in the second model | σ/τ (S/(m s)) |
| --- | --- | --- | --- | --- | --- | --- | --- | --- |
| 300 | 10¹⁷ | −0.182 | −813 | −811 | −753 | −812 | −768 | 1.33×10¹⁵ |
| 300 | 3×10¹⁷ | −0.153 | −719 | −717 | −658 | −717 | −674 | 3.98×10¹⁵ |
| 300 | 10¹⁸ | −0.122 | −615 | −613 | −554 | −614 | −570 | 1.33×10¹⁶ |
| 300 | 3×10¹⁸ | −0.094 | −520 | −518 | −460 | −519 | −476 | 3.98×10¹⁶ |
| 300 | 10¹⁹ | −0.062 | −417 | −415 | −357 | −415 | −373 | 1.32×10¹⁷ |
| 300 | 3×10¹⁹ | −0.032 | −323 | −320 | −265 | −321 | −282 | 3.95×10¹⁷ |
| 300 | 10²⁰ | +0.004 | −222 | −218 | −169 | −220 | −186 | 1.29×10¹⁸ |
| 300 | 3×10²⁰ | +0.047 | −135 | −128 | −98 | −132 | −101 | 3.64×10¹⁸ |
| 300 | 10²¹ | +0.124 | −69 | −48 | −64 | −62 | −11 | 9.63×10¹⁸ |
| 600 | 10¹⁷ | −0.371 | −627 | −344 | +777 | −375 | −315 | 3.73×10¹⁵ |
| 600 | 3×10¹⁷ | −0.349 | −689 | −524 | +714 | −549 | −490 | 4.85×10¹⁵ |
| 600 | 10¹⁸ | −0.301 | −679 | −632 | +248 | −648 | −598 | 1.09×10¹⁶ |
| 600 | 3×10¹⁸ | −0.246 | −601 | −575 | −357 | −590 | −542 | 3.09×10¹⁶ |
| 600 | 10¹⁹ | −0.184 | −499 | −476 | −442 | −491 | −444 | 1.02×10¹⁷ |
| 600 | 3×10¹⁹ | −0.126 | −405 | −382 | −368 | −397 | −350 | 3.04×10¹⁷ |
| 600 | 10²⁰ | −0.061 | −303 | −279 | −270 | −295 | −247 | 9.94×10¹⁷ |
| 600 | 3×10²⁰ | +0.005 | −213 | −185 | −188 | −204 | −154 | 2.82×10¹⁸ |
| 600 | 10²¹ | +0.095 | −126 | −87 | −115 | −114 | −56 | 7.79×10¹⁸ |
| 900 | 10¹⁷ | −0.370 | −402 | −177 | +569 | −210 | −215 | 6.67×10¹⁶ |
| 900 | 3×10¹⁷ | −0.369 | −406 | −184 | +569 | −217 | −220 | 6.71×10¹⁶ |
| 900 | 10¹⁸ | −0.364 | −418 | −207 | +569 | −240 | −240 | 6.87×10¹⁶ |
| 900 | 3×10¹⁸ | −0.352 | −443 | −265 | +563 | −297 | −287 | 7.46×10¹⁶ |
| 900 | 10¹⁹ | −0.313 | −475 | −375 | +499 | −403 | −371 | 1.06×10¹⁷ |
| 900 | 3×10¹⁹ | −0.244 | −438 | −393 | +146 | −417 | −371 | 2.36×10¹⁷ |
| 900 | 10²⁰ | −0.151 | −346 | −312 | −236 | −335 | −286 | 7.36×10¹⁷ |
| 900 | 3×10²⁰ | −0.060 | −254 | −219 | −236 | −244 | −194 | 2.10×10¹⁸ |
| 900 | 10²¹ | +0.053 | −157 | −116 | −160 | −145 | −93 | 6.01×10¹⁸ |

With four different tenths of the k-points left out of the fit, the mean S at 300 K and 10¹⁹ electrons per cm³ is −415.5, −415.5, −415.4 and −415.5.

### Limits

The error bar on a Seebeck coefficient from the bands alone is its largest change when a tenth of the k-points is left out of the fit. That covers the sampling alone, and not the functional or the model. Along [−1 2 −1] and [1 0 0] the holes' mass is over 3, so their motion that way would be by hopping, and band transport's values along it aren't to be believed. Along [0 −1 2] the electrons' mass is over 3, so their motion that way would be by hopping, and band transport's values along it aren't to be believed. Spin–orbit coupling is left out of F1-1, though heavy elements make up much of a band edge in the run that relaxed the cell, so that side's mass is uncertain. U − J is 2.3 eV on Cr d, as fixed by matching HSE06's moment in this compound; 1.2 eV on Ru d, as fixed by matching half of HSE06's gap in this compound. The moments were started opposed, as in the lowest of the calculated orders that fit this cell, and the cell ended with 4.0 μB. That state is kept at every temperature. That parts the two spins' edges by 96 meV for holes and 15 meV for electrons. Once heat disorders the moments both spins would count alike, which can double a band's effective density of states and add up to (k/e) ln 2 to the size of its Seebeck coefficient. Any open shell's filling is the one in which the run settled, and wasn't compared with others. No power factor is given. Moments that heat has disordered would scatter the carriers and change their bands, which this calculation leaves out. The bands are taken as rigid, and as they are at 0 K. Whether the crystal can be doped so far, or survives these temperatures, isn't decided here.
